# Simulated properties of SbWS4F, polymorph S2 (part 3 of 3)

The nominal charges in SbWS4F are Sb +3, W +6, S -2 and F -1. A structure search gave the polymorphs and their orderings their names. “The learned potential” is the interatomic potential of that search. PET-MAD and PET-OMat are open learned potentials, and are named wherever they're used. These logs supplement a report on the compound, whose other calculations supply the inputs that aren't derived here.

S2, an ordered state, as relaxed in r²SCAN+rVV10 with no U, in fractional coordinates:
P1; a 5.508, b 9.431, c 17.712, α 84.9, β 82.1, γ 89.8
Sb 0.913 0.842 0.541
Sb 0.517 0.135 0.383
Sb 0.835 0.313 0.610
Sb 0.300 0.075 0.717
Sb 0.052 0.373 0.276
Sb 0.442 0.607 0.453
W 0.098 0.135 0.996
W 0.597 0.635 0.997
W 0.098 0.801 0.997
W 0.597 0.301 0.997
W 0.096 0.468 0.997
W 0.597 0.968 0.997
S 0.713 0.651 0.725
S 0.398 0.241 0.606
S 0.604 0.010 0.261
S 0.342 0.696 0.716
S 0.855 0.115 0.711
S 0.498 0.333 0.282
S 0.745 0.436 0.732
S 0.997 0.580 0.359
S 0.969 0.982 0.907
S 0.470 0.150 0.907
S 0.389 0.120 0.086
S 0.890 0.285 0.087
S 0.969 0.649 0.907
S 0.390 0.787 0.086
S 0.008 0.752 0.278
S 0.357 0.867 0.634
S 0.956 0.206 0.387
S 0.635 0.796 0.270
S 0.470 0.816 0.907
S 0.969 0.317 0.907
S 0.892 0.953 0.086
S 0.391 0.454 0.087
S 0.468 0.483 0.908
S 0.890 0.620 0.087
F 0.190 0.854 0.458
F 0.922 0.048 0.536
F 0.707 0.862 0.458
F 0.164 0.594 0.535
F 0.433 0.401 0.457
F 0.647 0.587 0.536
Sb has 3 S/F at 1.94–2.54 Å; W has 6 S at 2.40–2.41 Å; S–S contacts of 2.03–2.11 Å.
By those neighbours, the Sb polyhedra share corners with one another and form isolated groups and chains; the W polyhedra share edges with one another and form sheets. All the bonds between cations and anions together form isolated groups, chains and sheets.

A calculation below may use another cell or other axes, or relax the structure again.

## Native point defects in polymorph S2 of SbWS₄F

### The set-up

The host is state S2. Its space group is P1, with 42 atoms in its smallest cell.

Each defect is put in a supercell of 84 atoms, whose edges are 10.90, 10.94 and 17.71 Å and whose angles are 81.6°, 90.5° and 119.4°. A defect lies 10.90 Å from its nearest image. The supercell's vectors are the rows (1, −1, 0), (1, 1, 0) and (0, 0, 1) in the small cell's. The cell is held at the perfect crystal's size and shape, as suits a dilute defect, and all the atoms move, with no symmetry imposed.

The energies are from VASP in r²SCAN+rVV10, with plane waves to 420 eV and lighter PAW datasets than the crystal's own relaxation had, as is usual for supercells. The supercell has one k-point, (0.188, 0.187, −0.458), chosen so that the waves of the shortest lattice vectors are small there, which is meant to average a defect level's dispersion. A second point, (0.230, 0.145, −0.458), is used to measure the error of that choice. VASP's output for the small cell, with these settings, ended as follows.

```
       N       E                     dE             d eps       ncg     rms          rms(c)
DAV:   1    -0.704626316133E+03   -0.70463E+03   -0.59900E+00  4800   0.763E+00    0.525E+00
DAV:   2    -0.704598762831E+03    0.27553E-01   -0.43310E-01  5820   0.203E+00    0.290E+00
DAV:   3    -0.704594720201E+03    0.40426E-02   -0.11064E-01  5780   0.101E+00    0.132E+00
DAV:   4    -0.704594630685E+03    0.89516E-04   -0.23297E-02  5820   0.460E-01    0.434E-01
DAV:   5    -0.704594255605E+03    0.37508E-03   -0.80242E-03  6080   0.271E-01    0.218E-01
DAV:   6    -0.704593913432E+03    0.34217E-03   -0.15492E-03  5910   0.124E-01    0.106E-01
DAV:   7    -0.704593883429E+03    0.30003E-04   -0.30613E-04  5780   0.647E-02    0.607E-02
DAV:   8    -0.704593867339E+03    0.16090E-04   -0.11189E-04  5790   0.483E-02
   1 F= -.70459387E+03 E0= -.70459387E+03  d E =-.350942E-27

  free  energy   TOTEN  =      -704.59386734 eV
  energy  without entropy=     -704.59386734  energy(sigma->0) =     -704.59386734
```

The perfect supercell's runs took 23 min of wall time on 16 CPU cores. VASP's last iterations for it, and its energy in eV, were these.

```
       N       E                     dE             d eps       ncg     rms          rms(c)
...
DAV:  11    -0.140991085259E+04    0.16057E-02   -0.38195E-02   632   0.438E-01    0.115E+00
DAV:  12    -0.140990949760E+04    0.13550E-02   -0.27569E-03   624   0.127E-01    0.101E+00
DAV:  13    -0.140990569760E+04    0.38000E-02   -0.56828E-03   688   0.289E-01    0.360E-01
DAV:  14    -0.140990435846E+04    0.13391E-02   -0.10744E-02   688   0.271E-01    0.112E-01
DAV:  15    -0.140990471574E+04   -0.35728E-03   -0.38657E-03   528   0.113E-01    0.135E-01
DAV:  16    -0.140990467417E+04    0.41568E-04   -0.88949E-05   312   0.198E-02
   1 F= -.14099047E+04 E0= -.14099047E+04  d E =-.132889E-18

  free  energy   TOTEN  =     -1409.90467417 eV
  energy  without entropy=    -1409.90467417  energy(sigma->0) =    -1409.90467417
```

With the second sampling of k, which measures the error of the first, it gave this.

```
   1 F= -.14098923E+04 E0= -.14098923E+04  d E =-.463193E-36
```

Its levels round the gap, in eV, were these.

```
 k-point     1 :       0.1880    0.1870   -0.4580
  band No.  band energies     occupation
    247       3.1756      2.00000
    248       3.3715      2.00000
    249       3.4111      2.00000
    250       3.4669      2.00000
    251       3.5113      2.00000
    252       3.5428      2.00000
    253       5.6990      0.00000
    254       5.7352      0.00000
    255       5.7359      0.00000
    256       5.7871      0.00000
    257       5.8060      0.00000
    258       5.8764      0.00000
```

It printed this electrostatic potential at each atom, as an electron's energy in eV. Its atoms are F 1 to 12, S 13 to 60, Sb 61 to 72 and W 73 to 84.

```
       1 -80.2887       2 -80.1585       3 -80.2952       4 -80.2803       5 -80.1563
       6 -80.2884       7 -80.2891       8 -80.1590       9 -80.2953      10 -80.2799
      11 -80.1564      12 -80.2890      13 -91.3348      14 -90.2601      15 -90.6696
      16 -91.4120      17 -90.3105      18 -90.3068      19 -90.6672      20 -91.2306
      21 -90.9169      22 -90.8899      23 -90.8615      24 -90.8936      25 -90.8607
      26 -90.8630      27 -91.4157      28 -91.2321      29 -90.2627      30 -91.3405
      31 -90.8819      32 -90.8591      33 -90.8650      34 -90.9174      35 -90.8624
      36 -90.8846      37 -91.3348      38 -90.2600      39 -90.6694      40 -91.4121
      41 -90.3115      42 -90.3078      43 -90.6669      44 -91.2321      45 -90.9168
      46 -90.8897      47 -90.8616      48 -90.8937      49 -90.8607      50 -90.8631
      51 -91.4149      52 -91.2319      53 -90.2621      54 -91.3410      55 -90.8818
      56 -90.8589      57 -90.8651      58 -90.9173      59 -90.8624      60 -90.8846
      61 -94.9744      62 -94.3227      63 -94.3227      64 -94.4211      65 -94.4203
      66 -94.9717      67 -94.9742      68 -94.3228      69 -94.3228      70 -94.4212
      71 -94.4202      72 -94.9719      73 -47.7675      74 -47.7814      75 -47.7730
      76 -47.7936      77 -47.7696      78 -47.7935      79 -47.7677      80 -47.7813
      81 -47.7731      82 -47.7936      83 -47.7694      84 -47.7936
```

With these settings the largest force in the small cell was 0.219 eV/Å, so its atoms were relaxed again, which left 0.184 eV/Å on a 4×3×2 mesh. All the work on the small cell took 4 min of wall time on 60 CPU cores. The perfect supercell's energy is −1409.9047 eV, or −16.7846 eV per atom, against −704.5939/42 = −16.7760 from the small cell on that mesh. Defects are compared with the perfect supercell, and the second sampling shows how much of that difference cancels.

A defect's formation energy is

E_f = E_defect − E_perfect + E_corr − Σ n_i μ_i + q (E_v + E_F),

where n_i atoms of element i are added from a reservoir at the chemical potential μ_i, q is the defect's charge, E_v is the top of the valence band, E_F is the Fermi level above it, and E_corr removes what the charge owes to the cell's finite size. The sections that follow find each term.

### The band edges and the screening

These are the small cell's levels, in eV, at the k-points that hold the valence band's top and the conduction band's bottom.

```
 k-point     1 :       0.0000    0.3333    0.5000
  band No.  band energies     occupation
    123       3.1924      2.00000
    124       3.4471      2.00000
    125       3.5494      2.00000
    126       3.6511      2.00000
    127       5.6916      0.00000
    128       5.7975      0.00000
    129       5.8931      0.00000

 k-point     2 :       0.0000    0.0000    0.0000
  band No.  band energies     occupation
    124       3.4810      2.00000
    125       3.5370      2.00000
    126       3.6048      2.00000
    127       5.4895      0.00000
    128       5.4929      0.00000
    129       5.5400      0.00000
    130       5.6435      0.00000
```

In the small cell the valence band's top is at 3.651 eV and the conduction band's bottom at 5.489 eV, from the cell's mean electrostatic potential. That is a gap of 1.84 eV, against 1.77 eV with the fuller PAW datasets and cutoff of the crystal's own relaxation.

A semilocal gap is too narrow, and it's mostly the edges that are wrong, while a localised level stays nearly put against the mean potential. So the edges were also calculated in HSE06, at the same geometry, and both functionals were given the same 2×1×1 mesh. Together the two took 3 min of wall time on 60 CPU cores.

r²SCAN+rVV10 gave these levels at the two edges.

```
 k-point     1 :       0.0000    0.0000    0.0000
  band No.  band energies     occupation
    123       3.4597      2.00000
    124       3.5223      2.00000
    125       3.5652      2.00000
    126       3.6246      2.00000
    127       5.5282      0.00000
    128       5.5314      0.00000
    129       5.5564      0.00000
    130       5.6671      0.00000
```

HSE06 gave these levels at the two edges.

```
 k-point     1 :       0.0000    0.0000    0.0000
  band No.  band energies     occupation
    123       3.0695      2.00000
    124       3.2491      2.00000
    125       3.2763      2.00000
    126       3.3283      2.00000
    127       5.7134      0.00000
    128       5.7167      0.00000
    129       5.7775      0.00000
    130       5.8886      0.00000
```

| Edge on that mesh | r²SCAN+rVV10 (eV) | HSE06 (eV) | Shift (eV) |
|---|---|---|---|
| Valence top | 3.625 | 3.328 | −0.296 |
| Conduction bottom | 5.528 | 5.713 | +0.185 |

With those shifts E_v = 3.651 + (−0.296) = 3.355 eV, and the gap is 5.489 + (0.185) − (3.355) = 2.32 eV. All Fermi levels and transition levels below are measured from this E_v. The defects' own energies stay those of r²SCAN+rVV10. Spin–orbit coupling is left out.

A charged defect is screened by both the electrons and the relaxed ions, so its correction needs the static permittivity.

The tensor is the one that DFT gave for this polymorph's dielectric response, and its principal values are 5.3, 11.4 and 14.0.

| Static permittivity | x | y | z |
|---|---|---|---|
| x | 13.59 | −0.96 | 0.05 |
| y | −0.96 | 11.74 | 0.36 |
| z | 0.05 | 0.36 | 5.31 |

### The chemical potentials

The potentials must add up to the crystal's energy, and mustn't be so high that another phase would grow instead. From the competing phases that the structure search had relaxed in its learned potential, those that bound this region were picked, with the pure elements, and calculated with the supercells' settings. Each takes the form that that potential puts lowest at 0 K, or a nearly equal one, so molecular elements are solids or lone molecules with no thermal energy. A phase whose cell had already been relaxed in DFT, for the crystal's stability, keeps that cell, and only its atoms move.

VASP's last line for each phase is this, with the cell that it's for.

```
F4              1 F= -.11426469E+02 E0= -.11426469E+02  d E =-.148604E-58
F6Sb2           1 F= -.88179464E+02 E0= -.88179464E+02  d E =-.238884E-38
S12Sb8          1 F= -.30499990E+03 E0= -.30499990E+03  d E =-.416246E-15
S4W2            1 F= -.13964149E+03 E0= -.13964149E+03  d E =-.223447E-17
Sb2             1 F= -.51086616E+02 E0= -.51086277E+02  d E =-.677286E-03
S32             1 F= -.25209725E+03 E0= -.25209725E+03  d E =-.267840E-29
W1              1 F= -.51384780E+02 E0= -.51384400E+02  d E =-.758999E-03
```

A phase's energy is its E0 over its atoms, and its formation energy is that less the pure elements' in the same proportions. For the crystal that is −16.7760 − (0.1429 × (−25.5431) + 0.1429 × (−51.3844) + 0.5714 × (−7.8780) + 0.1429 × (−2.8566)) = −0.877 eV per atom.

| Phase | Space group | Energy (eV/atom) | Formation energy (eV/atom) | In the learned potential | Source | Wall time |
|---|---|---|---|---|---|---|
| F | C2/c | −2.8566 | 0.000 | 0.000 | DFT | 4 min on 16 CPU cores, with the cell's relaxation |
| SbF₃ | Ama2 | −11.0224 | −2.494 | −2.393 | DFT | 2 min on 16 CPU cores, with the cell held |
| Sb₂S₃ | Pnma | −15.2500 | −0.306 | −0.314 | DFT | 3 min on 60 CPU cores, with the cell held |
| WS₂ | P6_3/mmc | −23.2736 | −0.893 | −0.891 | DFT | 31 s on 16 CPU cores, with the cell held |
| Sb | R-3m | −25.5431 | 0.000 | 0.000 | DFT | 4 min on 16 CPU cores, with the cell's relaxation |
| S | Fddd | −7.8780 | 0.000 | 0.000 | DFT | 8 min on 60 CPU cores, with the cell's relaxation |
| W | Im-3m | −51.3844 | 0.000 | 0.000 | DFT | 51 s on 16 CPU cores, with the cell's relaxation |
| SbWS₄F | P1 | −16.7760 | −0.877 |  | DFT |  |

With these settings the crystal lies 54 meV per atom above a mixture of SbF₃, Sb₂S₃, WS₂ and S, so no chemical potentials make it stable. A choice has to be made, and the one made here is to raise every other phase by those 54 meV per atom. The crystal then just touches that mixture, and the potentials can move only as far as the mixture's own can. This describes a metastable crystal that is kept from splitting, and a potential can exceed its pure element's by that much.

Writing Δμ for a potential less the pure element's, the crystal requires 0.1429 Δμ(Sb) + 0.1429 Δμ(W) + 0.5714 Δμ(S) + 0.1429 Δμ(F) = −0.877 eV. The region's corners are these, in eV.

| Δμ(Sb) | Δμ(W) | Δμ(S) | Δμ(F) | Phases that it touches |
|---|---|---|---|---|
| −0.71 | −2.63 | 0.05 | −3.02 | SbF₃, Sb₂S₃, WS₂, S |

So the neighbouring phases leave the potentials no room, and there is only one condition, fixed by those rival phases.

### Choosing each defect's site

The small cell has 42 distinct sites, and the widest corners of the atoms' Voronoi cells give 8 distinct voids. Its vectors are (5.508, 0.006, 0.006), (0.025, 9.431, −0.015) and (2.406, 1.604, 17.474) Å.

| Site | Fractional coordinates | In the small cell | Nearest atom (Å) |
|---|---|---|---|
| Sb1 | 0.913 0.842 0.541 | 1 |  |
| Sb2 | 0.517 0.135 0.383 | 1 |  |
| Sb3 | 0.835 0.313 0.610 | 1 |  |
| Sb4 | 0.300 0.075 0.717 | 1 |  |
| Sb5 | 0.052 0.373 0.276 | 1 |  |
| Sb6 | 0.442 0.607 0.453 | 1 |  |
| W1 | 0.098 0.135 0.996 | 1 |  |
| W2 | 0.597 0.635 0.997 | 1 |  |
| W3 | 0.098 0.801 0.997 | 1 |  |
| W4 | 0.597 0.301 0.997 | 1 |  |
| W5 | 0.096 0.468 0.997 | 1 |  |
| W6 | 0.597 0.968 0.997 | 1 |  |
| S1 | 0.713 0.651 0.725 | 1 |  |
| S2 | 0.398 0.241 0.606 | 1 |  |
| S3 | 0.604 0.010 0.261 | 1 |  |
| S4 | 0.342 0.696 0.716 | 1 |  |
| S5 | 0.855 0.115 0.711 | 1 |  |
| S6 | 0.498 0.333 0.282 | 1 |  |
| S7 | 0.745 0.436 0.732 | 1 |  |
| S8 | 0.997 0.580 0.359 | 1 |  |
| S9 | 0.969 0.982 0.907 | 1 |  |
| S10 | 0.470 0.150 0.907 | 1 |  |
| S11 | 0.389 0.120 0.086 | 1 |  |
| S12 | 0.890 0.285 0.087 | 1 |  |
| S13 | 0.969 0.649 0.907 | 1 |  |
| S14 | 0.390 0.787 0.086 | 1 |  |
| S15 | 0.008 0.752 0.278 | 1 |  |
| S16 | 0.357 0.867 0.634 | 1 |  |
| S17 | 0.956 0.206 0.387 | 1 |  |
| S18 | 0.635 0.796 0.270 | 1 |  |
| S19 | 0.470 0.816 0.907 | 1 |  |
| S20 | 0.969 0.317 0.907 | 1 |  |
| S21 | 0.892 0.953 0.086 | 1 |  |
| S22 | 0.391 0.454 0.087 | 1 |  |
| S23 | 0.468 0.483 0.908 | 1 |  |
| S24 | 0.890 0.620 0.087 | 1 |  |
| F1 | 0.190 0.854 0.458 | 1 |  |
| F2 | 0.922 0.048 0.536 | 1 |  |
| F3 | 0.707 0.862 0.458 | 1 |  |
| F4 | 0.164 0.594 0.535 | 1 |  |
| F5 | 0.433 0.401 0.457 | 1 |  |
| F6 | 0.647 0.587 0.536 | 1 |  |
| void 1 | 0.114 0.086 0.237 | 1 | 2.87 |
| void 2 | 0.235 0.362 0.756 | 1 | 2.86 |
| void 3 | 0.379 0.590 0.216 | 1 | 2.72 |
| void 4 | 0.970 0.857 0.776 | 1 | 2.7 |
| void 5 | 0.324 0.308 0.790 | 1 | 2.66 |
| void 6 | 0.199 0.461 0.668 | 1 | 2.6 |
| void 7 | 0.151 0.985 0.326 | 1 | 2.6 |
| void 8 | 0.014 0.101 0.189 | 1 | 2.55 |

Every vacancy, interstitial and antisite was first relaxed, shaken and neutral, in the potential PET-MAD, with the far atoms held, and the lowest site of each kind went on to DFT. Cations and anions were put on one another's sites only where their electronegativities are close. Such a potential knows no charge states, so a charged defect may prefer another site. The table gives the energy that it returned for each, in eV, with a star where the relaxation hadn't ended. The perfect supercell's was −514.484.

| Defect | Sites | Chosen |
|---|---|---|
| Sb vacancy | Sb1 −507.219*; Sb2 −508.047*; Sb3 −507.751*; Sb4 −508.382*; Sb5 −508.410*; Sb6 −507.211* | Sb5 |
| Sb interstitial | void 1 −517.603; void 2 −517.622; void 3 −516.551; void 4 −516.631; void 5 −517.587; void 6 −517.667*; void 7 −517.627*; void 8 −517.533 | void 6 |
| Sb-on-W antisite | W1 −501.349; W2 −501.372; W3 −501.358; W4 −501.413; W5 −501.345; W6 −501.402 | W4 |
| Sb-on-S antisite | S1 −514.208; S2 −512.782; S3 −513.267; S4 −514.374; S5 −512.674; S6 −512.814*; S7 −513.299; S8 −513.504; S9 −512.329; S10 −512.401; S11 −512.418; S12 −512.388; S13 −512.346; S14 −512.350; S15 −514.356; S16 −513.508; S17 −512.766; S18 −514.230; S19 −512.471; S20 −512.445; S21 −512.261; S22 −512.290; S23 −512.286; S24 −512.454 | S4 |
| W vacancy | W1 −496.619; W2 −496.635; W3 −496.607; W4 −496.668; W5 −496.586; W6 −496.644 | W4 |
| W interstitial | void 1 −524.400*; void 2 −524.768*; void 3 −524.365*; void 4 −524.793*; void 5 −522.063; void 6 −525.958; void 7 −525.921*; void 8 −523.149 | void 6 |
| W-on-Sb antisite | Sb1 −521.068*; Sb2 −520.831*; Sb3 −520.838*; Sb4 −520.565*; Sb5 −520.589*; Sb6 −521.067 | Sb1 |
| W-on-S antisite | S1 −520.465*; S2 −516.953*; S3 −518.871; S4 −519.585*; S5 −518.259*; S6 −517.857*; S7 −519.288; S8 −518.727*; S9 −516.469; S10 −516.589; S11 −516.736; S12 −516.574; S13 −516.660; S14 −516.706; S15 −519.705*; S16 −518.779*; S17 −517.458*; S18 −520.557*; S19 −516.787; S20 −516.663; S21 −517.465; S22 −516.581; S23 −517.226; S24 −516.770 | S18 |
| S vacancy | S1 −508.720*; S2 −508.944; S3 −509.714; S4 −509.451*; S5 −508.575; S6 −508.608; S7 −509.731; S8 −509.566*; S9 −507.105; S10 −507.109; S11 −507.153; S12 −507.119; S13 −507.142; S14 −507.137; S15 −509.377*; S16 −509.552*; S17 −508.979; S18 −508.608*; S19 −507.108; S20 −507.148; S21 −507.151; S22 −507.102; S23 −507.148; S24 −507.116 | S7 |
| S interstitial | void 1 −518.132; void 2 −518.183; void 3 −517.608; void 4 −517.115; void 5 −518.168; void 6 −518.096*; void 7 −518.121*; void 8 −518.103 | void 2 |
| S-on-Sb antisite | Sb1 −509.401; Sb2 −512.409; Sb3 −512.405; Sb4 −512.981*; Sb5 −512.814; Sb6 −510.339 | Sb4 |
| S-on-W antisite | W1 −500.457; W2 −500.045; W3 −500.477; W4 −500.455; W5 −500.441; W6 −500.521 | W6 |
| S-on-F antisite | F1 −512.981; F2 −512.917*; F3 −513.105; F4 −513.006; F5 −512.928*; F6 −513.115 | F6 |
| F vacancy | F1 −508.269*; F2 −508.374; F3 −508.100; F4 −508.265*; F5 −508.370; F6 −508.125 | F2 |
| F interstitial | void 1 −519.223; void 2 −519.216; void 3 −518.903; void 4 −518.831; void 5 −519.191; void 6 −519.067*; void 7 −519.099*; void 8 −519.177 | void 1 |
| F-on-S antisite | S1 −513.202; S2 −514.240; S3 −514.599; S4 −514.030*; S5 −514.239; S6 −514.277; S7 −514.596; S8 −514.525; S9 −513.134; S10 −513.117; S11 −513.144; S12 −513.127; S13 −513.121; S14 −513.133; S15 −513.029; S16 −514.586; S17 −514.238; S18 −513.190; S19 −513.103; S20 −513.127; S21 −513.146; S22 −513.141; S23 −513.145; S24 −513.116 | S3 |

Together these 176 relaxations took 4 min of wall time on 60 CPU cores.

### How a charged supercell is read

A charged supercell has a neutralising background, and its charge meets its own images. The correction is that of Kumagai and Oba: the energy of a point charge's lattice in the permittivity above is taken away, and so is q times the constant by which the potential at the far atoms differs from that point charge's. The scatter about that constant, to which strain, shifted layers and any carrier held far from the defect also add, goes into the error bar. One thing is added to their method. A host atom whose potential misses the far atoms' median by over 1.5 V, and five times their median miss, has usually changed its charge or its bonds. So it and its nearest neighbours aren't counted among the far atoms.

Each defect's orbitals are measured from the perfect supercell's highest filled level, 3.543 eV, after aligning the two cells' mean potentials. Those well inside its gap, which ends at 2.16 eV on this scale, are listed, with the last filled and first empty ones. That highest level isn't E_v, since the supercell's one k-point misses the true band edges. In the same functional those lie at 0.11 and 1.95 eV on this scale. Atoms are numbered as in each supercell.

An orbital spans 1/Σw² atoms, where w are its shares in the atoms' spheres. The perfect supercell's highest filled and lowest empty orbitals span 38.1 and 36.9. A carrier counts as gone to a band if its orbital spans over 40% as many atoms as that band's, and lies no more than 0.35 eV into the gap from it. If the orbital closely resembles the band's own, twice that depth is allowed. An orbital that spans at most 12 atoms, and is centred within 3.2 Å of the defect, always counts as the defect's own. So does one that is mostly on a single ion, or whose band's edge is itself a level of single ions.

### The defects, one by one

Each energy's error bar adds these in quadrature, in this order: its change with the second sampling of k, the charge times the scatter of the far atoms' potentials, and the energy that the optimiser still expected to gain, or that of the last three steps where a large force was left. The sum goes up to the next 0.01 eV, unless it's within 0.003 eV of the one below, and is never under 0.01 eV. In VASP's lines F is the free energy and E0 the energy without smearing, which is the one used, and the count of steps starts again whenever the program did. Each defect's first charges were guessed from its ions' nominal charges or valence electrons, and go up to three steps towards neutral or just past it. The cheaper defects at least got a further charge where the last had a half-filled level or lost a carrier to a band, and some a second start where two charges had relaxed to different structures. Where a cation can lose or gain a lone pair, a charge two away from the nominal one was also started that way, though its carriers may have ended elsewhere, as its orbitals show. A transition level's error bar is found in the same way, from the difference of its two states' changes with k and from their other parts, over the change of charge.

The nominal charges, +3 for Sb, +6 for W, −2 for S and −1 for F, balance the formula and choose the charges and dopants that are tried. They needn't be the ions' real ones.

#### The Sb vacancy, on site Sb5

##### Charge +1

VASP printed this energy after each step of the relaxation, in eV, and then these last iterations.

```
   1 F= -.13830199E+04 E0= -.13830178E+04  d E =-.435288E-02  mag=     3.9991
   1 F= -.13839759E+04 E0= -.13839720E+04  d E =-.138398E+04  mag=     2.3902
   2 F= -.13840886E+04 E0= -.13840860E+04  d E =-.138409E+04  mag=     2.0096
   3 F= -.13842619E+04 E0= -.13842608E+04  d E =-.138426E+04  mag=     2.0082
   4 F= -.13843181E+04 E0= -.13843174E+04  d E =-.138432E+04  mag=     2.0012
   5 F= -.13843275E+04 E0= -.13843272E+04  d E =-.138433E+04  mag=     2.0000
   6 F= -.13842740E+04 E0= -.13842739E+04  d E =-.138427E+04  mag=     2.0000
   7 F= -.13843642E+04 E0= -.13843638E+04  d E =-.138436E+04  mag=     2.0000
   8 F= -.13843601E+04 E0= -.13843594E+04  d E =-.138436E+04  mag=     2.0000
   9 F= -.13843837E+04 E0= -.13843825E+04  d E =-.138438E+04  mag=     2.0000
  10 F= -.13842020E+04 E0= -.13842004E+04  d E =-.138420E+04  mag=     2.0000
  11 F= -.13843910E+04 E0= -.13843891E+04  d E =-.138439E+04  mag=     2.0000
  12 F= -.13842661E+04 E0= -.13842624E+04  d E =-.138427E+04  mag=     2.0000
  13 F= -.13843827E+04 E0= -.13843796E+04  d E =-.138438E+04  mag=     2.0000
  14 F= -.13843824E+04 E0= -.13843789E+04  d E =-.138438E+04  mag=     2.0000
  15 F= -.13843982E+04 E0= -.13843942E+04  d E =-.138440E+04  mag=     2.0000
  16 F= -.13840199E+04 E0= -.13840144E+04  d E =-.138402E+04  mag=     2.0000
  17 F= -.13843982E+04 E0= -.13843932E+04  d E =-.138440E+04  mag=     2.0000
  18 F= -.13843386E+04 E0= -.13843332E+04  d E =-.138434E+04  mag=     2.0000
  19 F= -.13844022E+04 E0= -.13843969E+04  d E =-.138440E+04  mag=     2.0000
  20 F= -.13844039E+04 E0= -.13843985E+04  d E =-.138440E+04  mag=     2.0000
  21 F= -.13841190E+04 E0= -.13841178E+04  d E =-.138412E+04  mag=     1.9410
  22 F= -.13844107E+04 E0= -.13844101E+04  d E =-.138441E+04  mag=     2.0221
  23 F= -.13843854E+04 E0= -.13843854E+04  d E =-.138439E+04  mag=     1.9973
  24 F= -.13844327E+04 E0= -.13844326E+04  d E =-.138443E+04  mag=     1.9993
  25 F= -.13844593E+04 E0= -.13844591E+04  d E =-.138446E+04  mag=     1.9904
  26 F= -.13844838E+04 E0= -.13844836E+04  d E =-.138448E+04  mag=     1.9884
  27 F= -.13844824E+04 E0= -.13844822E+04  d E =-.138448E+04  mag=     1.9940
  28 F= -.13845830E+04 E0= -.13845826E+04  d E =-.138458E+04  mag=     1.9817
  29 F= -.13847983E+04 E0= -.13847969E+04  d E =-.138480E+04  mag=     1.9108
  30 F= -.13848256E+04 E0= -.13848252E+04  d E =-.138483E+04  mag=     0.0170
  31 F= -.13848876E+04 E0= -.13848874E+04  d E =-.138489E+04  mag=     0.0010
  32 F= -.13851722E+04 E0= -.13851722E+04  d E =-.138517E+04  mag=     0.0000
  33 F= -.13853619E+04 E0= -.13853619E+04  d E =-.138536E+04  mag=     0.0000
  34 F= -.13853905E+04 E0= -.13853905E+04  d E =-.138539E+04  mag=     0.0000
  35 F= -.13854947E+04 E0= -.13854947E+04  d E =-.138549E+04  mag=     0.0000
  36 F= -.13855329E+04 E0= -.13855329E+04  d E =-.138553E+04  mag=     0.0000
  37 F= -.13855627E+04 E0= -.13855627E+04  d E =-.138556E+04  mag=     0.0000
  38 F= -.13855774E+04 E0= -.13855774E+04  d E =-.138558E+04  mag=     0.0000
  39 F= -.13855975E+04 E0= -.13855975E+04  d E =-.138560E+04  mag=     0.0000
  40 F= -.13856324E+04 E0= -.13856324E+04  d E =-.138563E+04  mag=    -0.0000
  41 F= -.13857212E+04 E0= -.13857212E+04  d E =-.138572E+04  mag=    -0.0000
  42 F= -.13856802E+04 E0= -.13856802E+04  d E =-.138568E+04  mag=    -0.0000
  43 F= -.13858210E+04 E0= -.13858210E+04  d E =-.138582E+04  mag=     0.0000
  44 F= -.13859414E+04 E0= -.13859414E+04  d E =-.138594E+04  mag=     0.0000
  45 F= -.13860341E+04 E0= -.13860341E+04  d E =-.138603E+04  mag=     0.0000
  46 F= -.13861791E+04 E0= -.13861791E+04  d E =-.138618E+04  mag=     0.0000
  47 F= -.13862373E+04 E0= -.13862373E+04  d E =-.138624E+04  mag=    -0.0000
  48 F= -.13862820E+04 E0= -.13862820E+04  d E =-.138628E+04  mag=     0.0000
  49 F= -.13863254E+04 E0= -.13863254E+04  d E =-.138633E+04  mag=    -0.0000
  50 F= -.13863530E+04 E0= -.13863530E+04  d E =-.138635E+04  mag=     0.0000
  51 F= -.13863685E+04 E0= -.13863685E+04  d E =-.138637E+04  mag=    -0.0000
  52 F= -.13863806E+04 E0= -.13863806E+04  d E =-.138638E+04  mag=     0.0000
  53 F= -.13863851E+04 E0= -.13863851E+04  d E =-.138639E+04  mag=     0.0000
  54 F= -.13863910E+04 E0= -.13863910E+04  d E =-.138639E+04  mag=    -0.0000
  55 F= -.13863805E+04 E0= -.13863805E+04  d E =-.138638E+04  mag=    -0.0000
  56 F= -.13863975E+04 E0= -.13863975E+04  d E =-.138640E+04  mag=    -0.0000
  57 F= -.13863995E+04 E0= -.13863995E+04  d E =-.138640E+04  mag=    -0.0000
  58 F= -.13864007E+04 E0= -.13864007E+04  d E =-.138640E+04  mag=    -0.0000
  59 F= -.13857865E+04 E0= -.13857865E+04  d E =-.138579E+04  mag=     0.0000
   1 F= -.13864023E+04 E0= -.13864023E+04  d E =-.459602E-14  mag=     0.0000

       N       E                     dE             d eps       ncg     rms          rms(c)
DAV:   1    -0.138640228728E+04   -0.13864E+04   -0.50738E-04   624   0.451E-02    0.341E-02
DAV:   2    -0.138640229641E+04   -0.91311E-05   -0.12043E-04   624   0.228E-02    0.238E-02
DAV:   3    -0.138640229992E+04   -0.35072E-05   -0.47609E-05   624   0.113E-02
   1 F= -.13864023E+04 E0= -.13864023E+04  d E =-.459602E-14  mag=     0.0000

  free  energy   TOTEN  =     -1386.40229992 eV
  energy  without entropy=    -1386.40229992  energy(sigma->0) =    -1386.40229992
```

It has 4 holes more than the nominal charges would give. It started from the perfect crystal's positions, with the bonds round one or two ions bent to hold the extra charge, slightly shaken. In 61 steps F fell by 3.38 eV, E0 ended at −1386.4023 eV, and the largest force ended at 0.064 eV/Å. The cell's moment is 0.00 μB. The relaxation and the second sampling of k took 127 min of wall time on 16 CPU cores.

Its atoms are F 1 to 12, S 13 to 60, Sb 61 to 71 and W 72 to 83. These are the relaxed atoms nearest to the defect, and any others that moved far or hold much spin, with the moments that VASP found in their spheres.

| Atom | From the defect (Å) | Offset x, y, z (Å) | Moved (Å) | Moment (μB) |
|---|---|---|---|---|
| S53 | 0.72 | −0.59 −0.07 0.40 | 2.11 | 0.00 |
| S44 | 2.25 | −0.28 1.71 1.43 | 0.45 | 0.00 |
| S42 | 2.67 | −2.63 −0.39 0.26 | 0.46 | 0.00 |
| S18 | 2.84 | 2.78 −0.49 0.23 | 0.41 | 0.00 |
| S27 | 3.20 | −0.25 3.19 0.03 | 0.40 | 0.00 |
| S34 | 3.66 | 1.42 0.49 −3.34 | 0.03 | 0.00 |
| S48 | 3.76 | −1.33 −1.10 −3.34 | 0.03 | 0.00 |
| S60 | 4.15 | −1.33 2.05 −3.35 | 0.04 | 0.00 |
| Sb67 | 4.20 | −2.97 −2.17 2.03 | 0.42 | 0.00 |
| S39 | 4.31 | −2.62 −3.42 −0.11 | 0.23 | 0.00 |
| F5 | 4.36 | 2.87 0.64 3.22 | 0.32 | 0.00 |
| Sb62 | 4.37 | 3.20 −2.25 1.95 | 0.49 | 0.00 |
| S54 | 4.47 | −2.24 3.87 −0.10 | 0.18 | 0.00 |
| S23 | 4.50 | 1.41 −2.66 −3.34 | 0.03 | 0.00 |
| F8 | 4.79 | −0.26 −2.42 4.13 | 0.51 | 0.00 |
| S15 | 4.86 | 3.34 −3.53 −0.18 | 0.34 | 0.00 |
| Sb70 | 5.15 | 5.15 0.09 −0.04 | 0.38 | 0.00 |
| S29 | 5.93 | −5.43 −1.27 2.01 | 0.33 | 0.00 |

VASP's levels round the last filled one were these, in eV. The second spin's were the same.

```
 spin component 1
 k-point     1 :       0.1880    0.1870   -0.4580
  band No.  band energies     occupation
    244       3.0114      1.00000
    245       3.2568      1.00000
    246       3.2630      1.00000
    247       3.3271      1.00000
    248       3.3676      1.00000
    249       3.5252      1.00000
    250       4.7743      0.00000
    251       5.1560      0.00000
    252       5.3247      0.00000
    253       5.5282      0.00000
    254       5.6467      0.00000
    255       5.7405      0.00000
```

The mean potential at the atoms differs from the perfect cell's so that +0.209 eV is added to each, and the perfect cell's highest filled level, 3.543 eV, is taken away. The shares are from VASP's projections on the atoms.

| Band | Level (eV) | Filling | Atoms spanned | Largest shares |
|---|---|---|---|---|
| 249 | 0.19 | 1.00 | 24.3 | W73 6%, W79 6%, W76 6% |
| 250 | 1.44 | 0.00 | 7 | Sb62 24%, Sb67 21%, S29 14% |
| 251 | 1.82 | 0.00 | 9.6 | Sb70 21%, Sb67 17%, S29 12% |
| 252 | 1.99 | 0.00 | 10.1 | Sb67 19%, Sb62 15%, Sb70 13% |

VASP's potentials at the atoms were these, in eV.

```
       1 -80.7817       2 -80.5871       3 -80.7277       4 -80.6899       5 -80.4698
       6 -80.7100       7 -80.7122       8 -80.4877       9 -80.7781      10 -80.6731
      11 -80.4930      12 -80.6741      13 -91.4220      14 -90.3724      15 -91.3412
      16 -91.5127      17 -90.4460      18 -90.7428      19 -90.7795      20 -91.7281
      21 -90.8344      22 -90.8061      23 -90.7765      24 -90.8637      25 -90.7714
      26 -90.7886      27 -91.9152      28 -91.4385      29 -91.5799      30 -91.8360
      31 -90.7875      32 -90.7777      33 -90.8005      34 -90.7798      35 -90.7791
      36 -90.8497      37 -91.4607      38 -90.3642      39 -91.3353      40 -91.4874
      41 -90.4396      42 -91.4537      43 -90.8050      44 -92.3017      45 -90.8405
      46 -90.8142      47 -90.7975      48 -90.7772      49 -90.7677      50 -90.7940
      51 -91.9333      52 -91.3723      53 -92.0549      54 -91.7993      55 -90.7958
      56 -90.7727      57 -90.8047      58 -90.8337      59 -90.7783      60 -90.7823
      61 -95.3975      62 -95.1013      63 -94.3940      64 -94.5409      65 -95.3713
      66 -95.4097      67 -95.1585      68 -94.4141      69 -94.5556      70 -95.1279
      71 -95.3296      72 -47.6860      73 -47.6973      74 -47.6919      75 -47.7116
      76 -47.6782      77 -47.7163      78 -47.7079      79 -47.6972      80 -47.7100
      81 -47.7064      82 -47.7002      83 -47.7157
```

The point-charge model gives +0.100 eV for the images. Beyond 5.45 Å the 58 far atoms' potentials differ from the model's by +0.218 V, with a scatter of 0.221 V. So E_corr = 0.100 − (+1)(0.218) = −0.118 eV.

E_defect − E_perfect = −1386.4023 − (−1409.9047) = 23.502 eV.

With the second sampling of k the same atoms gave this.

```
   1 F= -.13863985E+04 E0= -.13863985E+04  d E =-.301017E-27  mag=    -0.0000
```

There the difference is −1386.3985 − (−1409.8923) = 23.494 eV. The error bar is √(0.009² + 0.221² + 0.005²), which is rounded to 0.22 eV.

Against the pure elements, with E_F = 0, E_f = 23.502 + (−0.118) + (−25.543) + (+1)(3.355) = 1.20 ± 0.22 eV. It becomes 1.20 + (−0.71) = 0.49 eV when fixed by the rival phases.

##### Charge +1, another start, started with one Sb oxidised by two

VASP printed this energy after each step of the relaxation, in eV, and then these last iterations.

```
   1 F= -.13805858E+04 E0= -.13805858E+04  d E =-.530069E-11
   1 F= -.13825879E+04 E0= -.13825879E+04  d E =-.138259E+04
   2 F= -.13835866E+04 E0= -.13835866E+04  d E =-.138359E+04
   3 F= -.13840304E+04 E0= -.13840304E+04  d E =-.138403E+04
   4 F= -.13844814E+04 E0= -.13844814E+04  d E =-.138448E+04
   5 F= -.13848846E+04 E0= -.13848846E+04  d E =-.138488E+04
   6 F= -.13850606E+04 E0= -.13850606E+04  d E =-.138506E+04
   7 F= -.13850160E+04 E0= -.13850160E+04  d E =-.138502E+04
   8 F= -.13853198E+04 E0= -.13853198E+04  d E =-.138532E+04
   9 F= -.13853973E+04 E0= -.13853973E+04  d E =-.138540E+04
  10 F= -.13854434E+04 E0= -.13854434E+04  d E =-.138544E+04
  11 F= -.13854813E+04 E0= -.13854813E+04  d E =-.138548E+04
  12 F= -.13855109E+04 E0= -.13855109E+04  d E =-.138551E+04
  13 F= -.13855226E+04 E0= -.13855226E+04  d E =-.138552E+04
  14 F= -.13855318E+04 E0= -.13855318E+04  d E =-.138553E+04
  15 F= -.13855134E+04 E0= -.13855134E+04  d E =-.138551E+04
  16 F= -.13855427E+04 E0= -.13855427E+04  d E =-.138554E+04
  17 F= -.13855468E+04 E0= -.13855468E+04  d E =-.138555E+04
  18 F= -.13855499E+04 E0= -.13855499E+04  d E =-.138555E+04
  19 F= -.13855530E+04 E0= -.13855530E+04  d E =-.138555E+04
  20 F= -.13855463E+04 E0= -.13855463E+04  d E =-.138555E+04
  21 F= -.13855563E+04 E0= -.13855563E+04  d E =-.138556E+04
  22 F= -.13855574E+04 E0= -.13855574E+04  d E =-.138556E+04
  23 F= -.13855587E+04 E0= -.13855587E+04  d E =-.138556E+04
   1 F= -.13855603E+04 E0= -.13855603E+04  d E =-.100501E-08
   1 F= -.13853150E+04 E0= -.13853150E+04  d E =-.151051E-09
   1 F= -.13855597E+04 E0= -.13855597E+04  d E =-.647537E-09

       N       E                     dE             d eps       ncg     rms          rms(c)
...
DAV:   8    -0.138556376470E+04    0.22583E-01   -0.21744E-01   632   0.106E+00    0.109E+00
DAV:   9    -0.138556066089E+04    0.31038E-02   -0.57237E-02   648   0.589E-01    0.640E-01
DAV:  10    -0.138556044770E+04    0.21319E-03   -0.11381E-02   584   0.245E-01    0.433E-01
DAV:  11    -0.138555964713E+04    0.80057E-03   -0.45849E-03   752   0.216E-01    0.226E-01
DAV:  12    -0.138555967384E+04   -0.26710E-04   -0.40471E-03   592   0.156E-01    0.139E-01
DAV:  13    -0.138555968013E+04   -0.62817E-05   -0.56491E-04   448   0.578E-02
   1 F= -.13855597E+04 E0= -.13855597E+04  d E =-.647537E-09

  free  energy   TOTEN  =     -1385.55968013 eV
  energy  without entropy=    -1385.55968013  energy(sigma->0) =    -1385.55968013
```

It started from the atoms of charge −1, with that cation's neighbours drawn in. In 27 steps F fell by 4.97 eV, E0 ended at −1385.5597 eV, and the largest force ended at 0.104 eV/Å. Its electrons are even in number, and this run had no unpaired spins. The relaxation and the second sampling of k took 44 min of wall time on 16 CPU cores.

Its atoms are F 1 to 12, S 13 to 60, Sb 61 to 71 and W 72 to 83. These are the relaxed atoms nearest to the defect, and any others that moved far.

| Atom | From the defect (Å) | Offset x, y, z (Å) | Moved (Å) |
|---|---|---|---|
| S53 | 1.66 | −0.15 −0.21 1.64 | 1.28 |
| S44 | 2.54 | −0.25 1.77 1.81 | 0.55 |
| S27 | 2.75 | −0.37 2.72 −0.06 | 0.88 |
| S18 | 2.85 | 2.79 −0.53 0.25 | 0.46 |
| S42 | 3.10 | −3.08 0.06 −0.31 | 0.45 |
| Sb67 | 3.27 | −2.55 −1.36 1.53 | 0.67 |
| S34 | 3.65 | 1.39 0.49 −3.34 | 0.05 |
| S48 | 3.77 | −1.36 −1.09 −3.34 | 0.03 |
| S39 | 3.82 | −2.26 −3.05 −0.40 | 0.40 |
| S60 | 4.17 | −1.36 2.06 −3.36 | 0.05 |
| F11 | 4.35 | −3.08 0.64 3.01 | 0.17 |
| S54 | 4.35 | −2.14 3.79 −0.08 | 0.30 |
| Sb62 | 4.39 | 3.28 −2.19 1.93 | 0.53 |
| S23 | 4.49 | 1.38 −2.66 −3.34 | 0.04 |
| F5 | 4.68 | 3.23 0.78 3.29 | 0.71 |
| F8 | 4.70 | 0.25 −2.24 4.13 | 0.71 |
| F3 | 5.11 | −1.46 −3.88 2.98 | 0.64 |
| S15 | 5.16 | 3.67 −3.63 −0.13 | 0.69 |
| S30 | 5.45 | −2.23 −4.98 0.06 | 0.47 |
| F9 | 5.79 | −1.29 4.67 3.17 | 0.33 |
| S29 | 5.88 | −5.39 −1.21 2.00 | 0.40 |
| Sb61 | 6.05 | −0.22 −4.10 4.45 | 0.50 |
| F6 | 6.61 | 3.92 3.18 4.28 | 0.70 |

VASP's levels round the last filled one were these, in eV.

```
 k-point     1 :       0.1880    0.1870   -0.4580
  band No.  band energies     occupation
    244       3.0110      2.00000
    245       3.0757      2.00000
    246       3.1302      2.00000
    247       3.2663      2.00000
    248       3.3564      2.00000
    249       3.4233      2.00000
    250       3.5900      0.00000
    251       5.3442      0.00000
    252       5.5300      0.00000
    253       5.5907      0.00000
    254       5.6365      0.00000
    255       5.6788      0.00000
```

The mean potential at the atoms differs from the perfect cell's so that +0.237 eV is added to each, and the perfect cell's highest filled level, 3.543 eV, is taken away. The shares are from VASP's projections on the atoms.

| Band | Level (eV) | Filling | Atoms spanned | Largest shares |
|---|---|---|---|---|
| 249 | 0.12 | 1.00 | 9.9 | S13 23%, S16 18%, Sb63 7% |
| 250 | 0.28 | 0.00 | 18 | S18 12%, S53 11%, Sb67 6% |
| 251 | 2.04 | 0.00 | 15.2 | S44 13%, S27 12%, S53 11% |

The orbital that holds the hole, or part of it, spans 18 atoms and lies near the valence band's edge, so the hole has gone to the band. Another start for this charge left no carrier in a band, and that one counts as the defect's own state. Its cell's energy is 0.84 eV lower than this.

##### Charge 0, from the atoms of charge −1

VASP printed this energy after each step of the relaxation, in eV, and then these last iterations.

```
   1 F= -.13809729E+04 E0= -.13809729E+04  d E =-.546145E-06  mag=     1.0000
   1 F= -.13810772E+04 E0= -.13810772E+04  d E =-.138108E+04  mag=     1.0000
   2 F= -.13811912E+04 E0= -.13811912E+04  d E =-.138119E+04  mag=     1.0000
   3 F= -.13813894E+04 E0= -.13813894E+04  d E =-.138139E+04  mag=     1.0000
   4 F= -.13810376E+04 E0= -.13810376E+04  d E =-.138104E+04  mag=     1.0000
   5 F= -.13816240E+04 E0= -.13816240E+04  d E =-.138162E+04  mag=     1.0000
   6 F= -.13818408E+04 E0= -.13818408E+04  d E =-.138184E+04  mag=     1.0000
   7 F= -.13819942E+04 E0= -.13819942E+04  d E =-.138199E+04  mag=     1.0000
   8 F= -.13820815E+04 E0= -.13820815E+04  d E =-.138208E+04  mag=     1.0000
   9 F= -.13821133E+04 E0= -.13821133E+04  d E =-.138211E+04  mag=     1.0000
  10 F= -.13821456E+04 E0= -.13821456E+04  d E =-.138215E+04  mag=     1.0000
  11 F= -.13821666E+04 E0= -.13821666E+04  d E =-.138217E+04  mag=     1.0000
  12 F= -.13821798E+04 E0= -.13821798E+04  d E =-.138218E+04  mag=     1.0000
  13 F= -.13821931E+04 E0= -.13821931E+04  d E =-.138219E+04  mag=     1.0000
  14 F= -.13821911E+04 E0= -.13821911E+04  d E =-.138219E+04  mag=     1.0000
  15 F= -.13822023E+04 E0= -.13822023E+04  d E =-.138220E+04  mag=     1.0000
  16 F= -.13822062E+04 E0= -.13822062E+04  d E =-.138221E+04  mag=     1.0000
  17 F= -.13822069E+04 E0= -.13822069E+04  d E =-.138221E+04  mag=     1.0000
  18 F= -.13814138E+04 E0= -.13814138E+04  d E =-.138141E+04  mag=     1.0000
  19 F= -.13822012E+04 E0= -.13822012E+04  d E =-.138220E+04  mag=     1.0000
  20 F= -.13821997E+04 E0= -.13821997E+04  d E =-.138220E+04  mag=     1.0000
  21 F= -.13822070E+04 E0= -.13822070E+04  d E =-.138221E+04  mag=     1.0000
  22 F= -.13822091E+04 E0= -.13822091E+04  d E =-.138221E+04  mag=     1.0000
  23 F= -.13821984E+04 E0= -.13821984E+04  d E =-.138220E+04  mag=     1.0000
   1 F= -.13821991E+04 E0= -.13821991E+04  d E =-.772667E-18  mag=     1.0000

       N       E                     dE             d eps       ncg     rms          rms(c)
DAV:   1    -0.138219910660E+04   -0.13822E+04   -0.39429E-05   576   0.120E-02    0.881E-03
DAV:   2    -0.138219910671E+04   -0.11263E-06   -0.13327E-05   576   0.665E-03    0.579E-03
DAV:   3    -0.138219910708E+04   -0.36726E-06   -0.52724E-06   576   0.378E-03
   1 F= -.13821991E+04 E0= -.13821991E+04  d E =-.772667E-18  mag=     1.0000

  free  energy   TOTEN  =     -1382.19910708 eV
  energy  without entropy=    -1382.19910708  energy(sigma->0) =    -1382.19910708
```

It has 3 holes more than the nominal charges would give. It started from an earlier relaxed structure of charge −1, whose atoms had ended in other places. In 25 steps F fell by 1.23 eV, E0 ended at −1382.1991 eV, and the largest force ended at 0.148 eV/Å. The cell's moment is 1.00 μB. The relaxation and the second sampling of k took 120 min of wall time on 16 CPU cores.

Its atoms are F 1 to 12, S 13 to 60, Sb 61 to 71 and W 72 to 83. These are the relaxed atoms nearest to the defect, and any others that moved far or hold much spin, with the moments that VASP found in their spheres.

| Atom | From the defect (Å) | Offset x, y, z (Å) | Moved (Å) | Moment (μB) |
|---|---|---|---|---|
| S18 | 1.51 | 1.17 −0.78 0.56 | 1.57 | 0.01 |
| S53 | 2.25 | −0.18 −0.75 2.11 | 0.74 | 0.01 |
| S44 | 2.56 | −0.13 2.21 1.29 | 0.17 | 0.22 |
| S42 | 3.07 | −3.06 −0.19 −0.09 | 0.14 | 0.00 |
| Sb67 | 3.47 | −2.43 −1.82 1.69 | 0.31 | 0.00 |
| S34 | 3.65 | 1.41 0.49 −3.33 | 0.03 | 0.00 |
| S39 | 3.72 | −1.87 −3.19 −0.34 | 0.62 | 0.00 |
| S48 | 3.76 | −1.34 −1.09 −3.34 | 0.02 | 0.00 |
| S27 | 3.94 | −0.15 3.92 0.31 | 0.48 | 0.25 |
| Sb62 | 3.99 | 2.72 −2.23 1.87 | 0.30 | 0.01 |
| F5 | 4.09 | 2.76 0.59 2.96 | 0.19 | 0.00 |
| S60 | 4.14 | −1.34 2.06 −3.33 | 0.02 | 0.00 |
| F11 | 4.24 | −2.87 0.60 3.06 | 0.05 | 0.00 |
| S15 | 4.47 | 2.84 −3.44 −0.35 | 0.23 | 0.01 |
| S30 | 5.54 | 3.55 4.24 −0.11 | 0.39 | 0.00 |

VASP's levels round the last filled one were these, in eV.

```
 spin component 1
 k-point     1 :       0.1880    0.1870   -0.4580
  band No.  band energies     occupation
    245       3.0601      1.00000
    246       3.1801      1.00000
    247       3.2366      1.00000
    248       3.2795      1.00000
    249       3.3258      1.00000
    250       3.3829      1.00000
    251       5.5118      0.00000
    252       5.5485      0.00000
    253       5.5719      0.00000
    254       5.6096      0.00000
    255       5.6295      0.00000
    256       5.6652      0.00000
 spin component 2
 k-point     1 :       0.1880    0.1870   -0.4580
  band No.  band energies     occupation
    244       2.9933      1.00000
    245       3.1630      1.00000
    246       3.2168      1.00000
    247       3.2497      1.00000
    248       3.2956      1.00000
    249       3.3284      1.00000
    250       4.1491      0.00000
    251       5.5170      0.00000
    252       5.5511      0.00000
    253       5.5738      0.00000
    254       5.6119      0.00000
    255       5.6350      0.00000
```

The mean potential at the atoms differs from the perfect cell's so that +0.209 eV is added to each, and the perfect cell's highest filled level, 3.543 eV, is taken away. The shares are from VASP's projections on the atoms.

| Spin | Band | Level (eV) | Filling | Atoms spanned | Largest shares |
|---|---|---|---|---|---|
| up | 250 | 0.05 | 1.00 | 10 | S27 15%, S54 15%, S53 13% |
| up | 251 | 2.18 | 0.00 | 35.3 | W77 7%, W80 5%, Sb70 5% |
| down | 249 | −0.01 | 1.00 | 35.1 | S51 6%, W73 5%, S30 4% |
| down | 250 | 0.81 | 0.00 | 3.9 | S27 36%, S44 33%, S54 12% |

E_defect − E_perfect = −1382.1991 − (−1409.9047) = 27.706 eV.

With the second sampling of k the same atoms gave this.

```
   1 F= -.13821946E+04 E0= -.13821946E+04  d E =-.307000E-22  mag=     1.0000
```

There the difference is −1382.1946 − (−1409.8923) = 27.698 eV. The error bar is √(0.008² + 0.016²), which is rounded to 0.02 eV.

Against the pure elements, with E_F = 0, E_f = 27.706 + (−25.543) = 2.16 ± 0.02 eV. It becomes 2.16 + (−0.71) = 1.45 eV when fixed by the rival phases.

##### Charge 0, another start

VASP printed this energy after each step of the relaxation, in eV, and then these last iterations.

```
   1 F= -.13812720E+04 E0= -.13812720E+04  d E =-.159779E-11  mag=     1.0000
   1 F= -.13818282E+04 E0= -.13818282E+04  d E =-.138183E+04  mag=     1.0000
   2 F= -.13819423E+04 E0= -.13819423E+04  d E =-.138194E+04  mag=     1.0000
   3 F= -.13819910E+04 E0= -.13819910E+04  d E =-.138199E+04  mag=     1.0000
   4 F= -.13820178E+04 E0= -.13820178E+04  d E =-.138202E+04  mag=     1.0000
   5 F= -.13820310E+04 E0= -.13820310E+04  d E =-.138203E+04  mag=     1.0000
   6 F= -.13820434E+04 E0= -.13820434E+04  d E =-.138204E+04  mag=     1.0000
   7 F= -.13820480E+04 E0= -.13820480E+04  d E =-.138205E+04  mag=     1.0000
   8 F= -.13820511E+04 E0= -.13820511E+04  d E =-.138205E+04  mag=     1.0000
   9 F= -.13813406E+04 E0= -.13813406E+04  d E =-.138134E+04  mag=     1.0000
  10 F= -.13820412E+04 E0= -.13820412E+04  d E =-.138204E+04  mag=     1.0000
  11 F= -.13820451E+04 E0= -.13820451E+04  d E =-.138205E+04  mag=     1.0000
  12 F= -.13820543E+04 E0= -.13820543E+04  d E =-.138205E+04  mag=     1.0000
  13 F= -.13820525E+04 E0= -.13820525E+04  d E =-.138205E+04  mag=     1.0000
  14 F= -.13820548E+04 E0= -.13820548E+04  d E =-.138205E+04  mag=     1.0000
  15 F= -.13820306E+04 E0= -.13820306E+04  d E =-.138203E+04  mag=     1.0000
   1 F= -.13820554E+04 E0= -.13820554E+04  d E =-.219033E-27  mag=     1.0000

       N       E                     dE             d eps       ncg     rms          rms(c)
DAV:   1    -0.138205543239E+04   -0.13821E+04   -0.53310E-04   624   0.420E-02    0.321E-02
DAV:   2    -0.138205544189E+04   -0.94939E-05   -0.13463E-04   608   0.227E-02    0.202E-02
DAV:   3    -0.138205544739E+04   -0.55075E-05   -0.50088E-05   576   0.115E-02
   1 F= -.13820554E+04 E0= -.13820554E+04  d E =-.219033E-27  mag=     1.0000

  free  energy   TOTEN  =     -1382.05544739 eV
  energy  without entropy=    -1382.05544739  energy(sigma->0) =    -1382.05544739
```

It has 3 holes more than the nominal charges would give. It started from PET-MAD's structure, with the bonds round one or two ions bent to hold the extra charge, slightly shaken. In 17 steps F fell by 0.78 eV, E0 ended at −1382.0555 eV, and the largest force ended at 0.072 eV/Å. The cell's moment is 1.00 μB. The relaxation and the second sampling of k took 54 min of wall time on 16 CPU cores.

Its atoms are F 1 to 12, S 13 to 60, Sb 61 to 71 and W 72 to 83. These are the relaxed atoms nearest to the defect, and any others that moved far or hold much spin, with the moments that VASP found in their spheres.

| Atom | From the defect (Å) | Offset x, y, z (Å) | Moved (Å) | Moment (μB) |
|---|---|---|---|---|
| S53 | 1.72 | −0.13 −0.25 1.70 | 1.22 | 0.10 |
| S44 | 2.57 | −0.22 1.75 1.87 | 0.60 | 0.02 |
| S27 | 2.75 | −0.28 2.74 0.01 | 0.86 | 0.01 |
| S18 | 2.85 | 2.79 −0.56 0.01 | 0.39 | 0.17 |
| S42 | 3.06 | −3.05 0.08 −0.18 | 0.38 | 0.08 |
| Sb67 | 3.30 | −2.51 −1.39 1.63 | 0.62 | 0.02 |
| S39 | 3.64 | −2.07 −2.98 −0.35 | 0.57 | 0.04 |
| S34 | 3.68 | 1.43 0.50 −3.35 | 0.03 | 0.00 |
| S48 | 3.77 | −1.32 −1.08 −3.36 | 0.02 | 0.00 |
| S60 | 4.17 | −1.32 2.07 −3.37 | 0.03 | 0.00 |
| Sb62 | 4.22 | 3.19 −2.13 1.78 | 0.40 | −0.01 |
| F5 | 4.26 | 2.81 0.63 3.13 | 0.24 | 0.00 |
| S54 | 4.28 | −2.08 3.74 −0.14 | 0.36 | 0.01 |
| F11 | 4.42 | −3.09 0.69 3.09 | 0.18 | 0.00 |
| F8 | 4.91 | −0.24 −2.44 4.25 | 0.37 | 0.00 |
| S15 | 5.20 | 3.68 −3.67 −0.20 | 0.71 | 0.01 |
| S30 | 5.40 | −2.15 −4.95 0.01 | 0.50 | 0.05 |
| S51 | 5.59 | −0.14 −5.59 0.11 | 0.30 | 0.04 |
| S29 | 5.95 | −5.48 −1.25 1.96 | 0.31 | 0.02 |

VASP's levels round the last filled one were these, in eV.

```
 spin component 1
 k-point     1 :       0.1880    0.1870   -0.4580
  band No.  band energies     occupation
    245       3.0169      1.00000
    246       3.1553      1.00000
    247       3.2012      1.00000
    248       3.2235      1.00000
    249       3.3178      1.00000
    250       3.5160      1.00000
    251       5.4057      0.00000
    252       5.5221      0.00000
    253       5.5663      0.00000
    254       5.5908      0.00000
    255       5.6239      0.00000
    256       5.6649      0.00000
 spin component 2
 k-point     1 :       0.1880    0.1870   -0.4580
  band No.  band energies     occupation
    244       3.0155      1.00000
    245       3.0433      1.00000
    246       3.1764      1.00000
    247       3.2252      1.00000
    248       3.3096      1.00000
    249       3.3916      1.00000
    250       3.8333      0.00000
    251       5.4351      0.00000
    252       5.5263      0.00000
    253       5.5758      0.00000
    254       5.5973      0.00000
    255       5.6318      0.00000
```

The mean potential at the atoms differs from the perfect cell's so that +0.222 eV is added to each, and the perfect cell's highest filled level, 3.543 eV, is taken away. The shares are from VASP's projections on the atoms.

| Spin | Band | Level (eV) | Filling | Atoms spanned | Largest shares |
|---|---|---|---|---|---|
| up | 250 | 0.19 | 1.00 | 16.7 | S30 11%, S18 11%, S51 8% |
| up | 251 | 2.08 | 0.00 | 15.7 | S44 13%, S27 13%, S53 11% |
| down | 249 | 0.07 | 1.00 | 18.3 | S30 15%, S51 9%, S42 7% |
| down | 250 | 0.51 | 0.00 | 10.5 | S18 21%, S53 12%, S42 10% |

E_defect − E_perfect = −1382.0555 − (−1409.9047) = 27.849 eV.

With the second sampling of k the same atoms gave this.

```
   1 F= -.13820417E+04 E0= -.13820417E+04  d E =-.696078E-15  mag=     1.0000
```

There the difference is −1382.0417 − (−1409.8923) = 27.851 eV. The error bar is √(0.001² + 0.006²), which is rounded to 0.01 eV.

Against the pure elements, with E_F = 0, E_f = 27.849 + (−25.543) = 2.31 ± 0.01 eV. It becomes 2.31 + (−0.71) = 1.60 eV when fixed by the rival phases. The first start shown for this charge has a formation energy lower by 0.144 eV, and that one counts.

##### Charge −1, from the atoms of charge 0

VASP printed this energy after each step of the relaxation, in eV, and then these last iterations.

```
   1 F= -.13780221E+04 E0= -.13780221E+04  d E =-.667055E-16
   1 F= -.13780893E+04 E0= -.13780893E+04  d E =-.137809E+04
   2 F= -.13781804E+04 E0= -.13781804E+04  d E =-.137818E+04
   3 F= -.13781931E+04 E0= -.13781931E+04  d E =-.137819E+04
   4 F= -.13782075E+04 E0= -.13782075E+04  d E =-.137821E+04
   5 F= -.13782132E+04 E0= -.13782132E+04  d E =-.137821E+04
   6 F= -.13782166E+04 E0= -.13782166E+04  d E =-.137822E+04
   7 F= -.13782186E+04 E0= -.13782186E+04  d E =-.137822E+04
   8 F= -.13782200E+04 E0= -.13782200E+04  d E =-.137822E+04
   9 F= -.13782211E+04 E0= -.13782211E+04  d E =-.137822E+04
   1 F= -.13782216E+04 E0= -.13782216E+04  d E =-.541453E-36
   1 F= -.13780274E+04 E0= -.13780274E+04  d E =-.465603E-36
   1 F= -.13782216E+04 E0= -.13782216E+04  d E =-.458311E-12

       N       E                     dE             d eps       ncg     rms          rms(c)
...
DAV:   7    -0.137822856073E+04    0.36363E-01   -0.35870E-01   648   0.147E+00    0.167E+00
DAV:   8    -0.137822000601E+04    0.85547E-02   -0.97408E-02   672   0.781E-01    0.790E-01
DAV:   9    -0.137822092810E+04   -0.92209E-03   -0.38661E-02   672   0.514E-01    0.501E-01
DAV:  10    -0.137822162905E+04   -0.70095E-03   -0.68152E-03   592   0.183E-01    0.316E-01
DAV:  11    -0.137822151608E+04    0.11297E-03   -0.33119E-03   720   0.169E-01    0.161E-01
DAV:  12    -0.137822161717E+04   -0.10109E-03   -0.10201E-03   456   0.713E-02
   1 F= -.13782216E+04 E0= -.13782216E+04  d E =-.458311E-12

  free  energy   TOTEN  =     -1378.22161717 eV
  energy  without entropy=    -1378.22161717  energy(sigma->0) =    -1378.22161717
```

It has 2 holes more than the nominal charges would give. It started from an earlier relaxed structure of charge 0, whose atoms had ended in other places. In 13 steps F fell by 0.20 eV, E0 ended at −1378.2216 eV, and the largest force ended at 0.032 eV/Å. Its electrons are even in number, and this run had no unpaired spins. The relaxation and the second sampling of k took 20 min of wall time on 16 CPU cores.

Its atoms are F 1 to 12, S 13 to 60, Sb 61 to 71 and W 72 to 83. These are the relaxed atoms nearest to the defect, and any others that moved far.

| Atom | From the defect (Å) | Offset x, y, z (Å) | Moved (Å) |
|---|---|---|---|
| S53 | 1.98 | −0.16 −0.27 1.96 | 1.19 |
| S44 | 2.64 | −0.29 1.76 1.95 | 0.68 |
| S27 | 2.72 | −0.27 2.71 0.07 | 0.88 |
| S18 | 2.78 | 2.72 −0.55 −0.16 | 0.36 |
| S42 | 3.05 | −3.04 0.18 0.02 | 0.47 |
| Sb67 | 3.33 | −2.49 −1.42 1.70 | 0.58 |
| S39 | 3.44 | −1.83 −2.89 −0.30 | 0.80 |
| S34 | 3.69 | 1.46 0.49 −3.35 | 0.05 |
| S48 | 3.75 | −1.29 −1.09 −3.35 | 0.05 |
| Sb62 | 4.04 | 3.05 −2.08 1.64 | 0.30 |
| S60 | 4.15 | −1.29 2.05 −3.37 | 0.05 |
| S54 | 4.23 | −2.11 3.66 −0.19 | 0.42 |
| F5 | 4.23 | 2.80 0.65 3.10 | 0.23 |
| S23 | 4.51 | 1.45 −2.66 −3.35 | 0.06 |
| F11 | 4.61 | −3.21 0.69 3.24 | 0.35 |
| F8 | 4.97 | −0.29 −2.45 4.31 | 0.33 |
| S15 | 5.19 | 3.59 −3.74 −0.26 | 0.66 |
| S30 | 5.32 | −2.11 −4.88 −0.07 | 0.55 |

VASP's levels round the last filled one were these, in eV.

```
 k-point     1 :       0.1880    0.1870   -0.4580
  band No.  band energies     occupation
    245       3.0524      2.00000
    246       3.0936      2.00000
    247       3.1915      2.00000
    248       3.3482      2.00000
    249       3.5628      2.00000
    250       3.8550      2.00000
    251       5.3871      0.00000
    252       5.4254      0.00000
    253       5.4425      0.00000
    254       5.4694      0.00000
    255       5.5135      0.00000
    256       5.5378      0.00000
```

The mean potential at the atoms differs from the perfect cell's so that +0.221 eV is added to each, and the perfect cell's highest filled level, 3.543 eV, is taken away. The shares are from VASP's projections on the atoms.

| Band | Level (eV) | Filling | Atoms spanned | Largest shares |
|---|---|---|---|---|
| 249 | 0.24 | 1.00 | 11.6 | S30 19%, S42 11%, S51 10% |
| 250 | 0.53 | 1.00 | 11.1 | S18 19%, S53 11%, S30 10% |
| 251 | 2.07 | 0.00 | 29.5 | W77 6%, Sb64 6%, Sb69 6% |

VASP's potentials at the atoms were these, in eV.

```
       1 -80.4827       2 -80.3897       3 -80.4635       4 -80.3463       5 -80.1987
       6 -80.4308       7 -80.5166       8 -80.3642       9 -80.5936      10 -80.4284
      11 -80.4437      12 -80.3866      13 -91.6972      14 -90.6329      15 -90.4761
      16 -91.7933      17 -90.6943      18 -89.3809      19 -91.0404      20 -91.1424
      21 -91.2821      22 -91.2461      23 -91.1666      24 -91.2125      25 -91.2188
      26 -91.2024      27 -91.3337      28 -91.5947      29 -90.1109      30 -91.2182
      31 -91.2395      32 -91.2187      33 -91.1846      34 -91.1707      35 -91.2191
      36 -91.2239      37 -91.7084      38 -90.6167      39 -90.5474      40 -91.7726
      41 -90.6817      42 -89.5289      43 -91.0267      44 -91.8528      45 -91.2779
      46 -91.2534      47 -91.1888      48 -91.1623      49 -91.2117      50 -91.1974
      51 -91.3122      52 -91.5506      53 -90.6669      54 -91.4353      55 -91.2413
      56 -91.2187      57 -91.1871      58 -91.2098      59 -91.2174      60 -91.1786
      61 -95.2015      62 -93.9379      63 -94.7274      64 -94.7915      65 -95.1107
      66 -95.2304      67 -94.0003      68 -94.7233      69 -94.7884      70 -94.1106
      71 -95.1496      72 -48.0985      73 -48.1139      74 -48.1001      75 -48.1226
      76 -48.0876      77 -48.1351      78 -48.1106      79 -48.1125      80 -48.1143
      81 -48.1239      82 -48.0990      83 -48.1243
```

The point-charge model gives +0.100 eV for the images. Beyond 5.45 Å the 58 far atoms' potentials differ from the model's by +0.194 V, with a scatter of 0.077 V. So E_corr = 0.100 − (−1)(0.194) = +0.294 eV.

E_defect − E_perfect = −1378.2216 − (−1409.9047) = 31.683 eV.

With the second sampling of k the same atoms gave this.

```
   1 F= -.13782273E+04 E0= -.13782273E+04  d E =-.490370E-30
```

There the difference is −1378.2273 − (−1409.8923) = 31.665 eV. The error bar is √(0.018² + 0.077² + 0.001²), which is rounded to 0.08 eV.

Against the pure elements, with E_F = 0, E_f = 31.683 + (0.294) + (−25.543) + (−1)(3.355) = 3.08 ± 0.08 eV. It becomes 3.08 + (−0.71) = 2.37 eV when fixed by the rival phases.

Another start, started with one Sb oxidised by two, ended at nearly the same energy, in 56 min of wall time on 16 CPU cores.

```
1 F= -.13782168E+04 E0= -.13782168E+04  d E =-.442441E-13
```

##### Charge −1, another start

VASP printed this energy after each step of the relaxation, in eV, and then these last iterations.

```
   1 F= -.13763367E+04 E0= -.13763367E+04  d E =-.138213E-30  mag=     2.0000
   1 F= -.13770548E+04 E0= -.13770548E+04  d E =-.137705E+04  mag=     2.0000
   2 F= -.13771875E+04 E0= -.13771875E+04  d E =-.137719E+04  mag=     2.0000
   3 F= -.13773036E+04 E0= -.13773036E+04  d E =-.137730E+04  mag=     2.0000
   4 F= -.13773381E+04 E0= -.13773381E+04  d E =-.137734E+04  mag=     2.0000
   5 F= -.13773567E+04 E0= -.13773567E+04  d E =-.137736E+04  mag=     2.0000
   6 F= -.13773689E+04 E0= -.13773689E+04  d E =-.137737E+04  mag=     2.0000
   7 F= -.13773775E+04 E0= -.13773775E+04  d E =-.137738E+04  mag=     2.0000
   8 F= -.13773846E+04 E0= -.13773846E+04  d E =-.137738E+04  mag=     2.0000
   9 F= -.13773898E+04 E0= -.13773898E+04  d E =-.137739E+04  mag=     2.0000
  10 F= -.13773928E+04 E0= -.13773928E+04  d E =-.137739E+04  mag=     2.0000
  11 F= -.13773954E+04 E0= -.13773954E+04  d E =-.137740E+04  mag=     2.0000
  12 F= -.13773933E+04 E0= -.13773933E+04  d E =-.137739E+04  mag=     2.0000
  13 F= -.13773976E+04 E0= -.13773976E+04  d E =-.137740E+04  mag=     2.0000
  14 F= -.13773968E+04 E0= -.13773968E+04  d E =-.137740E+04  mag=     2.0000
  15 F= -.13769327E+04 E0= -.13769327E+04  d E =-.137693E+04  mag=     2.0000
  16 F= -.13773969E+04 E0= -.13773969E+04  d E =-.137740E+04  mag=     2.0000
  17 F= -.13773981E+04 E0= -.13773981E+04  d E =-.137740E+04  mag=     2.0000
   1 F= -.13773985E+04 E0= -.13773985E+04  d E =-.691792E-17  mag=     2.0000

       N       E                     dE             d eps       ncg     rms          rms(c)
DAV:   1    -0.137739849171E+04   -0.13774E+04   -0.28125E-05   576   0.980E-03    0.831E-03
DAV:   2    -0.137739849266E+04   -0.95584E-06   -0.92323E-06   576   0.558E-03    0.540E-03
DAV:   3    -0.137739849246E+04    0.20156E-06   -0.34404E-06   576   0.311E-03
   1 F= -.13773985E+04 E0= -.13773985E+04  d E =-.691792E-17  mag=     2.0000

  free  energy   TOTEN  =     -1377.39849246 eV
  energy  without entropy=    -1377.39849246  energy(sigma->0) =    -1377.39849246
```

It has 2 holes more than the nominal charges would give. It started from the perfect crystal's positions, with the bonds round one or two ions bent to hold the extra charge, slightly shaken. In 19 steps F fell by 1.06 eV, E0 ended at −1377.3985 eV, and the largest force ended at 0.105 eV/Å. The cell's moment is 2.00 μB. The relaxation and the second sampling of k took 56 min of wall time on 16 CPU cores.

Its atoms are F 1 to 12, S 13 to 60, Sb 61 to 71 and W 72 to 83. These are the relaxed atoms nearest to the defect, and any others that moved far or hold much spin, with the moments that VASP found in their spheres.

| Atom | From the defect (Å) | Offset x, y, z (Å) | Moved (Å) | Moment (μB) |
|---|---|---|---|---|
| S53 | 2.08 | −0.03 −1.05 1.79 | 0.48 | 0.27 |
| S44 | 2.47 | −0.26 2.09 1.29 | 0.20 | 0.22 |
| S18 | 2.49 | 2.48 −0.17 0.09 | 0.18 | 0.22 |
| S42 | 3.00 | −3.00 −0.05 −0.14 | 0.27 | 0.06 |
| Sb67 | 3.30 | −2.34 −1.68 1.60 | 0.51 | 0.03 |
| S34 | 3.64 | 1.40 0.48 −3.32 | 0.02 | 0.00 |
| S48 | 3.75 | −1.35 −1.10 −3.32 | 0.02 | 0.00 |
| Sb62 | 3.80 | 2.81 −1.83 1.77 | 0.16 | 0.01 |
| S27 | 3.87 | −0.31 3.84 0.38 | 0.48 | 0.24 |
| S39 | 3.98 | −2.27 −3.25 −0.42 | 0.29 | 0.03 |
| S60 | 4.13 | −1.35 2.05 −3.33 | 0.01 | 0.00 |
| F5 | 4.19 | 2.67 0.55 3.19 | 0.16 | 0.00 |
| F11 | 4.29 | −2.93 0.59 3.08 | 0.02 | 0.00 |
| S15 | 4.43 | 2.96 −3.29 −0.32 | 0.15 | 0.01 |

VASP's levels round the last filled one were these, in eV.

```
 spin component 1
 k-point     1 :       0.1880    0.1870   -0.4580
  band No.  band energies     occupation
    246       3.1098      1.00000
    247       3.1277      1.00000
    248       3.2251      1.00000
    249       3.4602      1.00000
    250       3.6038      1.00000
    251       3.7358      1.00000
    252       5.3887      0.00000
    253       5.4061      0.00000
    254       5.4265      0.00000
    255       5.4542      0.00000
    256       5.4856      0.00000
    257       5.4971      0.00000
 spin component 2
 k-point     1 :       0.1880    0.1870   -0.4580
  band No.  band energies     occupation
    244       3.0372      1.00000
    245       3.1050      1.00000
    246       3.1579      1.00000
    247       3.2387      1.00000
    248       3.4171      1.00000
    249       3.6296      1.00000
    250       4.3040      0.00000
    251       4.4867      0.00000
    252       5.3916      0.00000
    253       5.4083      0.00000
    254       5.4298      0.00000
    255       5.4564      0.00000
```

The mean potential at the atoms differs from the perfect cell's so that +0.229 eV is added to each, and the perfect cell's highest filled level, 3.543 eV, is taken away. The shares are from VASP's projections on the atoms.

| Spin | Band | Level (eV) | Filling | Atoms spanned | Largest shares |
|---|---|---|---|---|---|
| up | 249 | 0.15 | 1.00 | 11.3 | S18 14%, S53 13%, S51 13% |
| up | 250 | 0.29 | 1.00 | 9.2 | S27 20%, S54 17%, S44 15% |
| up | 251 | 0.42 | 1.00 | 10.3 | S53 19%, S18 13%, S30 12% |
| up | 252 | 2.08 | 0.00 | 27.9 | W78 7%, W77 7%, W75 6% |
| down | 248 | 0.10 | 1.00 | 7.1 | S53 30%, S18 17%, S42 12% |
| down | 249 | 0.32 | 1.00 | 9.2 | S30 21%, S51 17%, S53 12% |
| down | 250 | 0.99 | 0.00 | 8.3 | S18 23%, S53 18%, S27 11% |
| down | 251 | 1.17 | 0.00 | 6.7 | S27 24%, S44 22%, S53 18% |

VASP's potentials at the atoms were these, in eV.

```
       1 -80.4121       2 -80.3362       3 -80.3425       4 -80.4635       5 -80.3945
       6 -80.4400       7 -80.3637       8 -80.2480       9 -80.4567      10 -80.2894
      11 -80.3378      12 -80.4220      13 -91.6872      14 -90.6194      15 -90.6991
      16 -91.7771      17 -90.6722      18 -89.5880      19 -91.0225      20 -91.1866
      21 -91.3163      22 -91.2906      23 -91.2187      24 -91.2602      25 -91.2635
      26 -91.2495      27 -92.0152      28 -91.5597      29 -89.9783      30 -91.3936
      31 -91.2901      32 -91.2633      33 -91.2424      34 -91.2191      35 -91.2678
      36 -91.2583      37 -91.6849      38 -90.5991      39 -90.6849      40 -91.7634
      41 -90.6378      42 -89.8906      43 -90.9939      44 -90.7630      45 -91.3193
      46 -91.2973      47 -91.2437      48 -91.2168      49 -91.2624      50 -91.2585
      51 -91.4088      52 -91.5244      53 -89.5777      54 -91.6793      55 -91.2907
      56 -91.2612      57 -91.2487      58 -91.2831      59 -91.2641      60 -91.2406
      61 -95.0834      62 -94.0033      63 -94.7141      64 -94.7551      65 -95.1957
      66 -95.1573      67 -93.9866      68 -94.7069      69 -94.7722      70 -94.1787
      71 -95.0912      72 -48.1356      73 -48.1589      74 -48.1493      75 -48.1624
      76 -48.1365      77 -48.1856      78 -48.1492      79 -48.1669      80 -48.1529
      81 -48.1702      82 -48.1360      83 -48.1789
```

The point-charge model gives +0.100 eV for the images. Beyond 5.45 Å the 57 far atoms' potentials differ from the model's by +0.193 V, with a scatter of 0.107 V. So E_corr = 0.100 − (−1)(0.193) = +0.293 eV.

E_defect − E_perfect = −1377.3985 − (−1409.9047) = 32.506 eV.

With the second sampling of k the same atoms gave this.

```
   1 F= -.13773874E+04 E0= -.13773874E+04  d E =-.392906E-26  mag=     2.0000
```

There the difference is −1377.3874 − (−1409.8923) = 32.505 eV. The error bar is √(0.001² + 0.107² + 0.006²), which is rounded to 0.11 eV.

Against the pure elements, with E_F = 0, E_f = 32.506 + (0.293) + (−25.543) + (−1)(3.355) = 3.90 ± 0.11 eV. It becomes 3.90 + (−0.71) = 3.19 eV when fixed by the rival phases. The first start shown for this charge has a formation energy lower by 0.823 eV, and that one counts.

##### Charge −2, from the atoms of charge −3

VASP printed this energy after each step of the relaxation, in eV, and then these last iterations.

```
   1 F= -.13730153E+04 E0= -.13730153E+04  d E =-.107146E-04  mag=     1.0000
   1 F= -.13732357E+04 E0= -.13732357E+04  d E =-.137324E+04  mag=     1.0000
   2 F= -.13732693E+04 E0= -.13732693E+04  d E =-.137327E+04  mag=     1.0000
   3 F= -.13733221E+04 E0= -.13733221E+04  d E =-.137332E+04  mag=     1.0000
   4 F= -.13733448E+04 E0= -.13733448E+04  d E =-.137334E+04  mag=     1.0000
   5 F= -.13733639E+04 E0= -.13733639E+04  d E =-.137336E+04  mag=     1.0000
   6 F= -.13733730E+04 E0= -.13733730E+04  d E =-.137337E+04  mag=     1.0000
   7 F= -.13733656E+04 E0= -.13733656E+04  d E =-.137337E+04  mag=     1.0000
   8 F= -.13733846E+04 E0= -.13733846E+04  d E =-.137338E+04  mag=     1.0000
   9 F= -.13733892E+04 E0= -.13733892E+04  d E =-.137339E+04  mag=     1.0000
  10 F= -.13733938E+04 E0= -.13733938E+04  d E =-.137339E+04  mag=     1.0000
  11 F= -.13733945E+04 E0= -.13733945E+04  d E =-.137339E+04  mag=     1.0000
  12 F= -.13733971E+04 E0= -.13733971E+04  d E =-.137340E+04  mag=     1.0000
  13 F= -.13733602E+04 E0= -.13733602E+04  d E =-.137336E+04  mag=     1.0000
  14 F= -.13733978E+04 E0= -.13733978E+04  d E =-.137340E+04  mag=     1.0000
  15 F= -.13733969E+04 E0= -.13733969E+04  d E =-.137340E+04  mag=     1.0000
  16 F= -.13732819E+04 E0= -.13732819E+04  d E =-.137328E+04  mag=     1.0000
  17 F= -.13733927E+04 E0= -.13733927E+04  d E =-.137339E+04  mag=     1.0000
   1 F= -.13733934E+04 E0= -.13733934E+04  d E =-.797655E-11  mag=     1.0000

       N       E                     dE             d eps       ncg     rms          rms(c)
DAV:   1    -0.137339338734E+04   -0.13734E+04   -0.57783E-05   576   0.140E-02    0.820E-03
DAV:   2    -0.137339338716E+04    0.18684E-06   -0.20438E-05   576   0.767E-03    0.783E-03
DAV:   3    -0.137339338842E+04   -0.12604E-05   -0.76086E-06   576   0.433E-03
   1 F= -.13733934E+04 E0= -.13733934E+04  d E =-.797655E-11  mag=     1.0000

  free  energy   TOTEN  =     -1373.39338842 eV
  energy  without entropy=    -1373.39338842  energy(sigma->0) =    -1373.39338842
```

It has 1 hole more than the nominal charges would give. It started from an earlier relaxed structure of charge −3, whose atoms had ended in other places. In 19 steps F fell by 0.38 eV, E0 ended at −1373.3934 eV, and the largest force ended at 0.101 eV/Å. The cell's moment is 1.00 μB. The relaxation and the second sampling of k took 60 min of wall time on 16 CPU cores.

Its atoms are F 1 to 12, S 13 to 60, Sb 61 to 71 and W 72 to 83. These are the relaxed atoms nearest to the defect, and any others that moved far or hold much spin, with the moments that VASP found in their spheres.

| Atom | From the defect (Å) | Offset x, y, z (Å) | Moved (Å) | Moment (μB) |
|---|---|---|---|---|
| S53 | 2.47 | −0.10 −2.00 1.44 | 0.67 | 0.39 |
| S18 | 2.75 | 2.72 0.34 0.20 | 0.74 | 0.00 |
| S42 | 2.96 | −2.93 0.28 0.35 | 0.74 | 0.00 |
| Sb67 | 3.50 | −2.48 −1.62 1.85 | 0.45 | −0.01 |
| S44 | 3.60 | −0.14 2.99 2.00 | 1.11 | 0.00 |
| S34 | 3.60 | 1.39 0.46 −3.29 | 0.08 | 0.00 |
| Sb62 | 3.62 | 2.78 −1.56 1.71 | 0.47 | 0.02 |
| S27 | 3.70 | −0.47 3.67 0.08 | 0.31 | 0.00 |
| F5 | 3.72 | 1.71 0.59 3.25 | 0.90 | 0.00 |
| S48 | 3.73 | −1.36 −1.12 −3.29 | 0.08 | 0.00 |
| F11 | 3.91 | −1.88 0.59 3.38 | 1.09 | 0.00 |
| S39 | 4.01 | −2.63 −3.01 −0.31 | 0.47 | 0.10 |
| S60 | 4.10 | −1.36 2.03 −3.29 | 0.07 | 0.00 |
| S15 | 4.37 | 3.20 −2.95 −0.36 | 0.51 | 0.02 |
| Sb65 | 4.44 | 2.59 2.27 2.80 | 0.32 | 0.00 |
| Sb71 | 4.49 | −2.75 2.25 2.75 | 0.39 | 0.00 |
| S54 | 5.05 | −2.37 4.45 −0.08 | 0.49 | 0.00 |
| S30 | 5.35 | 2.98 4.45 −0.03 | 0.54 | 0.03 |
| Sb70 | 5.42 | 5.41 0.30 0.01 | 0.36 | 0.00 |
| S51 | 5.53 | −0.49 −5.50 −0.29 | 0.55 | 0.03 |
| F4 | 5.58 | 1.70 2.97 4.41 | 0.65 | 0.00 |
| F8 | 5.58 | −0.13 −3.08 4.66 | 0.41 | 0.00 |
| F12 | 5.71 | −2.00 3.00 4.43 | 0.69 | 0.00 |
| S29 | 5.78 | 5.32 −1.04 2.02 | 0.49 | 0.03 |

VASP's levels round the last filled one were these, in eV.

```
 spin component 1
 k-point     1 :       0.1880    0.1870   -0.4580
  band No.  band energies     occupation
    246       3.1986      1.00000
    247       3.2504      1.00000
    248       3.3643      1.00000
    249       3.4414      1.00000
    250       3.5228      1.00000
    251       3.7116      1.00000
    252       5.2012      0.00000
    253       5.2179      0.00000
    254       5.2314      0.00000
    255       5.2362      0.00000
    256       5.2464      0.00000
    257       5.2584      0.00000
 spin component 2
 k-point     1 :       0.1880    0.1870   -0.4580
  band No.  band energies     occupation
    245       3.2002      1.00000
    246       3.2354      1.00000
    247       3.2873      1.00000
    248       3.4291      1.00000
    249       3.5009      1.00000
    250       3.6928      1.00000
    251       4.4020      0.00000
    252       5.2021      0.00000
    253       5.2196      0.00000
    254       5.2324      0.00000
    255       5.2381      0.00000
    256       5.2473      0.00000
```

The mean potential at the atoms differs from the perfect cell's so that +0.217 eV is added to each, and the perfect cell's highest filled level, 3.543 eV, is taken away. The shares are from VASP's projections on the atoms.

| Spin | Band | Level (eV) | Filling | Atoms spanned | Largest shares |
|---|---|---|---|---|---|
| up | 249 | 0.12 | 1.00 | 14.9 | S42 13%, S53 10%, S44 10% |
| up | 250 | 0.20 | 1.00 | 17.1 | S27 14%, S44 11%, S53 7% |
| up | 251 | 0.39 | 1.00 | 13.9 | S51 14%, S30 11%, S20 10% |
| up | 252 | 1.88 | 0.00 | 21.1 | W82 9%, W74 7%, W77 7% |
| up | 253 | 1.89 | 0.00 | 21.1 | W80 9%, W78 9%, W77 8% |
| up | 254 | 1.91 | 0.00 | 14.4 | W72 13%, W74 12%, W75 8% |
| up | 255 | 1.91 | 0.00 | 23.6 | W74 8%, W73 7%, W77 6% |
| up | 256 | 1.92 | 0.00 | 13.5 | W76 12%, W83 11%, W77 11% |
| up | 257 | 1.93 | 0.00 | 13.8 | W79 12%, W73 11%, W80 9% |
| down | 248 | 0.10 | 1.00 | 10.2 | S53 21%, S42 15%, S18 13% |
| down | 249 | 0.18 | 1.00 | 13 | S44 17%, S27 13%, S42 12% |
| down | 250 | 0.37 | 1.00 | 16.1 | S18 12%, S51 10%, S42 9% |
| down | 251 | 1.08 | 0.00 | 3.3 | S53 53%, S39 14%, S30 6% |
| down | 252 | 1.88 | 0.00 | 21.1 | W82 8%, W74 7%, W80 7% |
| down | 253 | 1.89 | 0.00 | 21.4 | W80 9%, W78 9%, W77 8% |
| down | 254 | 1.91 | 0.00 | 14.4 | W72 14%, W74 12%, W80 8% |
| down | 255 | 1.91 | 0.00 | 23.6 | W74 8%, W79 7%, W77 6% |
| down | 256 | 1.92 | 0.00 | 13.1 | W76 12%, W83 12%, W77 11% |

VASP's potentials at the atoms were these, in eV.

```
       1 -79.7858       2 -79.7822       3 -80.4002       4 -80.0063       5 -80.0045
       6 -79.9602       7 -80.3855       8 -80.2659       9 -79.9337      10 -79.6542
      11 -80.1994      12 -79.8302      13 -91.5434      14 -90.5238      15 -90.5309
      16 -91.6264      17 -90.4496      18 -89.4419      19 -90.7438      20 -90.9029
      21 -91.5668      22 -91.5298      23 -91.4724      24 -91.5040      25 -91.5150
      26 -91.5020      27 -91.2803      28 -91.2801      29 -89.8920      30 -91.4623
      31 -91.5401      32 -91.5044      33 -91.5185      34 -91.4623      35 -91.5058
      36 -91.5187      37 -91.5984      38 -90.5537      39 -90.8688      40 -91.6885
      41 -90.5970      42 -89.4623      43 -91.0103      44 -90.4371      45 -91.5567
      46 -91.5399      47 -91.5075      48 -91.4741      49 -91.5082      50 -91.5076
      51 -91.4639      52 -91.4158      53 -89.7056      54 -91.3624      55 -91.5372
      56 -91.5121      57 -91.4987      58 -91.5193      59 -91.5174      60 -91.4826
      61 -95.1599      62 -94.0131      63 -94.6327      64 -94.6763      65 -94.7279
      66 -94.5804      67 -93.9075      68 -94.6464      69 -94.6139      70 -93.9665
      71 -94.5902      72 -48.3977      73 -48.4092      74 -48.3997      75 -48.4110
      76 -48.3880      77 -48.4331      78 -48.3938      79 -48.4115      80 -48.4103
      81 -48.4206      82 -48.3940      83 -48.4269
```

The point-charge model gives +0.400 eV for the images. Beyond 5.45 Å the 59 far atoms' potentials differ from the model's by +0.098 V, with a scatter of 0.362 V. So E_corr = 0.400 − (−2)(0.098) = +0.595 eV.

E_defect − E_perfect = −1373.3934 − (−1409.9047) = 36.511 eV.

With the second sampling of k the same atoms gave this.

```
   1 F= -.13733922E+04 E0= -.13733922E+04  d E =-.168038E-25  mag=     1.0000
```

There the difference is −1373.3922 − (−1409.8923) = 36.500 eV. The error bar is √(0.011² + 0.723² + 0.010²), which is rounded to 0.73 eV.

Against the pure elements, with E_F = 0, E_f = 36.511 + (0.595) + (−25.543) + (−2)(3.355) = 4.85 ± 0.73 eV. It becomes 4.85 + (−0.71) = 4.14 eV when fixed by the rival phases.

##### Charge −2, another start

VASP printed this energy after each step of the relaxation, in eV, and then these last iterations.

```
   1 F= -.13720085E+04 E0= -.13720085E+04  d E =-.455915E-13  mag=     1.0000
   1 F= -.13728250E+04 E0= -.13728250E+04  d E =-.137282E+04  mag=     1.0000
   2 F= -.13730354E+04 E0= -.13730354E+04  d E =-.137304E+04  mag=     1.0000
   3 F= -.13731386E+04 E0= -.13731386E+04  d E =-.137314E+04  mag=     1.0000
   4 F= -.13731728E+04 E0= -.13731728E+04  d E =-.137317E+04  mag=     1.0000
   5 F= -.13732021E+04 E0= -.13732021E+04  d E =-.137320E+04  mag=     1.0000
   6 F= -.13732207E+04 E0= -.13732207E+04  d E =-.137322E+04  mag=     1.0000
   7 F= -.13732077E+04 E0= -.13732077E+04  d E =-.137321E+04  mag=     1.0000
   8 F= -.13732120E+04 E0= -.13732120E+04  d E =-.137321E+04  mag=     1.0000
   9 F= -.13732243E+04 E0= -.13732243E+04  d E =-.137322E+04  mag=     1.0000
  10 F= -.13732433E+04 E0= -.13732433E+04  d E =-.137324E+04  mag=     1.0000
  11 F= -.13732422E+04 E0= -.13732422E+04  d E =-.137324E+04  mag=     1.0000
  12 F= -.13732503E+04 E0= -.13732503E+04  d E =-.137325E+04  mag=     1.0000
  13 F= -.13732493E+04 E0= -.13732493E+04  d E =-.137325E+04  mag=     1.0000
  14 F= -.13732537E+04 E0= -.13732537E+04  d E =-.137325E+04  mag=     1.0000
  15 F= -.13732554E+04 E0= -.13732554E+04  d E =-.137326E+04  mag=     1.0000
  16 F= -.13732576E+04 E0= -.13732576E+04  d E =-.137326E+04  mag=     1.0000
  17 F= -.13728621E+04 E0= -.13728621E+04  d E =-.137286E+04  mag=     1.0000
  18 F= -.13732584E+04 E0= -.13732584E+04  d E =-.137326E+04  mag=     1.0000
  19 F= -.13730943E+04 E0= -.13730943E+04  d E =-.137309E+04  mag=     1.0000
  20 F= -.13732560E+04 E0= -.13732560E+04  d E =-.137326E+04  mag=     1.0000
  21 F= -.13732613E+04 E0= -.13732613E+04  d E =-.137326E+04  mag=     1.0000
  22 F= -.13732650E+04 E0= -.13732650E+04  d E =-.137326E+04  mag=     1.0000
   1 F= -.13732661E+04 E0= -.13732661E+04  d E =-.229112E-20  mag=     1.0000

       N       E                     dE             d eps       ncg     rms          rms(c)
DAV:   1    -0.137326612056E+04   -0.13733E+04   -0.35571E-04   624   0.310E-02    0.258E-02
DAV:   2    -0.137326612758E+04   -0.70155E-05   -0.10042E-04   576   0.187E-02    0.143E-02
DAV:   3    -0.137326613046E+04   -0.28846E-05   -0.39188E-05   576   0.960E-03
   1 F= -.13732661E+04 E0= -.13732661E+04  d E =-.229112E-20  mag=     1.0000

  free  energy   TOTEN  =     -1373.26613046 eV
  energy  without entropy=    -1373.26613046  energy(sigma->0) =    -1373.26613046
```

It has 1 hole more than the nominal charges would give. It started from the perfect crystal's positions, with the bonds round one or two ions bent to hold the extra charge, slightly shaken. In 24 steps F fell by 1.26 eV, E0 ended at −1373.2661 eV, and the largest force ended at 0.041 eV/Å. The cell's moment is 1.00 μB. The relaxation and the second sampling of k took 100 min of wall time on 16 CPU cores.

Its atoms are F 1 to 12, S 13 to 60, Sb 61 to 71 and W 72 to 83. These are the relaxed atoms nearest to the defect, and any others that moved far or hold much spin, with the moments that VASP found in their spheres.

| Atom | From the defect (Å) | Offset x, y, z (Å) | Moved (Å) | Moment (μB) |
|---|---|---|---|---|
| S53 | 2.30 | −0.20 −0.73 2.18 | 0.79 | 0.25 |
| S44 | 2.56 | −0.28 1.92 1.67 | 0.36 | 0.23 |
| S18 | 2.66 | 2.65 −0.22 −0.11 | 0.16 | 0.01 |
| S42 | 2.99 | −2.99 0.04 0.05 | 0.35 | 0.02 |
| S27 | 3.35 | −0.27 3.33 0.17 | 0.30 | 0.11 |
| Sb67 | 3.41 | −2.43 −1.60 1.77 | 0.46 | 0.00 |
| S34 | 3.65 | 1.43 0.49 −3.32 | 0.03 | 0.00 |
| S39 | 3.70 | −2.04 −3.06 −0.34 | 0.55 | 0.00 |
| S48 | 3.73 | −1.32 −1.09 −3.32 | 0.04 | 0.00 |
| Sb62 | 3.74 | 2.82 −1.83 1.64 | 0.22 | 0.00 |
| F5 | 4.11 | 2.63 0.56 3.10 | 0.09 | 0.00 |
| S60 | 4.12 | −1.31 2.06 −3.32 | 0.03 | 0.00 |
| S23 | 4.48 | 1.42 −2.65 −3.32 | 0.04 | 0.00 |
| F11 | 4.52 | −3.13 0.60 3.20 | 0.26 | 0.00 |
| S30 | 5.51 | 3.35 4.37 −0.13 | 0.38 | 0.00 |

VASP's levels round the last filled one were these, in eV.

```
 spin component 1
 k-point     1 :       0.1880    0.1870   -0.4580
  band No.  band energies     occupation
    246       3.1997      1.00000
    247       3.2822      1.00000
    248       3.6033      1.00000
    249       3.7181      1.00000
    250       3.9783      1.00000
    251       4.1021      1.00000
    252       5.2728      0.00000
    253       5.2748      0.00000
    254       5.2959      0.00000
    255       5.3212      0.00000
    256       5.3501      0.00000
    257       5.3579      0.00000
 spin component 2
 k-point     1 :       0.1880    0.1870   -0.4580
  band No.  band energies     occupation
    245       3.1929      1.00000
    246       3.3229      1.00000
    247       3.3379      1.00000
    248       3.7338      1.00000
    249       3.8094      1.00000
    250       4.0437      1.00000
    251       4.9446      0.00000
    252       5.2737      0.00000
    253       5.2753      0.00000
    254       5.2982      0.00000
    255       5.3220      0.00000
    256       5.3505      0.00000
```

The mean potential at the atoms differs from the perfect cell's so that +0.222 eV is added to each, and the perfect cell's highest filled level, 3.543 eV, is taken away. The shares are from VASP's projections on the atoms.

| Spin | Band | Level (eV) | Filling | Atoms spanned | Largest shares |
|---|---|---|---|---|---|
| up | 248 | 0.28 | 1.00 | 8.8 | S54 20%, S53 19%, S15 13% |
| up | 249 | 0.40 | 1.00 | 9.3 | S42 18%, S18 16%, S30 13% |
| up | 250 | 0.66 | 1.00 | 12.1 | S18 15%, S53 13%, S30 10% |
| up | 251 | 0.78 | 1.00 | 7.2 | S44 22%, S53 22%, S27 17% |
| up | 252 | 1.95 | 0.00 | 25.2 | W78 8%, W77 7%, W75 7% |
| up | 253 | 1.95 | 0.00 | 24 | W78 8%, W80 6%, W83 6% |
| up | 254 | 1.98 | 0.00 | 29.1 | W74 7%, W80 7%, W77 6% |
| up | 255 | 2.00 | 0.00 | 15.8 | W74 13%, W72 10%, W80 10% |
| up | 256 | 2.03 | 0.00 | 12.5 | W77 12%, W83 12%, W82 12% |
| up | 257 | 2.04 | 0.00 | 15 | W81 13%, W79 12%, W73 9% |
| down | 248 | 0.41 | 1.00 | 12.3 | S18 15%, S30 13%, S42 11% |
| down | 249 | 0.49 | 1.00 | 10.7 | S54 18%, S53 14%, S27 13% |
| down | 250 | 0.72 | 1.00 | 9.8 | S18 17%, S53 17%, S42 10% |
| down | 251 | 1.62 | 0.00 | 4.7 | S44 30%, S53 30%, S27 16% |
| down | 252 | 1.95 | 0.00 | 24.1 | W77 8%, W78 8%, W75 8% |
| down | 253 | 1.95 | 0.00 | 23.9 | W83 7%, W78 7%, W73 6% |
| down | 254 | 1.98 | 0.00 | 29.3 | W74 7%, W80 7%, W77 6% |
| down | 255 | 2.00 | 0.00 | 15.7 | W74 12%, W72 10%, W80 10% |
| down | 256 | 2.03 | 0.00 | 12.4 | W77 12%, W82 12%, W83 12% |

VASP's potentials at the atoms were these, in eV.

```
       1 -80.4436       2 -80.3472       3 -80.2339       4 -80.3347       5 -80.2528
       6 -80.1782       7 -80.2457       8 -80.1480       9 -80.4803      10 -80.1278
      11 -80.2867      12 -80.2900      13 -91.7948      14 -90.7103      15 -90.3380
      16 -91.8898      17 -90.7591      18 -89.0774      19 -91.1244      20 -90.9647
      21 -91.4775      22 -91.4453      23 -91.3572      24 -91.3975      25 -91.4261
      26 -91.3901      27 -91.1260      28 -91.6193      29 -89.7399      30 -91.1024
      31 -91.4499      32 -91.4235      33 -91.3769      34 -91.3553      35 -91.4246
      36 -91.4075      37 -91.7363      38 -90.7049      39 -90.3093      40 -91.8443
      41 -90.7007      42 -89.2962      43 -90.9614      44 -90.5945      45 -91.4797
      46 -91.4517      47 -91.3825      48 -91.3547      49 -91.4213      50 -91.3900
      51 -91.1876      52 -91.5773      53 -89.3418      54 -91.1607      55 -91.4451
      56 -91.4186      57 -91.3834      58 -91.4059      59 -91.4178      60 -91.3690
      61 -95.0001      62 -93.6997      63 -94.8499      64 -94.8434      65 -95.0227
      66 -95.1933      67 -93.5660      68 -94.8148      69 -94.8580      70 -93.8582
      71 -94.9621      72 -48.2809      73 -48.3089      74 -48.2933      75 -48.3095
      76 -48.2770      77 -48.3273      78 -48.2978      79 -48.3061      80 -48.3005
      81 -48.3171      82 -48.2912      83 -48.3209
```

The point-charge model gives +0.400 eV for the images. Beyond 5.45 Å the 57 far atoms' potentials differ from the model's by +0.164 V, with a scatter of 0.199 V. So E_corr = 0.400 − (−2)(0.164) = +0.728 eV.

E_defect − E_perfect = −1373.2661 − (−1409.9047) = 36.639 eV.

With the second sampling of k the same atoms gave this.

```
   1 F= -.13732579E+04 E0= -.13732579E+04  d E =-.150625E-11  mag=     1.0000
```

There the difference is −1373.2579 − (−1409.8923) = 36.634 eV. The error bar is √(0.004² + 0.397² + 0.002²), which is rounded to 0.40 eV.

Against the pure elements, with E_F = 0, E_f = 36.639 + (0.728) + (−25.543) + (−2)(3.355) = 5.11 ± 0.40 eV. It becomes 5.11 + (−0.71) = 4.40 eV when fixed by the rival phases. The first start shown for this charge has a formation energy lower by 0.260 eV, and that one counts.

##### Charge −3

VASP printed this energy after each step of the relaxation, in eV, and then these last iterations.

```
   1 F= -.13672871E+04 E0= -.13672871E+04  d E =-.263549E-04
   1 F= -.13682073E+04 E0= -.13682073E+04  d E =-.136821E+04
   2 F= -.13685060E+04 E0= -.13685060E+04  d E =-.136851E+04
   3 F= -.13686157E+04 E0= -.13686157E+04  d E =-.136862E+04
   4 F= -.13686836E+04 E0= -.13686836E+04  d E =-.136868E+04
   5 F= -.13687088E+04 E0= -.13687088E+04  d E =-.136871E+04
   6 F= -.13687242E+04 E0= -.13687242E+04  d E =-.136872E+04
   7 F= -.13687360E+04 E0= -.13687360E+04  d E =-.136874E+04
   8 F= -.13687433E+04 E0= -.13687433E+04  d E =-.136874E+04
   9 F= -.13687519E+04 E0= -.13687519E+04  d E =-.136875E+04
  10 F= -.13687619E+04 E0= -.13687619E+04  d E =-.136876E+04
  11 F= -.13687725E+04 E0= -.13687725E+04  d E =-.136877E+04
  12 F= -.13687559E+04 E0= -.13687559E+04  d E =-.136876E+04
  13 F= -.13687867E+04 E0= -.13687867E+04  d E =-.136879E+04
  14 F= -.13687911E+04 E0= -.13687911E+04  d E =-.136879E+04
  15 F= -.13687965E+04 E0= -.13687965E+04  d E =-.136880E+04
  16 F= -.13688035E+04 E0= -.13688035E+04  d E =-.136880E+04
  17 F= -.13688094E+04 E0= -.13688094E+04  d E =-.136881E+04
  18 F= -.13688173E+04 E0= -.13688173E+04  d E =-.136882E+04
  19 F= -.13688295E+04 E0= -.13688295E+04  d E =-.136883E+04
  20 F= -.13688434E+04 E0= -.13688434E+04  d E =-.136884E+04
  21 F= -.13687954E+04 E0= -.13687954E+04  d E =-.136880E+04
  22 F= -.13688627E+04 E0= -.13688627E+04  d E =-.136886E+04
  23 F= -.13688917E+04 E0= -.13688917E+04  d E =-.136889E+04
  24 F= -.13689468E+04 E0= -.13689468E+04  d E =-.136895E+04
  25 F= -.13690235E+04 E0= -.13690235E+04  d E =-.136902E+04
  26 F= -.13690400E+04 E0= -.13690400E+04  d E =-.136904E+04
  27 F= -.13690498E+04 E0= -.13690498E+04  d E =-.136905E+04
  28 F= -.13691179E+04 E0= -.13691179E+04  d E =-.136912E+04
  29 F= -.13691558E+04 E0= -.13691558E+04  d E =-.136916E+04
  30 F= -.13691641E+04 E0= -.13691641E+04  d E =-.136916E+04
  31 F= -.13691759E+04 E0= -.13691759E+04  d E =-.136918E+04
  32 F= -.13691799E+04 E0= -.13691799E+04  d E =-.136918E+04
  33 F= -.13691836E+04 E0= -.13691836E+04  d E =-.136918E+04
  34 F= -.13691850E+04 E0= -.13691850E+04  d E =-.136919E+04
   1 F= -.13691869E+04 E0= -.13691869E+04  d E =-.457471E-26
   1 F= -.13691052E+04 E0= -.13691052E+04  d E =-.191694E-24
   1 F= -.13691884E+04 E0= -.13691884E+04  d E =-.105282E-34

       N       E                     dE             d eps       ncg     rms          rms(c)
...
DAV:   7    -0.136920066460E+04    0.74397E-01   -0.37236E-01   584   0.137E+00    0.215E+00
DAV:   8    -0.136919172746E+04    0.89371E-02   -0.15085E-01   608   0.739E-01    0.115E+00
DAV:   9    -0.136918892421E+04    0.28033E-02   -0.34007E-02   608   0.462E-01    0.858E-01
DAV:  10    -0.136918845034E+04    0.47388E-03   -0.11239E-02   656   0.243E-01    0.572E-01
DAV:  11    -0.136918824087E+04    0.20946E-03   -0.76444E-03   696   0.239E-01    0.286E-01
DAV:  12    -0.136918835042E+04   -0.10954E-03   -0.15507E-03   600   0.112E-01
   1 F= -.13691884E+04 E0= -.13691884E+04  d E =-.105282E-34

  free  energy   TOTEN  =     -1369.18835042 eV
  energy  without entropy=    -1369.18835042  energy(sigma->0) =    -1369.18835042
```

At this charge every ion could keep its nominal one. It started from the perfect crystal's positions, slightly shaken. In 38 steps F fell by 1.90 eV, E0 ended at −1369.1883 eV, and the largest force ended at 0.047 eV/Å. Its electrons are even in number, and this run had no unpaired spins. The relaxation and the second sampling of k took 45 min of wall time on 16 CPU cores.

Its atoms are F 1 to 12, S 13 to 60, Sb 61 to 71 and W 72 to 83. These are the relaxed atoms nearest to the defect, and any others that moved far.

| Atom | From the defect (Å) | Offset x, y, z (Å) | Moved (Å) |
|---|---|---|---|
| S53 | 2.69 | 0.02 −1.79 2.01 | 0.34 |
| S18 | 2.79 | 2.75 0.40 0.25 | 0.83 |
| S42 | 2.83 | −2.79 0.36 0.29 | 0.81 |
| Sb67 | 3.39 | −2.43 −1.57 1.76 | 0.52 |
| Sb62 | 3.48 | 2.58 −1.51 1.77 | 0.57 |
| S34 | 3.61 | 1.36 0.47 −3.31 | 0.08 |
| S44 | 3.63 | −0.12 3.04 1.98 | 1.15 |
| S48 | 3.76 | −1.39 −1.11 −3.32 | 0.08 |
| F5 | 3.78 | 1.74 0.67 3.29 | 0.89 |
| S27 | 3.85 | −0.44 3.82 0.09 | 0.40 |
| S39 | 3.97 | −2.61 −2.96 −0.39 | 0.52 |
| F11 | 3.98 | −1.90 0.65 3.44 | 1.10 |
| S60 | 4.14 | −1.38 2.04 −3.32 | 0.08 |
| S15 | 4.25 | 3.10 −2.90 −0.33 | 0.55 |
| Sb65 | 4.47 | 2.64 2.32 2.77 | 0.30 |
| Sb71 | 4.50 | −2.74 2.29 2.74 | 0.37 |
| S54 | 5.10 | −2.39 4.51 −0.08 | 0.56 |
| S30 | 5.36 | 2.97 4.47 −0.15 | 0.56 |
| Sb70 | 5.45 | 5.45 0.30 0.08 | 0.39 |
| S51 | 5.57 | −0.52 −5.53 −0.34 | 0.57 |
| F4 | 5.61 | 1.75 3.03 4.39 | 0.75 |
| F12 | 5.71 | −1.96 3.06 4.41 | 0.73 |
| Sb68 | 5.72 | −0.37 −0.43 5.69 | 0.36 |
| F8 | 5.89 | −0.14 −3.24 4.92 | 0.65 |

VASP's levels round the last filled one were these, in eV.

```
 k-point     1 :       0.1880    0.1870   -0.4580
  band No.  band energies     occupation
    246       3.3823      2.00000
    247       3.4851      2.00000
    248       3.5737      2.00000
    249       3.7708      2.00000
    250       3.8663      2.00000
    251       3.9885      2.00000
    252       5.0381      0.00000
    253       5.0596      0.00000
    254       5.0648      0.00000
    255       5.0784      0.00000
    256       5.0823      0.00000
    257       5.0915      0.00000
```

The mean potential at the atoms differs from the perfect cell's so that +0.226 eV is added to each, and the perfect cell's highest filled level, 3.543 eV, is taken away. The shares are from VASP's projections on the atoms.

| Band | Level (eV) | Filling | Atoms spanned | Largest shares |
|---|---|---|---|---|
| 247 | 0.17 | 1.00 | 13.3 | S44 16%, S27 16%, S53 7% |
| 248 | 0.26 | 1.00 | 4.5 | S53 45%, S42 6%, S18 6% |
| 249 | 0.45 | 1.00 | 11.7 | S53 22%, S42 9%, S18 9% |
| 250 | 0.55 | 1.00 | 8.2 | S53 20%, S42 20%, S29 12% |
| 251 | 0.67 | 1.00 | 7.4 | S53 30%, S30 12%, S39 11% |
| 252 | 1.72 | 0.00 | 20.5 | W82 8%, W74 8%, W80 7% |
| 253 | 1.74 | 0.00 | 18.4 | W78 9%, W80 9%, W77 9% |
| 254 | 1.75 | 0.00 | 14.9 | W74 11%, W72 9%, W83 9% |
| 255 | 1.76 | 0.00 | 13.3 | W76 12%, W77 12%, W72 11% |
| 256 | 1.77 | 0.00 | 21.7 | W83 9%, W82 9%, W73 8% |
| 257 | 1.78 | 0.00 | 15.9 | W73 11%, W79 11%, W80 8% |

VASP's potentials at the atoms were these, in eV.

```
       1 -79.6639       2 -79.8528       3 -80.3527       4 -79.8912       5 -79.9093
       6 -79.9304       7 -80.3167       8 -80.1471       9 -79.7569      10 -79.6663
      11 -80.0936      12 -79.8216      13 -91.5462      14 -90.5869      15 -90.3069
      16 -91.6740      17 -90.4961      18 -89.3130      19 -90.6204      20 -90.6875
      21 -91.7508      22 -91.7141      23 -91.6426      24 -91.6610      25 -91.6968
      26 -91.6673      27 -91.2173      28 -91.2778      29 -89.2675      30 -91.1795
      31 -91.7273      32 -91.6819      33 -91.6730      34 -91.6374      35 -91.6858
      36 -91.6702      37 -91.6042      38 -90.6090      39 -90.3643      40 -91.7408
      41 -90.6196      42 -89.1899      43 -90.9290      44 -90.4867      45 -91.7414
      46 -91.7189      47 -91.6565      48 -91.6392      49 -91.6942      50 -91.6775
      51 -91.2120      52 -91.4175      53 -88.5928      54 -91.2682      55 -91.7261
      56 -91.6933      57 -91.6637      58 -91.6742      59 -91.7007      60 -91.6544
      61 -95.0897      62 -93.6550      63 -94.7475      64 -94.7282      65 -94.6635
      66 -94.5165      67 -93.4941      68 -94.7269      69 -94.6637      70 -93.7081
      71 -94.5744      72 -48.5623      73 -48.5788      74 -48.5683      75 -48.5798
      76 -48.5539      77 -48.6035      78 -48.5547      79 -48.5846      80 -48.5742
      81 -48.5878      82 -48.5594      83 -48.5979
```

The point-charge model gives +0.900 eV for the images. Beyond 5.45 Å the 60 far atoms' potentials differ from the model's by +0.046 V, with a scatter of 0.465 V. So E_corr = 0.900 − (−3)(0.046) = +1.038 eV.

E_defect − E_perfect = −1369.1883 − (−1409.9047) = 40.716 eV.

With the second sampling of k the same atoms gave this.

```
   1 F= -.13691836E+04 E0= -.13691836E+04  d E =-.238777E-14
```

There the difference is −1369.1835 − (−1409.8923) = 40.709 eV. The error bar is √(0.008² + 1.394² + 0.001²), which is rounded to 1.40 eV.

Against the pure elements, with E_F = 0, E_f = 40.716 + (1.038) + (−25.543) + (−3)(3.355) = 6.15 ± 1.40 eV. It becomes 6.15 + (−0.71) = 5.44 eV when fixed by the rival phases.

##### Charge −3, another start, from the atoms of charge −2

VASP printed this energy after each step of the relaxation, in eV, and then these last iterations.

```
   1 F= -.13682002E+04 E0= -.13682001E+04  d E =-.229842E-03
   1 F= -.13685510E+04 E0= -.13685510E+04  d E =-.136855E+04
   2 F= -.13686361E+04 E0= -.13686361E+04  d E =-.136864E+04
   3 F= -.13686911E+04 E0= -.13686911E+04  d E =-.136869E+04
   4 F= -.13687193E+04 E0= -.13687193E+04  d E =-.136872E+04
   5 F= -.13687403E+04 E0= -.13687403E+04  d E =-.136874E+04
   6 F= -.13687555E+04 E0= -.13687555E+04  d E =-.136876E+04
   7 F= -.13687723E+04 E0= -.13687723E+04  d E =-.136877E+04
   8 F= -.13687874E+04 E0= -.13687874E+04  d E =-.136879E+04
   9 F= -.13687980E+04 E0= -.13687980E+04  d E =-.136880E+04
  10 F= -.13688055E+04 E0= -.13688055E+04  d E =-.136881E+04
  11 F= -.13688116E+04 E0= -.13688116E+04  d E =-.136881E+04
  12 F= -.13688182E+04 E0= -.13688182E+04  d E =-.136882E+04
  13 F= -.13688230E+04 E0= -.13688230E+04  d E =-.136882E+04
  14 F= -.13688273E+04 E0= -.13688273E+04  d E =-.136883E+04
  15 F= -.13688318E+04 E0= -.13688318E+04  d E =-.136883E+04
  16 F= -.13688346E+04 E0= -.13688346E+04  d E =-.136883E+04
  17 F= -.13688369E+04 E0= -.13688369E+04  d E =-.136884E+04
  18 F= -.13688389E+04 E0= -.13688389E+04  d E =-.136884E+04
   1 F= -.13688404E+04 E0= -.13688404E+04  d E =-.115074E-29
   1 F= -.13687088E+04 E0= -.13687088E+04  d E =-.114909E-22
   1 F= -.13688309E+04 E0= -.13688309E+04  d E =-.365013E-11
   1 F= -.13688399E+04 E0= -.13688399E+04  d E =-.701948E-11
   1 F= -.13688327E+04 E0= -.13688327E+04  d E =-.420995E-12

       N       E                     dE             d eps       ncg     rms          rms(c)
...
DAV:   5    -0.136885365305E+04   -0.51288E-02   -0.66576E-01   608   0.186E+00    0.229E+00
DAV:   6    -0.136884201395E+04    0.11639E-01   -0.20212E-01   632   0.113E+00    0.130E+00
DAV:   7    -0.136883642418E+04    0.55898E-02   -0.28057E-02   624   0.423E-01    0.726E-01
DAV:   8    -0.136883247145E+04    0.39527E-02   -0.19359E-02   632   0.328E-01    0.227E-01
DAV:   9    -0.136883267408E+04   -0.20263E-03   -0.62446E-03   592   0.185E-01    0.187E-01
DAV:  10    -0.136883273122E+04   -0.57144E-04   -0.89541E-04   464   0.646E-02
   1 F= -.13688327E+04 E0= -.13688327E+04  d E =-.420995E-12

  free  energy   TOTEN  =     -1368.83273122 eV
  energy  without entropy=    -1368.83273122  energy(sigma->0) =    -1368.83273122
```

At this charge every ion could keep its nominal one. It started from an earlier relaxed structure of charge −2, whose atoms had ended in other places. In 24 steps F fell by 0.63 eV, E0 ended at −1368.8327 eV, and the largest force ended at 0.261 eV/Å. Its electrons are even in number, and this run had no unpaired spins. The relaxation and the second sampling of k took 40 min of wall time on 16 CPU cores.

Its atoms are F 1 to 12, S 13 to 60, Sb 61 to 71 and W 72 to 83. These are the relaxed atoms nearest to the defect, and any others that moved far.

| Atom | From the defect (Å) | Offset x, y, z (Å) | Moved (Å) |
|---|---|---|---|
| S44 | 2.54 | −0.28 2.06 1.46 | 0.19 |
| S18 | 2.58 | 2.58 −0.07 −0.01 | 0.25 |
| S53 | 2.83 | −0.44 −0.76 2.70 | 1.11 |
| S42 | 3.04 | −3.03 −0.01 0.20 | 0.40 |
| S39 | 3.59 | −2.02 −2.96 −0.18 | 0.66 |
| Sb62 | 3.66 | 2.74 −1.73 1.70 | 0.31 |
| S27 | 3.66 | −0.20 3.65 0.11 | 0.17 |
| Sb67 | 3.68 | −2.64 −1.65 1.97 | 0.40 |
| S34 | 3.68 | 1.48 0.54 −3.33 | 0.09 |
| S48 | 3.71 | −1.27 −1.04 −3.33 | 0.10 |
| F5 | 3.98 | 2.41 0.65 3.11 | 0.21 |
| S60 | 4.14 | −1.27 2.11 −3.33 | 0.10 |
| Sb65 | 4.35 | 2.20 2.55 2.76 | 0.47 |
| S23 | 4.47 | 1.47 −2.60 −3.33 | 0.10 |
| F11 | 4.60 | −3.23 0.66 3.20 | 0.36 |
| Sb68 | 5.33 | −0.37 −0.71 5.27 | 0.85 |
| S30 | 5.43 | −2.16 −4.98 −0.15 | 0.49 |
| F8 | 5.64 | −0.18 −2.83 4.88 | 0.34 |
| F6 | 6.22 | 3.76 2.68 4.16 | 0.42 |
| S38 | 6.29 | −2.90 −0.95 5.50 | 0.41 |
| Sb61 | 6.62 | −0.33 −4.88 4.46 | 0.36 |
| S41 | 8.07 | −0.11 −2.03 7.81 | 0.30 |

VASP's levels round the last filled one were these, in eV.

```
 k-point     1 :       0.1880    0.1870   -0.4580
  band No.  band energies     occupation
    246       3.2449      2.00000
    247       3.3151      2.00000
    248       3.4808      2.00000
    249       3.7095      2.00000
    250       4.0391      2.00000
    251       4.1721      2.00000
    252       5.1615      0.00000
    253       5.1790      0.00000
    254       5.1905      0.00000
    255       5.2034      0.00000
    256       5.2121      0.00000
    257       5.2197      0.00000
```

The mean potential at the atoms differs from the perfect cell's so that +0.226 eV is added to each, and the perfect cell's highest filled level, 3.543 eV, is taken away. The shares are from VASP's projections on the atoms.

| Band | Level (eV) | Filling | Atoms spanned | Largest shares |
|---|---|---|---|---|
| 248 | 0.16 | 1.00 | 12.5 | S18 15%, S30 13%, S42 13% |
| 249 | 0.39 | 1.00 | 10.9 | S18 19%, S30 13%, S42 9% |
| 250 | 0.72 | 1.00 | 8.3 | S43 26%, S37 16%, S27 11% |
| 251 | 0.86 | 1.00 | 7.8 | S27 23%, S44 21%, S43 13% |
| 252 | 1.85 | 0.00 | 18.3 | W78 12%, W82 9%, W80 8% |
| 253 | 1.86 | 0.00 | 19 | W78 11%, W73 8%, W80 8% |
| 254 | 1.87 | 0.00 | 15.2 | W72 13%, W74 11%, W80 9% |
| 255 | 1.89 | 0.00 | 12.6 | W82 14%, W77 13%, W83 12% |
| 256 | 1.90 | 0.00 | 17.9 | W76 12%, W77 9%, W81 8% |
| 257 | 1.90 | 0.00 | 15.1 | W79 12%, W73 11%, W75 10% |

VASP's potentials at the atoms were these, in eV.

```
       1 -80.3522       2 -80.3541       3 -80.0372       4 -80.2928       5 -80.1604
       6 -80.0354       7 -80.0699       8 -80.7687       9 -80.4305      10 -80.1718
      11 -80.2211      12 -80.2263      13 -91.5930      14 -90.4352      15 -90.4267
      16 -91.6864      17 -90.4441      18 -89.2650      19 -90.8841      20 -91.0154
      21 -91.5865      22 -91.5775      23 -91.5287      24 -91.5639      25 -91.5664
      26 -91.5494      27 -90.8640      28 -91.4027      29 -89.9961      30 -91.2547
      31 -91.5916      32 -91.5611      33 -91.5449      34 -91.5257      35 -91.5701
      36 -91.5739      37 -91.1559      38 -90.5657      39 -90.4950      40 -91.3761
      41 -89.8973      42 -89.4825      43 -89.6636      44 -90.0300      45 -91.6175
      46 -91.5667      47 -91.5494      48 -91.5204      49 -91.5592      50 -91.5543
      51 -91.3658      52 -91.2094      53 -89.5360      54 -91.1942      55 -91.5803
      56 -91.5374      57 -91.5446      58 -91.5702      59 -91.5199      60 -91.5309
      61 -95.0975      62 -93.8740      63 -94.6210      64 -94.4836      65 -94.8940
      66 -95.1767      67 -93.8881      68 -94.6451      69 -94.6583      70 -94.0954
      71 -94.9606      72 -48.4256      73 -48.4582      74 -48.4429      75 -48.4584
      76 -48.4304      77 -48.4673      78 -48.4422      79 -48.4393      80 -48.4464
      81 -48.4518      82 -48.4399      83 -48.4718
```

S43, 7.8 Å away, lies 1.8 V from the far atoms' median. So the alignment leaves out S37 and S43.

The point-charge model gives +0.900 eV for the images. Beyond 5.45 Å the 55 remaining far atoms' potentials differ from the model's by +0.084 V, with a scatter of 0.416 V. So E_corr = 0.900 − (−3)(0.084) = +1.152 eV.

E_defect − E_perfect = −1368.8327 − (−1409.9047) = 41.072 eV.

With the second sampling of k the same atoms gave this.

```
   1 F= -.13688199E+04 E0= -.13688199E+04  d E =-.311911E-18
```

There the difference is −1368.8199 − (−1409.8923) = 41.072 eV. The error bar is √(0.000² + 1.249² + 0.014²), which is rounded to 1.25 eV.

Against the pure elements, with E_F = 0, E_f = 41.072 + (1.152) + (−25.543) + (−3)(3.355) = 6.62 ± 1.25 eV. It becomes 6.62 + (−0.71) = 5.91 eV when fixed by the rival phases. The first start shown for this charge has a formation energy lower by 0.470 eV, and that one counts.

##### Its transition levels

Its lowest states cross where E_F = (3.08 − (1.20))/2 = 0.94 eV, from +1 to −1 and E_F = (6.15 − (3.08))/2 = 1.53 eV, from −1 to −3.

#### The Sb interstitial, from void 6

##### Charge +3

VASP printed this energy after each step of the relaxation, in eV, and then these last iterations.

```
   1 F= -.14463282E+04 E0= -.14463211E+04  d E =-.142541E-01
   1 F= -.14467074E+04 E0= -.14467021E+04  d E =-.144671E+04
   2 F= -.14468442E+04 E0= -.14468430E+04  d E =-.144684E+04
   3 F= -.14468715E+04 E0= -.14468701E+04  d E =-.144687E+04
   4 F= -.14468885E+04 E0= -.14468861E+04  d E =-.144689E+04
   5 F= -.14469015E+04 E0= -.14469002E+04  d E =-.144690E+04
   6 F= -.14469098E+04 E0= -.14469057E+04  d E =-.144691E+04
   7 F= -.14469056E+04 E0= -.14469040E+04  d E =-.144691E+04
   8 F= -.14469119E+04 E0= -.14469100E+04  d E =-.144691E+04
   9 F= -.14469140E+04 E0= -.14469118E+04  d E =-.144691E+04
   1 F= -.14469144E+04 E0= -.14469134E+04  d E =-.205318E-02
   1 F= -.14469162E+04 E0= -.14469152E+04  d E =-.199914E-02
   1 F= -.14468596E+04 E0= -.14468591E+04  d E =-.895119E-03
   1 F= -.14469179E+04 E0= -.14469171E+04  d E =-.145375E-02

       N       E                     dE             d eps       ncg     rms          rms(c)
...
DAV:  13    -0.144692322632E+04   -0.43334E-02   -0.35578E-02   568   0.342E-01    0.714E-01
DAV:  14    -0.144691754202E+04    0.56843E-02   -0.38833E-02   664   0.229E-01    0.303E-01
DAV:  15    -0.144691860053E+04   -0.10585E-02   -0.99145E-03   560   0.139E-01    0.310E-01
DAV:  16    -0.144691757530E+04    0.10252E-02   -0.91358E-03   680   0.194E-01    0.112E-01
DAV:  17    -0.144691777011E+04   -0.19481E-03   -0.19005E-03   552   0.798E-02    0.697E-02
DAV:  18    -0.144691785685E+04   -0.86741E-04   -0.34697E-04   304   0.282E-02
   1 F= -.14469179E+04 E0= -.14469171E+04  d E =-.145375E-02

  free  energy   TOTEN  =     -1446.91785685 eV
  energy  without entropy=    -1446.91640310  energy(sigma->0) =    -1446.91712998
```

It started from PET-MAD's structure, slightly shaken. In 14 steps F fell by 0.59 eV, E0 ended at −1446.9171 eV, and the largest force ended at 0.045 eV/Å. Its electrons are even in number, and this run had no unpaired spins. The relaxation and the second sampling of k took 56 min of wall time on 16 CPU cores.

Its atoms are F 1 to 12, S 13 to 60, Sb 61 to 73 and W 74 to 85. These are the relaxed atoms nearest to the defect, and any others that moved far.

| Atom | From the defect (Å) | Offset x, y, z (Å) | Moved (Å) |
|---|---|---|---|
| Sb73 (the defect's) | 0.00 | 0.00 0.00 0.00 |  |
| S14 | 2.70 | 0.22 −1.31 −2.35 | 0.31 |
| S19 | 2.76 | 2.69 0.45 −0.46 | 0.19 |
| S43 | 2.81 | −2.73 0.39 −0.54 | 0.30 |
| S56 | 3.06 | −1.25 −0.48 2.75 | 0.02 |
| S16 | 3.09 | 0.49 3.01 −0.49 | 0.25 |
| Sb64 | 3.10 | 0.07 −3.06 −0.49 | 0.15 |
| S35 | 3.31 | 1.50 1.08 2.74 | 0.04 |
| S13 | 3.58 | 2.52 2.51 −0.44 | 0.15 |
| S41 | 3.68 | −2.47 −2.66 −0.60 | 0.07 |
| S22 | 3.75 | 1.52 −2.06 2.74 | 0.04 |
| S37 | 3.82 | −2.87 2.46 −0.54 | 0.25 |
| Sb69 | 4.00 | −2.74 −1.20 −2.65 | 0.28 |
| S49 | 4.00 | −1.23 2.65 2.73 | 0.03 |

These pairs are much closer than any of their kind in the perfect crystal: Sb–Sb at 3.10 Å.

VASP's levels round the last filled one were these, in eV.

```
 k-point     1 :       0.1880    0.1870   -0.4580
  band No.  band energies     occupation
    248       3.3937      2.00000
    249       3.5605      2.00000
    250       3.5785      2.00000
    251       3.7824      2.00000
    252       3.9610      1.99938
    253       3.9761      1.98161
    254       4.0426      0.01901
    255       5.0686      0.00000
    256       5.2482      0.00000
    257       5.5488      0.00000
    258       5.6189      0.00000
    259       5.7934      0.00000
```

The mean potential at the atoms differs from the perfect cell's so that −0.186 eV is added to each, and the perfect cell's highest filled level, 3.543 eV, is taken away. The shares are from VASP's projections on the atoms.

| Band | Level (eV) | Filling | Atoms spanned | Largest shares |
|---|---|---|---|---|
| 252 | 0.23 | 1.00 | 13 | S54 17%, S27 14%, S51 9% |
| 253 | 0.25 | 0.99 | 18.5 | S30 13%, S51 10%, S54 8% |
| 254 | 0.31 | 0.01 | 17 | Sb73 19%, S52 8%, S16 6% |
| 255 | 1.34 | 0.00 | 11.4 | Sb73 22%, Sb63 13%, S14 9% |
| 256 | 1.52 | 0.00 | 16.1 | Sb73 15%, S14 8%, Sb63 8% |
| 257 | 1.82 | 0.00 | 20.2 | Sb69 9%, S37 8%, Sb63 7% |
| 258 | 1.89 | 0.00 | 20.4 | Sb64 11%, Sb70 8%, S14 7% |

The defect, or an ion beside it, has taken one or more electrons from the host, each of which leaves a hole. The orbital that holds the hole, or part of it, spans 17 atoms and lies near the valence band's edge, so the hole has gone to the band. From this start the defect doesn't localise that carrier, so this isn't counted as a charge state of its own. The carrier is taken as free, which leaves out any weaker binding.

##### Charge +2

VASP printed this energy after each step of the relaxation, in eV, and then these last iterations.

```
   1 F= -.14422685E+04 E0= -.14422661E+04  d E =-.477492E-02  mag=     1.0000
   1 F= -.14426110E+04 E0= -.14426106E+04  d E =-.144261E+04  mag=     1.0000
   2 F= -.14428721E+04 E0= -.14428721E+04  d E =-.144287E+04  mag=     1.0000
   3 F= -.14429367E+04 E0= -.14429367E+04  d E =-.144294E+04  mag=     1.0000
   4 F= -.14429752E+04 E0= -.14429752E+04  d E =-.144298E+04  mag=     1.0000
   5 F= -.14429891E+04 E0= -.14429891E+04  d E =-.144299E+04  mag=     1.0000
   6 F= -.14429955E+04 E0= -.14429955E+04  d E =-.144300E+04  mag=     1.0000
   7 F= -.14419564E+04 E0= -.14419564E+04  d E =-.144196E+04  mag=     1.0000
   8 F= -.14429821E+04 E0= -.14429821E+04  d E =-.144298E+04  mag=     1.0000
   9 F= -.14429909E+04 E0= -.14429909E+04  d E =-.144299E+04  mag=     1.0000
  10 F= -.14429935E+04 E0= -.14429935E+04  d E =-.144299E+04  mag=     1.0000
  11 F= -.14430042E+04 E0= -.14430042E+04  d E =-.144300E+04  mag=     1.0000
  12 F= -.14430065E+04 E0= -.14430065E+04  d E =-.144301E+04  mag=     1.0000
  13 F= -.14430010E+04 E0= -.14430010E+04  d E =-.144300E+04  mag=     1.0000
  14 F= -.14429393E+04 E0= -.14429393E+04  d E =-.144294E+04  mag=     1.0000
  15 F= -.14430015E+04 E0= -.14430015E+04  d E =-.144300E+04  mag=     1.0000
  16 F= -.14429978E+04 E0= -.14429978E+04  d E =-.144300E+04  mag=     1.0000
  17 F= -.14427162E+04 E0= -.14427162E+04  d E =-.144272E+04  mag=     1.0000
  18 F= -.14429530E+04 E0= -.14429530E+04  d E =-.144295E+04  mag=     1.0000
   1 F= -.14430006E+04 E0= -.14430006E+04  d E =-.137598E-20  mag=     1.0000

       N       E                     dE             d eps       ncg     rms          rms(c)
DAV:   1    -0.144300054285E+04   -0.14430E+04   -0.46188E-04   656   0.398E-02    0.148E-02
DAV:   2    -0.144300055431E+04   -0.11462E-04   -0.79244E-05   608   0.182E-02    0.128E-02
DAV:   3    -0.144300055723E+04   -0.29181E-05   -0.29667E-05   608   0.911E-03
   1 F= -.14430006E+04 E0= -.14430006E+04  d E =-.137598E-20  mag=     1.0000

  free  energy   TOTEN  =     -1443.00055723 eV
  energy  without entropy=    -1443.00055723  energy(sigma->0) =    -1443.00055723
```

It has 1 electron more than the nominal charges would give. It started from PET-MAD's structure, with the bonds round one or two ions bent to hold the extra charge, slightly shaken. In 20 steps F fell by 0.73 eV, E0 ended at −1443.0006 eV, and the largest force ended at 0.042 eV/Å. The cell's moment is 1.00 μB. The relaxation and the second sampling of k took 90 min of wall time on 16 CPU cores.

Its atoms are F 1 to 12, S 13 to 60, Sb 61 to 73 and W 74 to 85. These are the relaxed atoms nearest to the defect, and any others that moved far or hold much spin, with the moments that VASP found in their spheres.

| Atom | From the defect (Å) | Offset x, y, z (Å) | Moved (Å) | Moment (μB) |
|---|---|---|---|---|
| Sb73 (the defect's) | 0.00 | 0.00 0.00 0.00 |  | 0.23 |
| S14 | 2.67 | 0.17 −1.26 −2.35 | 0.31 | 0.02 |
| S19 | 2.73 | 2.63 0.51 −0.48 | 0.23 | 0.01 |
| S43 | 2.90 | −2.82 0.40 −0.53 | 0.28 | 0.02 |
| S56 | 3.13 | −1.30 −0.43 2.81 | 0.04 | 0.00 |
| Sb64 | 3.14 | 0.03 −3.08 −0.58 | 0.12 | 0.02 |
| S16 | 3.17 | 0.43 3.09 −0.55 | 0.24 | 0.05 |
| S35 | 3.35 | 1.45 1.13 2.79 | 0.02 | 0.00 |
| S13 | 3.57 | 2.44 2.58 −0.40 | 0.17 | 0.01 |
| S41 | 3.71 | −2.51 −2.65 −0.66 | 0.11 | 0.02 |
| S22 | 3.74 | 1.47 −2.01 2.79 | 0.02 | 0.00 |
| S37 | 3.90 | −2.97 2.48 −0.51 | 0.20 | 0.00 |
| S17 | 4.00 | 2.99 −2.58 −0.62 | 0.14 | 0.01 |
| Sb69 | 4.01 | −2.79 −1.12 −2.65 | 0.28 | 0.00 |

These pairs are much closer than any of their kind in the perfect crystal: Sb–Sb at 3.14 Å.

VASP's levels round the last filled one were these, in eV.

```
 spin component 1
 k-point     1 :       0.1880    0.1870   -0.4580
  band No.  band energies     occupation
    249       3.5422      1.00000
    250       3.5756      1.00000
    251       3.7171      1.00000
    252       3.8007      1.00000
    253       3.9683      1.00000
    254       4.0140      1.00000
    255       4.9906      0.00000
    256       5.2116      0.00000
    257       5.5067      0.00000
    258       5.5650      0.00000
    259       5.7647      0.00000
    260       5.8997      0.00000
 spin component 2
 k-point     1 :       0.1880    0.1870   -0.4580
  band No.  band energies     occupation
    248       3.4255      1.00000
    249       3.5576      1.00000
    250       3.5783      1.00000
    251       3.8009      1.00000
    252       3.9672      1.00000
    253       4.0134      1.00000
    254       4.3479      0.00000
    255       5.0675      0.00000
    256       5.2906      0.00000
    257       5.5494      0.00000
    258       5.6023      0.00000
    259       5.8179      0.00000
```

The mean potential at the atoms differs from the perfect cell's so that −0.206 eV is added to each, and the perfect cell's highest filled level, 3.543 eV, is taken away. The shares are from VASP's projections on the atoms.

| Spin | Band | Level (eV) | Filling | Atoms spanned | Largest shares |
|---|---|---|---|---|---|
| up | 253 | 0.22 | 1.00 | 8.3 | S54 24%, S27 21%, S15 8% |
| up | 254 | 0.26 | 1.00 | 8.3 | S30 25%, S51 20%, S39 8% |
| up | 255 | 1.24 | 0.00 | 11 | Sb73 21%, Sb63 15%, S14 8% |
| up | 256 | 1.46 | 0.00 | 15.6 | Sb73 14%, S14 9%, Sb63 9% |
| up | 257 | 1.76 | 0.00 | 18.9 | Sb69 9%, Sb64 8%, S14 8% |
| up | 258 | 1.82 | 0.00 | 19.2 | Sb64 12%, Sb70 8%, S14 8% |
| up | 259 | 2.02 | 0.00 | 19.5 | Sb73 11%, Sb70 9%, Sb69 8% |
| down | 252 | 0.22 | 1.00 | 8.5 | S54 24%, S27 20%, S15 8% |
| down | 253 | 0.26 | 1.00 | 8.3 | S30 25%, S51 20%, Sb68 8% |
| down | 254 | 0.60 | 0.00 | 6.7 | Sb73 34%, S52 13%, Sb64 8% |
| down | 255 | 1.32 | 0.00 | 12.3 | Sb73 17%, Sb63 16%, S14 8% |
| down | 256 | 1.54 | 0.00 | 16 | Sb73 13%, Sb63 10%, S19 9% |
| down | 257 | 1.80 | 0.00 | 19.3 | Sb64 9%, S14 8%, Sb63 8% |
| down | 258 | 1.85 | 0.00 | 20.6 | Sb64 10%, Sb70 9%, S14 7% |

VASP's potentials at the atoms were these, in eV.

```
       1 -80.0669       2 -80.1926       3 -80.1238       4 -80.0593       5 -79.9294
       6 -80.0397       7 -80.1489       8 -80.1471       9 -80.1694      10 -80.0331
      11 -79.9231      12 -79.9991      13 -91.8297      14 -91.3259      15 -90.1861
      16 -92.0116      17 -90.6257      18 -89.7989      19 -91.5639      20 -90.7777
      21 -90.5693      22 -90.5632      23 -90.4275      24 -90.4528      25 -90.4822
      26 -90.4305      27 -90.9017      28 -91.3601      29 -89.7869      30 -90.8228
      31 -90.5006      32 -90.4774      33 -90.4314      34 -90.4881      35 -90.6773
      36 -90.4505      37 -91.6427      38 -90.7025      39 -90.1636      40 -91.8034
      41 -90.5812      42 -89.7804      43 -91.3549      44 -90.8022      45 -90.5359
      46 -90.5149      47 -90.4246      48 -90.4579      49 -90.5209      50 -90.4183
      51 -90.8760      52 -91.2579      53 -89.7788      54 -90.8449      55 -90.4906
      56 -90.7447      57 -90.4231      58 -90.4834      59 -90.4800      60 -90.4463
      61 -94.8518      62 -93.7838      63 -95.0225      64 -94.8049      65 -93.9242
      66 -94.7029      67 -94.8570      68 -93.7653      69 -94.8555      70 -94.6856
      71 -93.9117      72 -94.6773      73 -94.7901      74 -47.3940      75 -47.4187
      76 -47.3739      77 -47.4119      78 -47.3960      79 -47.3986      80 -47.3649
      81 -47.3850      82 -47.3715      83 -47.4229      84 -47.3687      85 -47.3968
```

The point-charge model gives +0.400 eV for the images. Beyond 5.45 Å the 56 far atoms' potentials differ from the model's by −0.121 V, with a scatter of 0.146 V. So E_corr = 0.400 − (+2)(−0.121) = +0.641 eV.

E_defect − E_perfect = −1443.0006 − (−1409.9047) = −33.096 eV.

With the second sampling of k the same atoms gave this.

```
   1 F= -.14429723E+04 E0= -.14429723E+04  d E =-.368617E-12  mag=     1.0000
```

There the difference is −1442.9723 − (−1409.8923) = −33.080 eV. The error bar is √(0.016² + 0.292² + 0.010²), which is rounded to 0.29 eV.

Against the pure elements, with E_F = 0, E_f = −33.096 + (0.641) − (−25.543) + (+2)(3.355) = −0.20 ± 0.29 eV. It becomes −0.20 − (−0.71) = 0.51 eV when fixed by the rival phases.

##### Charge +1

VASP printed this energy after each step of the relaxation, in eV, and then these last iterations.

```
   1 F= -.14376842E+04 E0= -.14376842E+04  d E =-.579224E-30  mag=    -0.0000
   1 F= -.14380067E+04 E0= -.14380067E+04  d E =-.143801E+04  mag=     0.0000
   2 F= -.14386353E+04 E0= -.14386353E+04  d E =-.143864E+04  mag=     0.0000
   3 F= -.14386329E+04 E0= -.14386329E+04  d E =-.143863E+04  mag=     0.0000
   4 F= -.14387808E+04 E0= -.14387808E+04  d E =-.143878E+04  mag=    -0.0000
   5 F= -.14387926E+04 E0= -.14387926E+04  d E =-.143879E+04  mag=     0.0000
   6 F= -.14388064E+04 E0= -.14388064E+04  d E =-.143881E+04  mag=     0.0000
   7 F= -.14388084E+04 E0= -.14388084E+04  d E =-.143881E+04  mag=    -0.0000
   8 F= -.14388214E+04 E0= -.14388214E+04  d E =-.143882E+04  mag=     0.0000
   9 F= -.14388291E+04 E0= -.14388291E+04  d E =-.143883E+04  mag=    -0.0000
  10 F= -.14388319E+04 E0= -.14388319E+04  d E =-.143883E+04  mag=     0.0000
  11 F= -.14388321E+04 E0= -.14388321E+04  d E =-.143883E+04  mag=     0.0000
  12 F= -.14380345E+04 E0= -.14380345E+04  d E =-.143803E+04  mag=    -0.0000
  13 F= -.14388201E+04 E0= -.14388201E+04  d E =-.143882E+04  mag=     0.0000
  14 F= -.14388170E+04 E0= -.14388170E+04  d E =-.143882E+04  mag=     0.0000
  15 F= -.14388381E+04 E0= -.14388381E+04  d E =-.143884E+04  mag=    -0.0000
  16 F= -.14388406E+04 E0= -.14388406E+04  d E =-.143884E+04  mag=    -0.0000
  17 F= -.14388398E+04 E0= -.14388398E+04  d E =-.143884E+04  mag=     0.0000
  18 F= -.14380849E+04 E0= -.14380849E+04  d E =-.143808E+04  mag=     0.0000
  19 F= -.14388141E+04 E0= -.14388141E+04  d E =-.143881E+04  mag=     0.0000
  20 F= -.14388392E+04 E0= -.14388392E+04  d E =-.143884E+04  mag=     0.0000
  21 F= -.14388420E+04 E0= -.14388420E+04  d E =-.143884E+04  mag=    -0.0000
  22 F= -.14388382E+04 E0= -.14388382E+04  d E =-.143884E+04  mag=     0.0000
   1 F= -.14388389E+04 E0= -.14388389E+04  d E =-.384615E-34  mag=    -0.0000

       N       E                     dE             d eps       ncg     rms          rms(c)
DAV:   1    -0.143883885023E+04   -0.14388E+04   -0.20177E-05   560   0.667E-03    0.548E-03
DAV:   2    -0.143883885104E+04   -0.81207E-06   -0.58938E-06   560   0.387E-03    0.307E-03
DAV:   3    -0.143883885128E+04   -0.23736E-06   -0.25460E-06   560   0.232E-03
   1 F= -.14388389E+04 E0= -.14388389E+04  d E =-.384615E-34  mag=    -0.0000

  free  energy   TOTEN  =     -1438.83885128 eV
  energy  without entropy=    -1438.83885128  energy(sigma->0) =    -1438.83885128
```

It has 2 electrons more than the nominal charges would give. It started from PET-MAD's structure, with the bonds round one or two ions bent to hold the extra charge, slightly shaken. In 24 steps F fell by 1.15 eV, E0 ended at −1438.8389 eV, and the largest force ended at 0.121 eV/Å. The cell's moment is 0.00 μB. The relaxation and the second sampling of k took 92 min of wall time on 16 CPU cores.

Its atoms are F 1 to 12, S 13 to 60, Sb 61 to 73 and W 74 to 85. These are the relaxed atoms nearest to the defect, and any others that moved far or hold much spin, with the moments that VASP found in their spheres.

| Atom | From the defect (Å) | Offset x, y, z (Å) | Moved (Å) | Moment (μB) |
|---|---|---|---|---|
| Sb73 (the defect's) | 0.00 | 0.00 0.00 0.00 |  | 0.00 |
| S14 | 2.70 | 0.33 −1.14 −2.42 | 0.41 | 0.00 |
| S43 | 2.73 | −2.65 0.34 −0.54 | 0.22 | 0.00 |
| S19 | 2.91 | 2.82 0.56 −0.45 | 0.16 | 0.00 |
| Sb64 | 2.92 | 0.19 −2.87 −0.55 | 0.17 | 0.00 |
| S56 | 2.97 | −1.08 −0.39 2.74 | 0.05 | 0.00 |
| S16 | 3.17 | 0.51 3.02 −0.81 | 0.19 | 0.00 |
| S35 | 3.42 | 1.69 1.18 2.73 | 0.02 | 0.00 |
| S13 | 3.68 | 2.56 2.60 −0.47 | 0.16 | 0.00 |
| S41 | 3.74 | −2.41 −2.76 −0.76 | 0.24 | 0.00 |
| S22 | 3.75 | 1.69 −1.96 2.72 | 0.02 | 0.00 |
| S37 | 3.78 | −2.82 2.47 −0.50 | 0.08 | 0.00 |
| Sb69 | 3.92 | −2.62 −1.16 −2.68 | 0.30 | 0.00 |
| S49 | 4.00 | −1.05 2.74 2.71 | 0.03 | 0.00 |

These pairs are much closer than any of their kind in the perfect crystal: Sb–Sb at 2.92 Å.

VASP's levels round the last filled one were these, in eV. The second spin's were the same.

```
 spin component 1
 k-point     1 :       0.1880    0.1870   -0.4580
  band No.  band energies     occupation
    249       3.3756      1.00000
    250       3.3857      1.00000
    251       3.6258      1.00000
    252       3.8356      1.00000
    253       3.8850      1.00000
    254       4.0139      1.00000
    255       5.2772      0.00000
    256       5.5183      0.00000
    257       5.6795      0.00000
    258       5.7880      0.00000
    259       5.9415      0.00000
    260       5.9808      0.00000
```

The mean potential at the atoms differs from the perfect cell's so that −0.200 eV is added to each, and the perfect cell's highest filled level, 3.543 eV, is taken away. The shares are from VASP's projections on the atoms.

| Band | Level (eV) | Filling | Atoms spanned | Largest shares |
|---|---|---|---|---|
| 253 | 0.14 | 1.00 | 6.8 | S30 28%, S51 23%, S39 8% |
| 254 | 0.27 | 1.00 | 9.5 | Sb73 21%, S52 20%, Sb64 8% |
| 255 | 1.53 | 0.00 | 14.3 | Sb73 16%, Sb63 13%, Sb64 9% |
| 256 | 1.77 | 0.00 | 19.9 | Sb73 15%, S14 8%, W83 6% |
| 257 | 1.94 | 0.00 | 19.6 | S37 12%, S43 10%, Sb69 8% |
| 258 | 2.04 | 0.00 | 29.6 | Sb64 8%, Sb63 6%, S14 6% |

VASP's potentials at the atoms were these, in eV.

```
       1 -79.8040       2 -79.9247       3 -79.7978       4 -79.9257       5 -79.8062
       6 -79.9866       7 -80.0361       8 -80.0426       9 -80.0072      10 -79.9852
      11 -79.8623      12 -79.9616      13 -91.4361      14 -90.8761      15 -90.2941
      16 -91.4806      17 -90.3440      18 -89.9138      19 -91.1303      20 -90.8198
      21 -90.7701      22 -90.7434      23 -90.6384      24 -90.6607      25 -90.6679
      26 -90.6397      27 -91.0129      28 -91.0650      29 -89.8530      30 -90.9329
      31 -90.6877      32 -90.6651      33 -90.6443      34 -90.6919      35 -90.7781
      36 -90.6583      37 -91.4007      38 -90.4701      39 -90.2789      40 -91.4321
      41 -90.3250      42 -89.8634      43 -91.2593      44 -90.8483      45 -90.7228
      46 -90.7087      47 -90.6413      48 -90.6617      49 -90.6957      50 -90.6284
      51 -90.9837      52 -90.3128      53 -89.8976      54 -90.9494      55 -90.6730
      56 -90.9977      57 -90.6312      58 -90.6931      59 -90.6755      60 -90.6516
      61 -94.6577      62 -93.9231      63 -94.6640      64 -94.2253      65 -94.0129
      66 -94.6293      67 -94.6297      68 -93.9164      69 -94.6593      70 -94.4303
      71 -93.9956      72 -94.6471      73 -94.0818      74 -47.5927      75 -47.5938
      76 -47.5690      77 -47.5969      78 -47.5920      79 -47.5932      80 -47.5606
      81 -47.5804      82 -47.5674      83 -47.6171      84 -47.5607      85 -47.5870
```

The point-charge model gives +0.100 eV for the images. Beyond 5.45 Å the 56 far atoms' potentials differ from the model's by −0.184 V, with a scatter of 0.145 V. So E_corr = 0.100 − (+1)(−0.184) = +0.284 eV.

E_defect − E_perfect = −1438.8389 − (−1409.9047) = −28.934 eV.

With the second sampling of k the same atoms gave this.

```
   1 F= -.14388221E+04 E0= -.14388221E+04  d E =-.789983E-36  mag=    -0.0000
```

There the difference is −1438.8220 − (−1409.8923) = −28.930 eV. The error bar is √(0.004² + 0.145² + 0.009²), which is rounded to 0.15 eV.

Against the pure elements, with E_F = 0, E_f = −28.934 + (0.284) − (−25.543) + (+1)(3.355) = 0.25 ± 0.15 eV. It becomes 0.25 − (−0.71) = 0.96 eV when fixed by the rival phases.

##### Its transition levels

Its lowest states cross where E_F = (0.25 − (−0.20))/1 = 0.45 eV, from +2 to +1.

#### The Sb-on-W antisite, on site W4

##### Charge +1

VASP printed this energy after each step of the relaxation, in eV, and then these last iterations.

```
   1 F= -.13796347E+04 E0= -.13796344E+04  d E =-.706813E-03  mag=     0.0002
   1 F= -.13810264E+04 E0= -.13810264E+04  d E =-.138103E+04  mag=     0.0000
   2 F= -.13817575E+04 E0= -.13817575E+04  d E =-.138176E+04  mag=     0.0000
   3 F= -.13818963E+04 E0= -.13818963E+04  d E =-.138190E+04  mag=     0.0000
   4 F= -.13819367E+04 E0= -.13819367E+04  d E =-.138194E+04  mag=     0.0000
   5 F= -.13819508E+04 E0= -.13819508E+04  d E =-.138195E+04  mag=     0.0000
   6 F= -.13819529E+04 E0= -.13819529E+04  d E =-.138195E+04  mag=     0.0000
   7 F= -.13819573E+04 E0= -.13819573E+04  d E =-.138196E+04  mag=     0.0000
   8 F= -.13819368E+04 E0= -.13819368E+04  d E =-.138194E+04  mag=     0.0000
   9 F= -.13819621E+04 E0= -.13819621E+04  d E =-.138196E+04  mag=     0.0000
  10 F= -.13819620E+04 E0= -.13819620E+04  d E =-.138196E+04  mag=     0.0000
  11 F= -.13819638E+04 E0= -.13819638E+04  d E =-.138196E+04  mag=     0.0000
  12 F= -.13813666E+04 E0= -.13813666E+04  d E =-.138137E+04  mag=    -0.0000
  13 F= -.13819624E+04 E0= -.13819624E+04  d E =-.138196E+04  mag=     0.0000
  14 F= -.13819617E+04 E0= -.13819617E+04  d E =-.138196E+04  mag=     0.0000
  15 F= -.13819586E+04 E0= -.13819586E+04  d E =-.138196E+04  mag=     0.0000
  16 F= -.13819675E+04 E0= -.13819675E+04  d E =-.138197E+04  mag=     0.0000
   1 F= -.13819680E+04 E0= -.13819680E+04  d E =-.547521E-07  mag=     0.0000

       N       E                     dE             d eps       ncg     rms          rms(c)
DAV:   1    -0.138196803196E+04   -0.13820E+04   -0.88088E-05   640   0.128E-02    0.160E-02
DAV:   2    -0.138196803464E+04   -0.26807E-05   -0.23500E-05   608   0.836E-03    0.914E-03
DAV:   3    -0.138196803510E+04   -0.45447E-06   -0.96339E-06   560   0.463E-03
   1 F= -.13819680E+04 E0= -.13819680E+04  d E =-.547521E-07  mag=     0.0000

  free  energy   TOTEN  =     -1381.96803510 eV
  energy  without entropy=    -1381.96803504  energy(sigma->0) =    -1381.96803507
```

It has 4 holes more than the nominal charges would give. It started from the perfect crystal's positions, with the bonds round one or two ions bent to hold the extra charge, slightly shaken. In 18 steps F fell by 2.33 eV, E0 ended at −1381.9680 eV, and the largest force ended at 0.050 eV/Å. The cell's moment is 0.00 μB. The relaxation and the second sampling of k took 66 min of wall time on 16 CPU cores.

Its atoms are F 1 to 12, S 13 to 60, Sb 61 to 73 and W 74 to 84. These are the relaxed atoms nearest to the defect, and any others that moved far or hold much spin, with the moments that VASP found in their spheres.

| Atom | From the defect (Å) | Offset x, y, z (Å) | Moved (Å) | Moment (μB) |
|---|---|---|---|---|
| Sb67 (the defect's) | 0.00 | 0.00 0.00 0.00 | 0.15 | 0.00 |
| S32 | 2.49 | 1.93 −0.14 −1.57 | 0.18 | 0.02 |
| S24 | 2.49 | 1.91 −0.15 1.60 | 0.16 | 0.02 |
| S35 | 2.50 | −1.12 1.60 −1.56 | 0.19 | −0.02 |
| S34 | 2.52 | −1.11 1.60 1.60 | 0.19 | −0.01 |
| S22 | 2.60 | −1.07 −1.80 −1.54 | 0.13 | 0.00 |
| S23 | 2.60 | −1.08 −1.78 1.56 | 0.11 | 0.00 |
| W75 | 3.13 | −0.06 3.13 0.02 | 0.11 | −0.02 |
| W83 | 3.13 | 2.75 1.50 0.03 | 0.10 | 0.01 |
| W79 | 3.29 | 2.81 −1.71 0.01 | 0.14 | −0.19 |
| W77 | 3.32 | −2.93 1.55 0.02 | 0.15 | 0.21 |
| W84 | 3.37 | −0.13 −3.37 0.02 | 0.11 | −0.18 |
| W74 | 3.42 | −2.92 −1.78 0.00 | 0.11 | 0.24 |
| S25 | 3.82 | 1.76 3.02 −1.55 | 0.02 | 0.00 |

These pairs are much closer than any of their kind in the perfect crystal: W–Sb at 3.13 Å, Sb–W at 3.13 Å, Sb–W at 3.29 Å and Sb–W at 3.32 Å.

VASP's levels round the last filled one were these, in eV.

```
 spin component 1
 k-point     1 :       0.1880    0.1870   -0.4580
  band No.  band energies     occupation
    246       3.3896      1.00000
    247       3.5055      1.00000
    248       3.5767      1.00000
    249       3.6257      1.00000
    250       3.6469      1.00000
    251       3.6962      1.00000
    252       3.8368      0.00000
    253       4.4723      0.00000
    254       5.3481      0.00000
    255       5.5226      0.00000
    256       5.6195      0.00000
    257       5.6803      0.00000
 spin component 2
 k-point     1 :       0.1880    0.1870   -0.4580
  band No.  band energies     occupation
    246       3.3991      1.00000
    247       3.4751      1.00000
    248       3.5607      1.00000
    249       3.6171      1.00000
    250       3.6464      1.00000
    251       3.6926      1.00000
    252       3.9026      0.00000
    253       4.4905      0.00000
    254       5.3254      0.00000
    255       5.5556      0.00000
    256       5.6148      0.00000
    257       5.6938      0.00000
```

The mean potential at the atoms differs from the perfect cell's so that −0.055 eV is added to each, and the perfect cell's highest filled level, 3.543 eV, is taken away. The shares are from VASP's projections on the atoms.

| Spin | Band | Level (eV) | Filling | Atoms spanned | Largest shares |
|---|---|---|---|---|---|
| up | 251 | 0.10 | 1.00 | 20.2 | S37 11%, S30 10%, S40 9% |
| up | 252 | 0.24 | 0.00 | 12.6 | W84 18%, W79 17%, W76 6% |
| up | 253 | 0.87 | 0.00 | 15 | Sb67 14%, S23 9%, S32 8% |
| up | 254 | 1.75 | 0.00 | 12.2 | W74 18%, W77 17%, W79 7% |
| up | 255 | 1.92 | 0.00 | 15.1 | W84 13%, W77 11%, W75 10% |
| up | 256 | 2.02 | 0.00 | 12 | W79 14%, W83 13%, W75 11% |
| down | 251 | 0.09 | 1.00 | 18.4 | S30 12%, S37 10%, S51 10% |
| down | 252 | 0.30 | 0.00 | 10 | W74 22%, W77 19%, W82 6% |
| down | 253 | 0.89 | 0.00 | 15.2 | Sb67 13%, S23 8%, W77 8% |
| down | 254 | 1.73 | 0.00 | 9.6 | W84 22%, W79 20%, W75 7% |
| down | 255 | 1.96 | 0.00 | 15.7 | W79 12%, W77 11%, W84 10% |
| down | 256 | 2.02 | 0.00 | 12.7 | W75 17%, W77 13%, W84 9% |

VASP's potentials at the atoms were these, in eV.

```
       1 -80.0038       2 -79.8858       3 -80.0335       4 -79.9935       5 -79.9120
       6 -80.0330       7 -80.0087       8 -79.8960       9 -80.0300      10 -80.0319
      11 -79.9171      12 -80.0566      13 -91.1608      14 -90.0517      15 -90.5332
      16 -91.2149      17 -90.0707      18 -90.1013      19 -90.4675      20 -91.0501
      21 -91.1115      22 -90.8292      23 -90.8320      24 -91.0707      25 -91.0201
      26 -91.0373      27 -91.3454      28 -91.0055      29 -90.0880      30 -91.1806
      31 -91.0529      32 -91.0432      33 -91.0706      34 -90.9888      35 -91.0012
      36 -91.0394      37 -91.1402      38 -90.0432      39 -90.4927      40 -91.2071
      41 -90.0787      42 -90.1074      43 -90.4769      44 -91.0688      45 -91.1207
      46 -91.0948      47 -91.0629      48 -91.1065      49 -91.1000      50 -91.0769
      51 -91.2455      52 -91.0095      53 -90.0729      54 -91.3013      55 -91.0688
      56 -91.0765      57 -91.0886      58 -91.0700      59 -91.0216      60 -91.1065
      61 -94.7008      62 -94.1732      63 -94.1160      64 -94.1868      65 -94.2233
      66 -94.6937      67 -94.9475      68 -94.6926      69 -94.1406      70 -94.1102
      71 -94.1786      72 -94.2197      73 -94.7109      74 -47.9747      75 -47.8886
      76 -47.9312      77 -47.9897      78 -47.9196      79 -47.9540      80 -47.9033
      81 -47.9022      82 -47.9349      83 -47.8336      84 -47.9998
```

The point-charge model gives +0.100 eV for the images. Beyond 5.45 Å the 47 far atoms' potentials differ from the model's by −0.045 V, with a scatter of 0.051 V. So E_corr = 0.100 − (+1)(−0.045) = +0.145 eV.

E_defect − E_perfect = −1381.9680 − (−1409.9047) = 27.937 eV.

With the second sampling of k the same atoms gave this.

```
   1 F= -.13819614E+04 E0= -.13819614E+04  d E =-.366590E-08  mag=    -0.0000
```

There the difference is −1381.9614 − (−1409.8923) = 27.931 eV. The error bar is √(0.006² + 0.051² + 0.006²), which is rounded to 0.05 eV.

Against the pure elements, with E_F = 0, E_f = 27.937 + (0.145) − (−25.543) + (−51.384) + (+1)(3.355) = 5.60 ± 0.05 eV. It becomes 5.60 − (−0.71) + (−2.63) = 3.68 eV when fixed by the rival phases.

##### Charge +1, another start, started with one Sb oxidised by two

VASP printed this energy after each step of the relaxation, in eV, and then these last iterations.

```
   1 F= -.13729353E+04 E0= -.13729353E+04  d E =-.460656E-14
   1 F= -.13756177E+04 E0= -.13756177E+04  d E =-.137562E+04
   2 F= -.13773589E+04 E0= -.13773589E+04  d E =-.137736E+04
   3 F= -.13789119E+04 E0= -.13789119E+04  d E =-.137891E+04
   4 F= -.13800575E+04 E0= -.13800574E+04  d E =-.138006E+04
   5 F= -.13809944E+04 E0= -.13809940E+04  d E =-.138099E+04
   6 F= -.13813945E+04 E0= -.13813942E+04  d E =-.138139E+04
   7 F= -.13815648E+04 E0= -.13815648E+04  d E =-.138156E+04
   8 F= -.13816569E+04 E0= -.13816569E+04  d E =-.138166E+04
   9 F= -.13817387E+04 E0= -.13817387E+04  d E =-.138174E+04
  10 F= -.13817930E+04 E0= -.13817929E+04  d E =-.138179E+04
  11 F= -.13818206E+04 E0= -.13818206E+04  d E =-.138182E+04
  12 F= -.13818374E+04 E0= -.13818374E+04  d E =-.138184E+04
  13 F= -.13818902E+04 E0= -.13818902E+04  d E =-.138189E+04
  14 F= -.13819013E+04 E0= -.13819013E+04  d E =-.138190E+04
  15 F= -.13819083E+04 E0= -.13819083E+04  d E =-.138191E+04
  16 F= -.13819156E+04 E0= -.13819156E+04  d E =-.138192E+04
  17 F= -.13819226E+04 E0= -.13819226E+04  d E =-.138192E+04
  18 F= -.13819300E+04 E0= -.13819300E+04  d E =-.138193E+04
  19 F= -.13819408E+04 E0= -.13819408E+04  d E =-.138194E+04
  20 F= -.13819512E+04 E0= -.13819512E+04  d E =-.138195E+04
  21 F= -.13819570E+04 E0= -.13819570E+04  d E =-.138196E+04
  22 F= -.13819589E+04 E0= -.13819589E+04  d E =-.138196E+04
   1 F= -.13819604E+04 E0= -.13819603E+04  d E =-.141380E-05

       N       E                     dE             d eps       ncg     rms          rms(c)
...
DAV:   3    -0.138197669016E+04    0.41747E-01   -0.54527E-01   696   0.134E+00    0.123E+00
DAV:   4    -0.138197214814E+04    0.45420E-02   -0.27119E-01   760   0.961E-01    0.105E+00
DAV:   5    -0.138196033032E+04    0.11818E-01   -0.83057E-02   776   0.523E-01    0.460E-01
DAV:   6    -0.138196050195E+04   -0.17163E-03   -0.10499E-02   656   0.223E-01    0.235E-01
DAV:   7    -0.138196040554E+04    0.96405E-04   -0.19809E-03   568   0.972E-02    0.146E-01
DAV:   8    -0.138196035009E+04    0.55452E-04   -0.30672E-04   312   0.520E-02
   1 F= -.13819604E+04 E0= -.13819603E+04  d E =-.141380E-05

  free  energy   TOTEN  =     -1381.96035009 eV
  energy  without entropy=    -1381.96034868  energy(sigma->0) =    -1381.96034938
```

It started from the atoms of charge −1, with that cation's neighbours drawn in. In 24 steps F fell by 9.03 eV, E0 ended at −1381.9604 eV, and the largest force ended at 0.035 eV/Å. Its electrons are even in number, and this run had no unpaired spins. The relaxation and the second sampling of k took 33 min of wall time on 16 CPU cores.

Its atoms are F 1 to 12, S 13 to 60, Sb 61 to 73 and W 74 to 84. These are the relaxed atoms nearest to the defect, and any others that moved far.

| Atom | From the defect (Å) | Offset x, y, z (Å) | Moved (Å) |
|---|---|---|---|
| Sb67 (the defect's) | 0.00 | 0.00 0.00 0.00 | 0.18 |
| S32 | 2.50 | 1.93 −0.15 −1.57 | 0.20 |
| S24 | 2.50 | 1.92 −0.16 1.60 | 0.18 |
| S35 | 2.51 | −1.13 1.60 −1.56 | 0.21 |
| S34 | 2.52 | −1.12 1.60 1.60 | 0.20 |
| S23 | 2.60 | −1.08 −1.78 1.55 | 0.08 |
| S22 | 2.60 | −1.07 −1.80 −1.54 | 0.09 |
| W75 | 3.12 | −0.07 3.12 0.02 | 0.12 |
| W83 | 3.14 | 2.76 1.50 0.02 | 0.12 |
| W79 | 3.29 | 2.81 −1.72 0.01 | 0.16 |
| W77 | 3.32 | −2.94 1.56 0.02 | 0.16 |
| W84 | 3.37 | −0.12 −3.37 0.02 | 0.08 |
| W74 | 3.42 | −2.92 −1.78 0.00 | 0.09 |
| S25 | 3.81 | 1.75 3.00 −1.55 | 0.02 |

These pairs are much closer than any of their kind in the perfect crystal: W–Sb at 3.12 Å, Sb–W at 3.14 Å, Sb–W at 3.29 Å and Sb–W at 3.32 Å.

VASP's levels round the last filled one were these, in eV.

```
 k-point     1 :       0.1880    0.1870   -0.4580
  band No.  band energies     occupation
    246       3.4290      2.00000
    247       3.5037      2.00000
    248       3.5549      2.00000
    249       3.6091      2.00000
    250       3.6525      2.00000
    251       3.6906      1.99999
    252       3.8150      0.00001
    253       4.4866      0.00000
    254       5.3592      0.00000
    255       5.5340      0.00000
    256       5.6139      0.00000
    257       5.6870      0.00000
```

The mean potential at the atoms differs from the perfect cell's so that −0.055 eV is added to each, and the perfect cell's highest filled level, 3.543 eV, is taken away. The shares are from VASP's projections on the atoms.

| Band | Level (eV) | Filling | Atoms spanned | Largest shares |
|---|---|---|---|---|
| 251 | 0.09 | 1.00 | 20.9 | S37 11%, S40 10%, S30 8% |
| 252 | 0.22 | 0.00 | 15.4 | W74 14%, W84 11%, W77 11% |
| 253 | 0.89 | 0.00 | 15.1 | Sb67 14%, S23 9%, S22 8% |
| 254 | 1.76 | 0.00 | 15.6 | W84 13%, W79 12%, W77 9% |
| 255 | 1.94 | 0.00 | 13.4 | W77 14%, W84 12%, W74 11% |
| 256 | 2.02 | 0.00 | 13.2 | W75 13%, W79 11%, W74 10% |

The orbital that holds the hole, or part of it, spans 15.4 atoms and lies near the valence band's edge, so the hole has gone to the band. Another start for this charge left no carrier in a band, and that one counts as the defect's own state. Its cell's energy is 0.01 eV lower than this.

##### Charge 0

VASP printed this energy after each step of the relaxation, in eV, and then these last iterations.

```
   1 F= -.13765630E+04 E0= -.13765630E+04  d E =-.695257E-12  mag=     1.0000
   1 F= -.13778488E+04 E0= -.13778488E+04  d E =-.137785E+04  mag=     1.0000
   2 F= -.13779771E+04 E0= -.13779771E+04  d E =-.137798E+04  mag=     1.0000
   3 F= -.13780303E+04 E0= -.13780303E+04  d E =-.137803E+04  mag=     1.0000
   4 F= -.13780741E+04 E0= -.13780741E+04  d E =-.137807E+04  mag=     1.0000
   5 F= -.13780851E+04 E0= -.13780851E+04  d E =-.137809E+04  mag=     1.0000
   6 F= -.13780909E+04 E0= -.13780909E+04  d E =-.137809E+04  mag=     1.0000
   7 F= -.13780917E+04 E0= -.13780917E+04  d E =-.137809E+04  mag=     1.0000
   8 F= -.13780933E+04 E0= -.13780933E+04  d E =-.137809E+04  mag=     1.0000
   9 F= -.13775766E+04 E0= -.13775766E+04  d E =-.137758E+04  mag=     1.0000
  10 F= -.13780910E+04 E0= -.13780910E+04  d E =-.137809E+04  mag=     1.0000
  11 F= -.13780889E+04 E0= -.13780889E+04  d E =-.137809E+04  mag=     1.0000
  12 F= -.13764836E+04 E0= -.13764836E+04  d E =-.137648E+04  mag=     1.0000
  13 F= -.13780780E+04 E0= -.13780780E+04  d E =-.137808E+04  mag=     1.0000
   1 F= -.13780799E+04 E0= -.13780799E+04  d E =-.109351E-18  mag=     1.0000

       N       E                     dE             d eps       ncg     rms          rms(c)
DAV:   1    -0.137807991926E+04   -0.13781E+04   -0.37682E-04   656   0.249E-02    0.351E-02
DAV:   2    -0.137807992759E+04   -0.83220E-05   -0.81865E-05   608   0.160E-02    0.164E-02
DAV:   3    -0.137807992993E+04   -0.23448E-05   -0.31913E-05   608   0.842E-03
   1 F= -.13780799E+04 E0= -.13780799E+04  d E =-.109351E-18  mag=     1.0000

  free  energy   TOTEN  =     -1378.07992993 eV
  energy  without entropy=    -1378.07992993  energy(sigma->0) =    -1378.07992993
```

It has 3 holes more than the nominal charges would give. It started from PET-MAD's structure, with the bonds round one or two ions bent to hold the extra charge, slightly shaken. In 15 steps F fell by 1.52 eV, E0 ended at −1378.0799 eV, and the largest force ended at 0.168 eV/Å. The cell's moment is 1.00 μB. The relaxation and the second sampling of k took 143 min of wall time on 16 CPU cores.

Its atoms are F 1 to 12, S 13 to 60, Sb 61 to 73 and W 74 to 84. These are the relaxed atoms nearest to the defect, and any others that moved far or hold much spin, with the moments that VASP found in their spheres.

| Atom | From the defect (Å) | Offset x, y, z (Å) | Moved (Å) | Moment (μB) |
|---|---|---|---|---|
| Sb67 (the defect's) | 0.00 | 0.00 0.00 0.00 | 0.06 | 0.02 |
| S32 | 2.48 | 1.92 0.00 −1.57 | 0.15 | 0.03 |
| S24 | 2.48 | 1.91 −0.01 1.59 | 0.14 | 0.02 |
| S35 | 2.52 | −1.06 1.69 −1.54 | 0.15 | −0.01 |
| S23 | 2.53 | −1.07 −1.68 1.56 | 0.13 | −0.01 |
| S34 | 2.54 | −1.05 1.69 1.57 | 0.15 | −0.01 |
| S22 | 2.54 | −1.06 −1.69 −1.57 | 0.14 | −0.01 |
| W79 | 3.22 | 2.79 −1.61 0.01 | 0.10 | 0.04 |
| W83 | 3.22 | 2.79 1.61 0.02 | 0.11 | 0.03 |
| W75 | 3.24 | −0.05 3.24 0.00 | 0.10 | 0.05 |
| W84 | 3.24 | −0.08 −3.24 0.01 | 0.09 | 0.05 |
| W77 | 3.33 | −2.89 1.65 0.01 | 0.12 | 0.24 |
| W74 | 3.34 | −2.89 −1.66 −0.01 | 0.11 | 0.23 |
| S57 | 3.91 | 1.76 −3.12 1.56 | 0.04 | 0.00 |

These pairs are much closer than any of their kind in the perfect crystal: Sb–W at 3.22 Å, Sb–W at 3.22 Å, W–Sb at 3.24 Å and Sb–W at 3.24 Å.

VASP's levels round the last filled one were these, in eV.

```
 spin component 1
 k-point     1 :       0.1880    0.1870   -0.4580
  band No.  band energies     occupation
    247       3.5128      1.00000
    248       3.5523      1.00000
    249       3.5857      1.00000
    250       3.6611      1.00000
    251       3.7830      1.00000
    252       3.9596      1.00000
    253       4.7058      0.00000
    254       5.5985      0.00000
    255       5.7441      0.00000
    256       5.8448      0.00000
    257       5.8908      0.00000
    258       5.9289      0.00000
 spin component 2
 k-point     1 :       0.1880    0.1870   -0.4580
  band No.  band energies     occupation
    246       3.4913      1.00000
    247       3.5195      1.00000
    248       3.5625      1.00000
    249       3.5929      1.00000
    250       3.8359      1.00000
    251       3.8738      1.00000
    252       4.2144      0.00000
    253       4.7754      0.00000
    254       5.6740      0.00000
    255       5.8025      0.00000
    256       5.8943      0.00000
    257       5.9298      0.00000
```

The mean potential at the atoms differs from the perfect cell's so that −0.097 eV is added to each, and the perfect cell's highest filled level, 3.543 eV, is taken away. The shares are from VASP's projections on the atoms.

| Spin | Band | Level (eV) | Filling | Atoms spanned | Largest shares |
|---|---|---|---|---|---|
| up | 251 | 0.14 | 1.00 | 12.4 | W83 16%, W79 16%, W75 10% |
| up | 252 | 0.32 | 1.00 | 15 | W84 13%, W79 11%, W75 11% |
| up | 253 | 1.07 | 0.00 | 13.9 | Sb67 16%, S35 9%, S32 8% |
| up | 254 | 1.96 | 0.00 | 16.8 | W77 14%, W74 14%, W75 5% |
| down | 250 | 0.20 | 1.00 | 9.3 | W83 22%, W75 19%, W79 8% |
| down | 251 | 0.23 | 1.00 | 10.8 | W84 19%, W79 18%, W77 8% |
| down | 252 | 0.57 | 0.00 | 10.8 | W77 19%, W74 19%, W84 6% |
| down | 253 | 1.14 | 0.00 | 15.5 | Sb67 14%, S35 8%, S23 8% |
| down | 254 | 2.03 | 0.00 | 26.4 | W75 8%, W84 7%, W82 6% |

E_defect − E_perfect = −1378.0799 − (−1409.9047) = 31.825 eV.

With the second sampling of k the same atoms gave this.

```
   1 F= -.13780598E+04 E0= -.13780598E+04  d E =-.407695E-13  mag=     1.0000
```

There the difference is −1378.0599 − (−1409.8923) = 31.832 eV. The error bar is √(0.008² + 0.019²), which is rounded to 0.02 eV.

Against the pure elements, with E_F = 0, E_f = 31.825 − (−25.543) + (−51.384) = 5.98 ± 0.02 eV. It becomes 5.98 − (−0.71) + (−2.63) = 4.07 eV when fixed by the rival phases.

##### Charge −1, started with one Sb oxidised by two

VASP printed this energy after each step of the relaxation, in eV, and then these last iterations.

```
   1 F= -.13735257E+04 E0= -.13735257E+04  d E =-.119645E-33
   1 F= -.13736403E+04 E0= -.13736403E+04  d E =-.137364E+04
   2 F= -.13737701E+04 E0= -.13737701E+04  d E =-.137377E+04
   3 F= -.13737752E+04 E0= -.13737752E+04  d E =-.137378E+04
   4 F= -.13737870E+04 E0= -.13737870E+04  d E =-.137379E+04
   5 F= -.13737894E+04 E0= -.13737894E+04  d E =-.137379E+04
   6 F= -.13737927E+04 E0= -.13737927E+04  d E =-.137379E+04
   7 F= -.13737896E+04 E0= -.13737896E+04  d E =-.137379E+04
   8 F= -.13737950E+04 E0= -.13737950E+04  d E =-.137380E+04
   1 F= -.13737953E+04 E0= -.13737953E+04  d E =-.103092E-19

       N       E                     dE             d eps       ncg     rms          rms(c)
DAV:   1    -0.137381037348E+04   -0.13738E+04   -0.39968E-01   568   0.131E+00    0.155E+00
DAV:   2    -0.137379911245E+04    0.11261E-01   -0.68616E-02   568   0.599E-01    0.649E-01
DAV:   3    -0.137379549112E+04    0.36213E-02   -0.24840E-02   616   0.322E-01    0.289E-01
DAV:   4    -0.137379552907E+04   -0.37948E-04   -0.11173E-02   648   0.210E-01    0.229E-01
DAV:   5    -0.137379535351E+04    0.17556E-03   -0.23369E-03   632   0.918E-02    0.114E-01
DAV:   6    -0.137379532203E+04    0.31471E-04   -0.26120E-04   312   0.429E-02
   1 F= -.13737953E+04 E0= -.13737953E+04  d E =-.103092E-19

  free  energy   TOTEN  =     -1373.79532203 eV
  energy  without entropy=    -1373.79532203  energy(sigma->0) =    -1373.79532203
```

It has 2 holes more than the nominal charges would give. It started from the atoms of charge −2, with that cation's neighbours drawn in. In 10 steps F fell by 0.27 eV, E0 ended at −1373.7953 eV, and the largest force ended at 0.022 eV/Å. Its electrons are even in number, and this run had no unpaired spins. The relaxation and the second sampling of k took 14 min of wall time on 16 CPU cores.

Its atoms are F 1 to 12, S 13 to 60, Sb 61 to 73 and W 74 to 84. These are the relaxed atoms nearest to the defect, and any others that moved far.

| Atom | From the defect (Å) | Offset x, y, z (Å) | Moved (Å) |
|---|---|---|---|
| Sb67 (the defect's) | 0.00 | 0.00 0.00 0.00 | 0.16 |
| S24 | 2.49 | 1.89 0.08 1.61 | 0.20 |
| S32 | 2.49 | 1.90 0.09 −1.60 | 0.21 |
| S23 | 2.52 | −1.18 −1.60 1.56 | 0.16 |
| S22 | 2.53 | −1.16 −1.61 −1.56 | 0.17 |
| S35 | 2.55 | −1.13 1.72 −1.51 | 0.10 |
| S34 | 2.57 | −1.12 1.73 1.55 | 0.09 |
| W79 | 3.12 | 2.71 −1.53 0.01 | 0.11 |
| W84 | 3.16 | −0.16 −3.15 0.01 | 0.10 |
| W83 | 3.21 | 2.73 1.69 0.02 | 0.12 |
| W75 | 3.31 | −0.14 3.30 0.01 | 0.07 |
| W74 | 3.38 | −2.98 −1.58 −0.01 | 0.13 |
| W77 | 3.42 | −2.96 1.71 0.01 | 0.09 |
| S57 | 3.81 | 1.68 −3.05 1.56 | 0.02 |

These pairs are much closer than any of their kind in the perfect crystal: Sb–W at 3.12 Å, Sb–W at 3.16 Å, Sb–W at 3.21 Å and W–Sb at 3.31 Å.

VASP's levels round the last filled one were these, in eV.

```
 k-point     1 :       0.1880    0.1870   -0.4580
  band No.  band energies     occupation
    247       3.4267      2.00000
    248       3.4717      2.00000
    249       3.6275      2.00000
    250       4.1037      2.00000
    251       4.1694      2.00000
    252       4.4162      2.00000
    253       5.0737      0.00000
    254       5.7132      0.00000
    255       5.7670      0.00000
    256       5.8102      0.00000
    257       5.8622      0.00000
    258       5.9072      0.00000
```

The mean potential at the atoms differs from the perfect cell's so that −0.141 eV is added to each, and the perfect cell's highest filled level, 3.543 eV, is taken away. The shares are from VASP's projections on the atoms.

| Band | Level (eV) | Filling | Atoms spanned | Largest shares |
|---|---|---|---|---|
| 250 | 0.42 | 1.00 | 13.1 | W79 15%, W74 14%, W84 12% |
| 251 | 0.48 | 1.00 | 12.1 | W77 15%, W83 15%, W75 11% |
| 252 | 0.73 | 1.00 | 14.1 | W75 12%, W77 12%, W74 11% |
| 253 | 1.39 | 0.00 | 14.9 | Sb67 15%, S35 9%, W74 8% |
| 254 | 2.03 | 0.00 | 33.8 | Sb64 8%, Sb71 8%, Sb65 6% |

VASP's potentials at the atoms were these, in eV.

```
       1 -80.4638       2 -80.3332       3 -80.4785       4 -80.4602       5 -80.3372
       6 -80.4721       7 -80.4682       8 -80.3445       9 -80.4726      10 -80.4687
      11 -80.3394      12 -80.4648      13 -91.4200      14 -90.3800      15 -90.7512
      16 -91.4990      17 -90.4197      18 -90.3951      19 -90.7649      20 -91.3187
      21 -90.5051      22 -90.2687      23 -90.2715      24 -90.3322      25 -90.4244
      26 -90.4364      27 -91.4761      28 -91.3443      29 -90.3582      30 -91.4129
      31 -90.4637      32 -90.2807      33 -90.4455      34 -90.2481      35 -90.2549
      36 -90.4560      37 -91.4224      38 -90.3740      39 -90.7609      40 -91.5021
      41 -90.4172      42 -90.3980      43 -90.7798      44 -91.3218      45 -90.5029
      46 -90.4511      47 -90.4137      48 -90.4539      49 -90.4404      50 -90.4475
      51 -91.4817      52 -91.3539      53 -90.3605      54 -91.4011      55 -90.4698
      56 -90.4121      57 -90.4380      58 -90.4830      59 -90.4181      60 -90.4592
      61 -95.1782      62 -94.4080      63 -94.4288      64 -94.5633      65 -94.5379
      66 -95.1634      67 -94.0688      68 -95.1687      69 -94.4117      70 -94.4304
      71 -94.5558      72 -94.5381      73 -95.1661      74 -47.1269      75 -47.1256
      76 -47.2831      77 -47.0871      78 -47.2862      79 -47.1323      80 -47.2729
      81 -47.2524      82 -47.2359      83 -47.1072      84 -47.1917
```

The point-charge model gives +0.100 eV for the images. Beyond 5.45 Å the 46 far atoms' potentials differ from the model's by −0.054 V, with a scatter of 0.062 V. So E_corr = 0.100 − (−1)(−0.054) = +0.046 eV.

E_defect − E_perfect = −1373.7953 − (−1409.9047) = 36.109 eV.

With the second sampling of k the same atoms gave this.

```
   1 F= -.13737744E+04 E0= -.13737744E+04  d E =-.483866E-30
```

There the difference is −1373.7743 − (−1409.8923) = 36.118 eV. The error bar is √(0.009² + 0.062² + 0.000²), which is rounded to 0.06 eV.

Against the pure elements, with E_F = 0, E_f = 36.109 + (0.046) − (−25.543) + (−51.384) + (−1)(3.355) = 6.96 ± 0.06 eV. It becomes 6.96 − (−0.71) + (−2.63) = 5.04 eV when fixed by the rival phases.

Another start ended at nearly the same energy, in 83 min of wall time on 16 CPU cores.

```
1 F= -.13737898E+04 E0= -.13737898E+04  d E =-.162384E-26  mag=     0.0000
```

##### Charge −2

VASP printed this energy after each step of the relaxation, in eV, and then these last iterations.

```
   1 F= -.13667812E+04 E0= -.13667812E+04  d E =-.326856E-04  mag=     1.0000
   1 F= -.13682125E+04 E0= -.13682125E+04  d E =-.136821E+04  mag=     1.0000
   2 F= -.13686002E+04 E0= -.13686002E+04  d E =-.136860E+04  mag=     1.0000
   3 F= -.13686682E+04 E0= -.13686682E+04  d E =-.136867E+04  mag=     1.0000
   4 F= -.13687042E+04 E0= -.13687042E+04  d E =-.136870E+04  mag=     1.0000
   5 F= -.13687199E+04 E0= -.13687199E+04  d E =-.136872E+04  mag=     1.0000
   6 F= -.13687263E+04 E0= -.13687263E+04  d E =-.136873E+04  mag=     1.0000
   7 F= -.13687243E+04 E0= -.13687243E+04  d E =-.136872E+04  mag=     1.0000
   8 F= -.13687156E+04 E0= -.13687156E+04  d E =-.136872E+04  mag=     1.0000
   9 F= -.13687256E+04 E0= -.13687256E+04  d E =-.136873E+04  mag=     1.0000
  10 F= -.13687271E+04 E0= -.13687271E+04  d E =-.136873E+04  mag=     1.0000
  11 F= -.13686928E+04 E0= -.13686928E+04  d E =-.136869E+04  mag=     1.0000
  12 F= -.13687313E+04 E0= -.13687313E+04  d E =-.136873E+04  mag=     1.0000
  13 F= -.13687318E+04 E0= -.13687318E+04  d E =-.136873E+04  mag=     1.0000
   1 F= -.13687323E+04 E0= -.13687323E+04  d E =-.727106E-15  mag=     1.0000

       N       E                     dE             d eps       ncg     rms          rms(c)
DAV:   1    -0.136873233935E+04   -0.13687E+04   -0.42781E-05   560   0.103E-02    0.110E-02
DAV:   2    -0.136873234216E+04   -0.28177E-05   -0.13319E-05   560   0.593E-03    0.521E-03
DAV:   3    -0.136873234210E+04    0.68248E-07   -0.57581E-06   560   0.347E-03
   1 F= -.13687323E+04 E0= -.13687323E+04  d E =-.727106E-15  mag=     1.0000

  free  energy   TOTEN  =     -1368.73234210 eV
  energy  without entropy=    -1368.73234210  energy(sigma->0) =    -1368.73234210
```

It has 1 hole more than the nominal charges would give. It started from the perfect crystal's positions, with the bonds round one or two ions bent to hold the extra charge, slightly shaken. In 15 steps F fell by 1.95 eV, E0 ended at −1368.7323 eV, and the largest force ended at 0.107 eV/Å. The cell's moment is 1.00 μB. The relaxation and the second sampling of k took 40 min of wall time on 16 CPU cores.

Its atoms are F 1 to 12, S 13 to 60, Sb 61 to 73 and W 74 to 84. These are the relaxed atoms nearest to the defect, and any others that moved far or hold much spin, with the moments that VASP found in their spheres.

| Atom | From the defect (Å) | Offset x, y, z (Å) | Moved (Å) | Moment (μB) |
|---|---|---|---|---|
| Sb67 (the defect's) | 0.00 | 0.00 0.00 0.00 | 0.11 | 0.09 |
| S32 | 2.54 | 1.95 0.01 −1.63 | 0.23 | 0.06 |
| S24 | 2.55 | 1.93 0.01 1.66 | 0.22 | 0.05 |
| S35 | 2.57 | −1.13 1.70 −1.56 | 0.15 | 0.08 |
| S22 | 2.57 | −1.13 −1.68 −1.59 | 0.18 | 0.05 |
| S23 | 2.58 | −1.15 −1.67 1.59 | 0.17 | 0.07 |
| S34 | 2.60 | −1.12 1.71 1.61 | 0.15 | 0.06 |
| W79 | 3.16 | 2.74 −1.58 0.01 | 0.10 | 0.00 |
| W83 | 3.17 | 2.74 1.61 0.03 | 0.09 | 0.01 |
| W84 | 3.21 | −0.15 −3.21 0.01 | 0.10 | −0.02 |
| W75 | 3.24 | −0.13 3.23 0.02 | 0.07 | −0.01 |
| W74 | 3.36 | −2.94 −1.63 0.00 | 0.12 | 0.04 |
| W77 | 3.36 | −2.94 1.64 0.02 | 0.09 | 0.04 |
| S57 | 3.86 | 1.70 −3.10 1.56 | 0.04 | 0.00 |

These pairs are much closer than any of their kind in the perfect crystal: Sb–W at 3.16 Å, Sb–W at 3.17 Å, Sb–W at 3.21 Å and W–Sb at 3.24 Å.

VASP's levels round the last filled one were these, in eV.

```
 spin component 1
 k-point     1 :       0.1880    0.1870   -0.4580
  band No.  band energies     occupation
    248       3.6070      1.00000
    249       3.8175      1.00000
    250       4.3803      1.00000
    251       4.4093      1.00000
    252       4.6710      1.00000
    253       5.0370      1.00000
    254       5.5889      0.00000
    255       5.6483      0.00000
    256       5.7130      0.00000
    257       5.7397      0.00000
    258       5.7658      0.00000
    259       5.8286      0.00000
 spin component 2
 k-point     1 :       0.1880    0.1870   -0.4580
  band No.  band energies     occupation
    247       3.5479      1.00000
    248       3.6207      1.00000
    249       3.8369      1.00000
    250       4.4651      1.00000
    251       4.4927      1.00000
    252       4.7322      1.00000
    253       5.2862      0.00000
    254       5.5981      0.00000
    255       5.6532      0.00000
    256       5.7193      0.00000
    257       5.7487      0.00000
    258       5.7794      0.00000
```

The mean potential at the atoms differs from the perfect cell's so that −0.170 eV is added to each, and the perfect cell's highest filled level, 3.543 eV, is taken away. The shares are from VASP's projections on the atoms.

| Spin | Band | Level (eV) | Filling | Atoms spanned | Largest shares |
|---|---|---|---|---|---|
| up | 249 | 0.10 | 1.00 | 16.8 | W82 15%, W76 8%, W81 8% |
| up | 250 | 0.67 | 1.00 | 13.2 | W74 17%, W79 10%, W77 9% |
| up | 251 | 0.70 | 1.00 | 13.1 | W83 15%, W79 12%, W77 12% |
| up | 252 | 0.96 | 1.00 | 14.4 | W75 11%, W84 11%, W79 10% |
| up | 253 | 1.32 | 1.00 | 15.8 | Sb67 13%, S35 9%, S23 8% |
| up | 254 | 1.88 | 0.00 | 25.1 | Sb64 10%, Sb71 9%, Sb72 7% |
| up | 255 | 1.93 | 0.00 | 17.5 | Sb70 11%, Sb63 11%, Sb64 10% |
| up | 256 | 2.00 | 0.00 | 20.6 | Sb69 10%, Sb65 9%, Sb72 8% |
| up | 257 | 2.03 | 0.00 | 24.5 | Sb64 9%, Sb72 7%, Sb65 7% |
| up | 258 | 2.05 | 0.00 | 22.5 | Sb72 13%, Sb71 11%, Sb65 6% |
| down | 249 | 0.12 | 1.00 | 16.9 | W82 14%, W76 8%, W81 8% |
| down | 250 | 0.75 | 1.00 | 13 | W74 16%, W84 11%, W79 10% |
| down | 251 | 0.78 | 1.00 | 12 | W83 16%, W79 13%, W77 11% |
| down | 252 | 1.02 | 1.00 | 13.7 | W77 13%, W74 13%, W75 10% |
| down | 253 | 1.57 | 0.00 | 16.8 | Sb67 13%, S35 9%, S23 8% |
| down | 254 | 1.88 | 0.00 | 25.2 | Sb64 11%, Sb71 9%, Sb72 6% |
| down | 255 | 1.94 | 0.00 | 17.3 | Sb63 11%, Sb70 11%, Sb64 10% |
| down | 256 | 2.01 | 0.00 | 19.8 | Sb69 11%, Sb65 10%, Sb72 8% |
| down | 257 | 2.04 | 0.00 | 26.4 | Sb64 9%, Sb65 7%, Sb63 6% |

VASP's potentials at the atoms were these, in eV.

```
       1 -80.6559       2 -80.5247       3 -80.6561       4 -80.6484       5 -80.5414
       6 -80.6688       7 -80.6614       8 -80.5407       9 -80.6558      10 -80.6588
      11 -80.5355      12 -80.6274      13 -91.5362      14 -90.5049      15 -90.8743
      16 -91.6141      17 -90.5640      18 -90.5291      19 -90.8901      20 -91.3735
      21 -90.3038      22 -89.8145      23 -89.7737      24 -89.8564      25 -90.2076
      26 -90.2309      27 -91.5756      28 -91.4623      29 -90.4629      30 -91.5150
      31 -90.2658      32 -89.7962      33 -90.2300      34 -89.8196      35 -89.7878
      36 -90.2446      37 -91.5505      38 -90.5142      39 -90.8760      40 -91.6302
      41 -90.5486      42 -90.5078      43 -90.9175      44 -91.4376      45 -90.2942
      46 -90.2510      47 -90.2020      48 -90.2350      49 -90.2250      50 -90.2346
      51 -91.5720      52 -91.4735      53 -90.4587      54 -91.5145      55 -90.2611
      56 -90.1870      57 -90.2161      58 -90.2898      59 -90.2111      60 -90.2503
      61 -95.3791      62 -94.5250      63 -94.5463      64 -94.7005      65 -94.6575
      66 -95.3765      67 -93.3686      68 -95.3734      69 -94.5227      70 -94.5602
      71 -94.7064      72 -94.6421      73 -95.3663      74 -46.8218      75 -46.9120
      76 -47.0402      77 -46.8319      78 -47.0420      79 -46.8619      80 -47.0458
      81 -47.0279      82 -47.0122      83 -46.8650      84 -46.9350
```

The point-charge model gives +0.400 eV for the images. Beyond 5.45 Å the 46 far atoms' potentials differ from the model's by −0.082 V, with a scatter of 0.094 V. So E_corr = 0.400 − (−2)(−0.082) = +0.235 eV.

E_defect − E_perfect = −1368.7323 − (−1409.9047) = 41.172 eV.

With the second sampling of k the same atoms gave this.

```
   1 F= -.13687060E+04 E0= -.13687060E+04  d E =-.498519E-12  mag=     1.0000
```

There the difference is −1368.7060 − (−1409.8923) = 41.186 eV. The error bar is √(0.014² + 0.188² + 0.006²), which is rounded to 0.19 eV.

Against the pure elements, with E_F = 0, E_f = 41.172 + (0.235) − (−25.543) + (−51.384) + (−2)(3.355) = 8.86 ± 0.19 eV. It becomes 8.86 − (−0.71) + (−2.63) = 6.94 eV when fixed by the rival phases.

##### Charge −3

VASP printed this energy after each step of the relaxation, in eV, and then these last iterations.

```
   1 F= -.13614896E+04 E0= -.13614813E+04  d E =-.165713E-01
   1 F= -.13630154E+04 E0= -.13630154E+04  d E =-.136302E+04
   2 F= -.13633863E+04 E0= -.13633863E+04  d E =-.136339E+04
   3 F= -.13634713E+04 E0= -.13634713E+04  d E =-.136347E+04
   4 F= -.13635090E+04 E0= -.13635090E+04  d E =-.136351E+04
   5 F= -.13635362E+04 E0= -.13635362E+04  d E =-.136354E+04
   6 F= -.13635483E+04 E0= -.13635483E+04  d E =-.136355E+04
   7 F= -.13635521E+04 E0= -.13635521E+04  d E =-.136355E+04
   8 F= -.13635534E+04 E0= -.13635534E+04  d E =-.136355E+04
   9 F= -.13635544E+04 E0= -.13635544E+04  d E =-.136355E+04
  10 F= -.13635560E+04 E0= -.13635560E+04  d E =-.136356E+04
   1 F= -.13635571E+04 E0= -.13635571E+04  d E =-.684353E-28
   1 F= -.13635508E+04 E0= -.13635508E+04  d E =-.112540E-17
   1 F= -.13635580E+04 E0= -.13635580E+04  d E =-.607616E-32

       N       E                     dE             d eps       ncg     rms          rms(c)
...
DAV:   6    -0.136356619707E+04    0.17104E-01   -0.13954E-01   640   0.868E-01    0.137E+00
DAV:   7    -0.136356116726E+04    0.50298E-02   -0.38065E-02   616   0.430E-01    0.710E-01
DAV:   8    -0.136355851422E+04    0.26530E-02   -0.11145E-02   648   0.215E-01    0.369E-01
DAV:   9    -0.136355801797E+04    0.49625E-03   -0.49109E-03   704   0.173E-01    0.220E-01
DAV:  10    -0.136355807007E+04   -0.52099E-04   -0.18074E-03   560   0.914E-02    0.150E-01
DAV:  11    -0.136355801148E+04    0.58587E-04   -0.30006E-04   320   0.454E-02
   1 F= -.13635580E+04 E0= -.13635580E+04  d E =-.607616E-32

  free  energy   TOTEN  =     -1363.55801148 eV
  energy  without entropy=    -1363.55801148  energy(sigma->0) =    -1363.55801148
```

At this charge every ion could keep its nominal one. It started from the perfect crystal's positions, slightly shaken. In 14 steps F fell by 2.07 eV, E0 ended at −1363.5580 eV, and the largest force ended at 0.027 eV/Å. Its electrons are even in number, and this run had no unpaired spins. The relaxation and the second sampling of k took 21 min of wall time on 16 CPU cores.

Its atoms are F 1 to 12, S 13 to 60, Sb 61 to 73 and W 74 to 84. These are the relaxed atoms nearest to the defect, and any others that moved far.

| Atom | From the defect (Å) | Offset x, y, z (Å) | Moved (Å) |
|---|---|---|---|
| Sb67 (the defect's) | 0.00 | 0.00 0.00 0.00 | 0.08 |
| S32 | 2.58 | 1.98 −0.01 −1.65 | 0.24 |
| S22 | 2.58 | −1.11 −1.71 −1.59 | 0.22 |
| S35 | 2.58 | −1.12 1.71 −1.58 | 0.16 |
| S24 | 2.61 | 1.96 −0.01 1.73 | 0.26 |
| S23 | 2.63 | −1.14 −1.72 1.64 | 0.24 |
| S34 | 2.64 | −1.11 1.71 1.67 | 0.19 |
| W83 | 3.17 | 2.75 1.57 0.05 | 0.09 |
| W79 | 3.17 | 2.75 −1.58 0.04 | 0.10 |
| W75 | 3.22 | −0.12 3.22 0.04 | 0.07 |
| W84 | 3.23 | −0.15 −3.22 0.03 | 0.14 |
| W77 | 3.34 | −2.92 1.62 0.04 | 0.10 |
| W74 | 3.35 | −2.92 −1.64 0.01 | 0.14 |
| S25 | 3.85 | 1.72 3.09 −1.51 | 0.11 |
| Sb72 | 5.64 | 3.13 1.03 4.58 | 0.35 |
| S29 | 7.18 | 2.95 −0.47 6.53 | 0.34 |

These pairs are much closer than any of their kind in the perfect crystal: Sb–W at 3.17 Å, Sb–W at 3.17 Å, W–Sb at 3.22 Å and Sb–W at 3.23 Å.

VASP's levels round the last filled one were these, in eV.

```
 k-point     1 :       0.1880    0.1870   -0.4580
  band No.  band energies     occupation
    248       3.6870      2.00000
    249       3.8622      2.00000
    250       4.4894      2.00000
    251       4.5267      2.00000
    252       4.7522      2.00000
    253       5.0410      2.00000
    254       5.4972      0.00000
    255       5.5273      0.00000
    256       5.6201      0.00000
    257       5.6725      0.00000
    258       5.7557      0.00000
    259       5.7903      0.00000
```

The mean potential at the atoms differs from the perfect cell's so that −0.186 eV is added to each, and the perfect cell's highest filled level, 3.543 eV, is taken away. The shares are from VASP's projections on the atoms.

| Band | Level (eV) | Filling | Atoms spanned | Largest shares |
|---|---|---|---|---|
| 249 | 0.13 | 1.00 | 17.7 | W82 14%, W76 9%, W81 8% |
| 250 | 0.76 | 1.00 | 13.1 | W74 15%, W77 11%, W75 11% |
| 251 | 0.80 | 1.00 | 12.1 | W83 17%, W79 15%, W84 10% |
| 252 | 1.02 | 1.00 | 14.6 | W77 10%, W74 10%, W84 10% |
| 253 | 1.31 | 1.00 | 17.6 | Sb67 11%, S23 9%, W77 8% |
| 254 | 1.77 | 0.00 | 21.4 | Sb64 12%, Sb71 10%, Sb72 9% |
| 255 | 1.80 | 0.00 | 14.3 | Sb64 13%, Sb70 12%, Sb63 11% |
| 256 | 1.89 | 0.00 | 19.8 | Sb72 16%, Sb64 11%, S14 5% |
| 257 | 1.94 | 0.00 | 19.1 | Sb71 16%, S38 6%, Sb70 6% |
| 258 | 2.03 | 0.00 | 15 | Sb65 13%, Sb72 11%, Sb69 11% |

VASP's potentials at the atoms were these, in eV.

```
       1 -80.6979       2 -80.5625       3 -80.7322       4 -80.5868       5 -80.5870
       6 -80.7180       7 -80.7394       8 -80.6191       9 -80.6931      10 -80.6825
      11 -80.5536      12 -80.5104      13 -91.6371      14 -90.5938      15 -90.8686
      16 -91.7001      17 -90.6700      18 -90.4925      19 -91.0005      20 -90.9810
      21 -90.2931      22 -89.7125      23 -89.4928      24 -89.7772      25 -90.2013
      26 -90.2082      27 -91.5077      28 -91.4995      29 -90.3354      30 -91.4586
      31 -90.2569      32 -89.5686      33 -90.1949      34 -89.6480      35 -89.5904
      36 -90.2313      37 -91.6533      38 -90.6117      39 -90.8227      40 -91.7239
      41 -90.6593      42 -90.4289      43 -91.0381      44 -91.3508      45 -90.2872
      46 -90.2449      47 -90.1847      48 -90.2153      49 -90.2075      50 -90.2153
      51 -91.3982      52 -91.5415      53 -90.3405      54 -91.4907      55 -90.2576
      56 -90.1616      57 -90.1889      58 -90.3186      59 -90.2043      60 -90.2376
      61 -95.4729      62 -94.4641      63 -94.6603      64 -94.8120      65 -94.5837
      66 -95.4047      67 -93.0292      68 -95.4502      69 -94.4339      70 -94.6808
      71 -94.8196      72 -94.4160      73 -95.3501      74 -46.7587      75 -46.9065
      76 -47.0016      77 -46.7704      78 -47.0002      79 -46.8250      80 -47.0053
      81 -46.9953      82 -46.9955      83 -46.8418      84 -46.9083
```

The point-charge model gives +0.900 eV for the images. Beyond 5.45 Å the 45 far atoms' potentials differ from the model's by −0.234 V, with a scatter of 0.186 V. So E_corr = 0.900 − (−3)(−0.234) = +0.197 eV.

E_defect − E_perfect = −1363.5580 − (−1409.9047) = 46.347 eV.

With the second sampling of k the same atoms gave this.

```
   1 F= -.13635307E+04 E0= -.13635307E+04  d E =-.668034E-30
```

There the difference is −1363.5307 − (−1409.8923) = 46.362 eV. The error bar is √(0.015² + 0.557² + 0.001²), which is rounded to 0.56 eV.

Against the pure elements, with E_F = 0, E_f = 46.347 + (0.197) − (−25.543) + (−51.384) + (−3)(3.355) = 10.64 ± 0.56 eV. It becomes 10.64 − (−0.71) + (−2.63) = 8.72 eV when fixed by the rival phases.

##### Its transition levels

Its lowest states cross where E_F = (5.98 − (5.60))/1 = 0.39 eV, from +1 to 0, E_F = (6.96 − (5.98))/1 = 0.98 eV, from 0 to −1 and E_F = (10.64 − (6.96))/2 = 1.84 eV, from −1 to −3.

#### The Sb-on-S antisite, on site S4

##### Charge +1

VASP printed this energy after each step of the relaxation, in eV, and then these last iterations.

```
   1 F= -.14289380E+04 E0= -.14289380E+04  d E =-.344099E-16
   1 F= -.14312266E+04 E0= -.14312266E+04  d E =-.143123E+04
   2 F= -.14315624E+04 E0= -.14315624E+04  d E =-.143156E+04
   3 F= -.14316333E+04 E0= -.14316333E+04  d E =-.143163E+04
   4 F= -.14316749E+04 E0= -.14316749E+04  d E =-.143167E+04
   5 F= -.14316995E+04 E0= -.14316995E+04  d E =-.143170E+04
   6 F= -.14317117E+04 E0= -.14317117E+04  d E =-.143171E+04
   7 F= -.14317194E+04 E0= -.14317194E+04  d E =-.143172E+04
   8 F= -.14317260E+04 E0= -.14317260E+04  d E =-.143173E+04
   9 F= -.14317297E+04 E0= -.14317297E+04  d E =-.143173E+04
  10 F= -.14317330E+04 E0= -.14317330E+04  d E =-.143173E+04
  11 F= -.14317343E+04 E0= -.14317343E+04  d E =-.143173E+04
   1 F= -.14317353E+04 E0= -.14317353E+04  d E =-.384898E-26
   1 F= -.14317001E+04 E0= -.14317001E+04  d E =-.778238E-26
   1 F= -.14317340E+04 E0= -.14317340E+04  d E =-.338624E-30

       N       E                     dE             d eps       ncg     rms          rms(c)
DAV:   1    -0.143173398999E+04   -0.14317E+04   -0.34915E-04   312   0.358E-02    0.205E-02
DAV:   2    -0.143173399578E+04   -0.57893E-05   -0.84782E-05   312   0.185E-02    0.120E-02
DAV:   3    -0.143173399828E+04   -0.25005E-05   -0.32658E-05   312   0.960E-03
   1 F= -.14317340E+04 E0= -.14317340E+04  d E =-.338624E-30

  free  energy   TOTEN  =     -1431.73399828 eV
  energy  without entropy=    -1431.73399828  energy(sigma->0) =    -1431.73399828
```

It started from the perfect crystal's positions, slightly shaken. In 15 steps F fell by 2.80 eV, E0 ended at −1431.7340 eV, and the largest force ended at 0.077 eV/Å. Its electrons are even in number, and this run had no unpaired spins. The relaxation and the second sampling of k took 27 min of wall time on 16 CPU cores.

Its atoms are F 1 to 12, S 13 to 59, Sb 60 to 72 and W 73 to 84. These are the relaxed atoms nearest to the defect, and any others that moved far.

| Atom | From the defect (Å) | Offset x, y, z (Å) | Moved (Å) |
|---|---|---|---|
| Sb60 (the defect's) | 0.00 | 0.00 0.00 0.00 | 0.79 |
| S13 | 2.40 | 2.40 0.07 −0.18 | 0.46 |
| S27 | 2.44 | −0.01 2.07 −1.30 | 0.27 |
| F4 | 3.39 | −1.29 −0.43 −3.10 | 0.18 |
| S36 | 3.47 | −3.45 0.29 0.03 | 0.11 |
| S18 | 3.49 | 2.96 −1.81 0.32 | 0.68 |
| S14 | 3.49 | 0.08 −3.14 −1.52 | 0.66 |
| F6 | 3.53 | 1.34 −0.55 −3.22 | 0.02 |
| S48 | 3.65 | −1.49 0.58 3.28 | 0.03 |
| S34 | 3.66 | 1.25 −0.99 3.29 | 0.04 |
| S42 | 3.91 | −3.50 −1.73 0.19 | 0.30 |
| S30 | 4.12 | 1.26 2.16 3.27 | 0.03 |
| Sb70 | 4.22 | −0.12 4.22 0.03 | 0.18 |
| S55 | 4.42 | −1.50 −2.56 3.28 | 0.04 |
| S37 | 5.86 | 0.05 5.49 −2.05 | 0.34 |

VASP's levels round the last filled one were these, in eV.

```
 k-point     1 :       0.1880    0.1870   -0.4580
  band No.  band energies     occupation
    246       3.2696      2.00000
    247       3.2861      2.00000
    248       3.3548      2.00000
    249       3.5344      2.00000
    250       3.7305      2.00000
    251       3.7584      2.00000
    252       4.2991      0.00000
    253       5.7023      0.00000
    254       5.7651      0.00000
    255       5.7958      0.00000
    256       5.8416      0.00000
    257       5.8786      0.00000
```

The mean potential at the atoms differs from the perfect cell's so that −0.106 eV is added to each, and the perfect cell's highest filled level, 3.543 eV, is taken away. The shares are from VASP's projections on the atoms.

| Band | Level (eV) | Filling | Atoms spanned | Largest shares |
|---|---|---|---|---|
| 251 | 0.11 | 1.00 | 6.8 | S29 28%, S50 22%, S38 9% |
| 252 | 0.65 | 0.00 | 4.4 | Sb60 45%, S13 13%, S14 5% |
| 253 | 2.05 | 0.00 | 27.2 | Sb64 11%, Sb70 6%, Sb69 5% |

VASP's potentials at the atoms were these, in eV.

```
       1 -80.1153       2 -80.1753       3 -80.1662       4 -80.2044       5 -79.9479
       6 -80.1451       7 -80.1564       8 -80.0887       9 -80.2132      10 -80.0744
      11 -80.0067      12 -80.1448      13 -91.4903      14 -90.5300      15 -90.4111
      16 -90.3438      17 -90.0358      18 -90.8364      19 -90.9708      20 -90.8276
      21 -90.8153      22 -90.7294      23 -90.7522      24 -90.7757      25 -90.7386
      26 -91.1484      27 -90.6914      28 -89.9904      29 -91.0752      30 -90.8599
      31 -90.7793      32 -90.7352      33 -90.7859      34 -90.8843      35 -90.7580
      36 -91.4005      37 -90.4207      38 -90.4122      39 -91.4840      40 -90.3499
      41 -90.0178      42 -90.7153      43 -91.0006      44 -90.8446      45 -90.7991
      46 -90.7267      47 -90.7621      48 -90.9067      49 -90.7362      50 -91.1275
      51 -91.2322      52 -89.9836      53 -91.0738      54 -90.7782      55 -90.7883
      56 -90.7272      57 -90.7802      58 -90.7595      59 -90.7519      60 -94.9251
      61 -94.8463      62 -94.0354      63 -94.5338      64 -94.5490      65 -94.1569
      66 -94.8183      67 -94.8970      68 -94.0268      69 -94.3941      70 -94.6083
      71 -94.1404      72 -94.7891      73 -47.6692      74 -47.7004      75 -47.6712
      76 -47.7030      77 -47.6782      78 -47.7058      79 -47.6554      80 -47.6995
      81 -47.6691      82 -47.6884      83 -47.6657      84 -47.6929
```

The point-charge model gives +0.100 eV for the images. Beyond 5.45 Å the 51 far atoms' potentials differ from the model's by −0.033 V, with a scatter of 0.069 V. So E_corr = 0.100 − (+1)(−0.033) = +0.133 eV.

E_defect − E_perfect = −1431.7340 − (−1409.9047) = −21.829 eV.

With the second sampling of k the same atoms gave this.

```
   1 F= -.14317323E+04 E0= -.14317323E+04  d E =-.565499E-13
```

There the difference is −1431.7323 − (−1409.8923) = −21.840 eV. The error bar is √(0.011² + 0.069² + 0.003²), which is rounded to 0.07 eV.

Against the pure elements, with E_F = 0, E_f = −21.829 + (0.133) − (−25.543) + (−7.878) + (+1)(3.355) = −0.68 ± 0.07 eV. It becomes −0.68 − (−0.71) + (0.05) = 0.09 eV when fixed by the rival phases.

##### Charge 0

VASP printed this energy after each step of the relaxation, in eV, and then these last iterations.

```
   1 F= -.14273418E+04 E0= -.14273418E+04  d E =-.142472E-13  mag=     1.0000
   1 F= -.14275194E+04 E0= -.14275194E+04  d E =-.142752E+04  mag=     1.0000
   2 F= -.14275820E+04 E0= -.14275820E+04  d E =-.142758E+04  mag=     1.0000
   3 F= -.14276127E+04 E0= -.14276127E+04  d E =-.142761E+04  mag=     1.0000
   4 F= -.14276230E+04 E0= -.14276230E+04  d E =-.142762E+04  mag=     1.0000
   5 F= -.14276283E+04 E0= -.14276283E+04  d E =-.142763E+04  mag=     1.0000
   6 F= -.14276296E+04 E0= -.14276296E+04  d E =-.142763E+04  mag=     1.0000
   7 F= -.14276292E+04 E0= -.14276292E+04  d E =-.142763E+04  mag=     1.0000
   8 F= -.14276294E+04 E0= -.14276294E+04  d E =-.142763E+04  mag=     1.0000
   9 F= -.14276076E+04 E0= -.14276076E+04  d E =-.142761E+04  mag=     1.0000
  10 F= -.14276301E+04 E0= -.14276301E+04  d E =-.142763E+04  mag=     1.0000
  11 F= -.14276324E+04 E0= -.14276324E+04  d E =-.142763E+04  mag=     1.0000
  12 F= -.14276334E+04 E0= -.14276334E+04  d E =-.142763E+04  mag=     1.0000
   1 F= -.14276361E+04 E0= -.14276361E+04  d E =-.109225E-23  mag=     1.0000
   1 F= -.14276307E+04 E0= -.14276307E+04  d E =-.618222E-27  mag=     1.0000

       N       E                     dE             d eps       ncg     rms          rms(c)
DAV:   1    -0.142763069278E+04   -0.14276E+04   -0.66663E-04   624   0.565E-02    0.415E-02
DAV:   2    -0.142763071439E+04   -0.21610E-04   -0.20905E-04   600   0.290E-02    0.237E-02
DAV:   3    -0.142763071379E+04    0.60700E-06   -0.69957E-05   576   0.141E-02
   1 F= -.14276307E+04 E0= -.14276307E+04  d E =-.618222E-27  mag=     1.0000

  free  energy   TOTEN  =     -1427.63071379 eV
  energy  without entropy=    -1427.63071379  energy(sigma->0) =    -1427.63071379
```

It started from PET-MAD's structure, slightly shaken. In 15 steps F fell by 0.29 eV, E0 ended at −1427.6307 eV, and the largest force ended at 0.066 eV/Å. The cell's moment is 1.00 μB. The relaxation and the second sampling of k took 60 min of wall time on 16 CPU cores.

Its atoms are F 1 to 12, S 13 to 59, Sb 60 to 72 and W 73 to 84. These are the relaxed atoms nearest to the defect, and any others that moved far or hold much spin, with the moments that VASP found in their spheres.

| Atom | From the defect (Å) | Offset x, y, z (Å) | Moved (Å) | Moment (μB) |
|---|---|---|---|---|
| Sb60 (the defect's) | 0.00 | 0.00 0.00 0.00 | 0.43 | 0.33 |
| S27 | 2.47 | −0.02 1.93 −1.54 | 0.12 | 0.00 |
| S13 | 2.47 | 2.46 −0.18 0.00 | 0.38 | 0.04 |
| S36 | 3.31 | −3.31 −0.11 0.11 | 0.10 | 0.00 |
| S18 | 3.45 | 2.64 −2.19 0.38 | 0.37 | 0.01 |
| F4 | 3.56 | −1.32 −0.87 −3.19 | 0.03 | 0.00 |
| F6 | 3.58 | 1.33 −0.92 −3.19 | 0.05 | 0.00 |
| S48 | 3.71 | −1.50 0.24 3.38 | 0.02 | 0.01 |
| S34 | 3.85 | 1.25 −1.33 3.39 | 0.01 | 0.00 |
| S42 | 3.89 | −3.24 −2.13 0.32 | 0.09 | 0.00 |
| Sb70 | 3.92 | −0.13 3.92 −0.03 | 0.08 | 0.02 |
| S30 | 4.03 | 1.27 1.82 3.37 | 0.01 | 0.01 |
| S14 | 4.31 | 0.02 −3.91 −1.82 | 0.12 | 0.01 |
| Sb67 | 4.33 | −2.71 1.46 −3.06 | 0.05 | 0.00 |

VASP's levels round the last filled one were these, in eV.

```
 spin component 1
 k-point     1 :       0.1880    0.1870   -0.4580
  band No.  band energies     occupation
    247       3.2302      1.00000
    248       3.4534      1.00000
    249       3.5333      1.00000
    250       3.6016      1.00000
    251       3.6282      1.00000
    252       4.0738      1.00000
    253       5.7673      0.00000
    254       5.7961      0.00000
    255       5.8173      0.00000
    256       5.8547      0.00000
    257       5.8735      0.00000
    258       5.9288      0.00000
 spin component 2
 k-point     1 :       0.1880    0.1870   -0.4580
  band No.  band energies     occupation
    246       3.2272      1.00000
    247       3.2407      1.00000
    248       3.4614      1.00000
    249       3.5440      1.00000
    250       3.6045      1.00000
    251       3.6327      1.00000
    252       5.1704      0.00000
    253       5.7709      0.00000
    254       5.8028      0.00000
    255       5.8302      0.00000
    256       5.8598      0.00000
    257       5.8912      0.00000
```

The mean potential at the atoms differs from the perfect cell's so that −0.101 eV is added to each, and the perfect cell's highest filled level, 3.543 eV, is taken away. The shares are from VASP's projections on the atoms.

| Spin | Band | Level (eV) | Filling | Atoms spanned | Largest shares |
|---|---|---|---|---|---|
| up | 252 | 0.43 | 1.00 | 4.5 | Sb60 43%, S13 18%, S18 4% |
| up | 253 | 2.12 | 0.00 | 30.6 | W76 7%, W78 6%, W84 6% |
| down | 251 | −0.01 | 1.00 | 27.2 | S29 9%, S53 9%, S50 7% |
| down | 252 | 1.53 | 0.00 | 4.1 | Sb60 48%, S13 8%, Sb70 5% |

E_defect − E_perfect = −1427.6307 − (−1409.9047) = −17.726 eV.

With the second sampling of k the same atoms gave this.

```
   1 F= -.14276281E+04 E0= -.14276281E+04  d E =-.311812E-12  mag=     1.0000
```

There the difference is −1427.6281 − (−1409.8923) = −17.736 eV. The error bar is √(0.010² + 0.009²), which is rounded to 0.02 eV.

Against the pure elements, with E_F = 0, E_f = −17.726 − (−25.543) + (−7.878) = −0.06 ± 0.02 eV. It becomes −0.06 − (−0.71) + (0.05) = 0.70 eV when fixed by the rival phases.

##### Charge −1

VASP printed this energy after each step of the relaxation, in eV, and then these last iterations.

```
   1 F= -.14195647E+04 E0= -.14195647E+04  d E =-.177953E-19
   1 F= -.14220403E+04 E0= -.14220403E+04  d E =-.142204E+04
   2 F= -.14224672E+04 E0= -.14224672E+04  d E =-.142247E+04
   3 F= -.14226393E+04 E0= -.14226393E+04  d E =-.142264E+04
   4 F= -.14226778E+04 E0= -.14226778E+04  d E =-.142268E+04
   5 F= -.14227010E+04 E0= -.14227010E+04  d E =-.142270E+04
   6 F= -.14227093E+04 E0= -.14227093E+04  d E =-.142271E+04
   7 F= -.14227142E+04 E0= -.14227142E+04  d E =-.142271E+04
   8 F= -.14227163E+04 E0= -.14227163E+04  d E =-.142272E+04
   9 F= -.14227173E+04 E0= -.14227173E+04  d E =-.142272E+04
   1 F= -.14227178E+04 E0= -.14227178E+04  d E =-.276801E-34

       N       E                     dE             d eps       ncg     rms          rms(c)
...
DAV:   2    -0.142274201554E+04    0.36607E-01   -0.22344E-01   536   0.102E+00    0.112E+00
DAV:   3    -0.142271741916E+04    0.24596E-01   -0.80465E-02   576   0.686E-01    0.413E-01
DAV:   4    -0.142271846689E+04   -0.10477E-02   -0.48878E-02   632   0.447E-01    0.360E-01
DAV:   5    -0.142271821067E+04    0.25622E-03   -0.37886E-03   624   0.143E-01    0.261E-01
DAV:   6    -0.142271786278E+04    0.34789E-03   -0.40534E-03   584   0.160E-01    0.123E-01
DAV:   7    -0.142271777858E+04    0.84206E-04   -0.46505E-04   384   0.517E-02
   1 F= -.14227178E+04 E0= -.14227178E+04  d E =-.276801E-34

  free  energy   TOTEN  =     -1422.71777858 eV
  energy  without entropy=    -1422.71777858  energy(sigma->0) =    -1422.71777858
```

It started from the perfect crystal's positions, slightly shaken. In 11 steps F fell by 3.15 eV, E0 ended at −1422.7178 eV, and the largest force ended at 0.016 eV/Å. Its electrons are even in number, and this run had no unpaired spins. The relaxation and the second sampling of k took 35 min of wall time on 16 CPU cores.

Its atoms are F 1 to 12, S 13 to 59, Sb 60 to 72 and W 73 to 84. These are the relaxed atoms nearest to the defect, and any others that moved far.

| Atom | From the defect (Å) | Offset x, y, z (Å) | Moved (Å) |
|---|---|---|---|
| Sb60 (the defect's) | 0.00 | 0.00 0.00 0.00 | 0.26 |
| S27 | 2.52 | 0.03 1.48 −2.04 | 0.42 |
| S13 | 2.52 | 2.46 −0.52 −0.04 | 0.23 |
| Sb70 | 3.25 | −0.02 3.23 −0.30 | 0.32 |
| S36 | 3.28 | −3.23 −0.55 −0.09 | 0.09 |
| S48 | 3.50 | −1.41 −0.24 3.19 | 0.02 |
| S18 | 3.67 | 2.63 −2.55 0.22 | 0.27 |
| S30 | 3.71 | 1.36 1.34 3.19 | 0.02 |
| F4 | 3.87 | −1.24 −1.36 −3.40 | 0.04 |
| S34 | 3.91 | 1.33 −1.79 3.20 | 0.02 |
| F6 | 3.94 | 1.42 −1.40 −3.39 | 0.05 |
| S42 | 4.05 | −3.14 −2.55 0.18 | 0.09 |
| Sb67 | 4.31 | −2.61 1.00 −3.28 | 0.07 |
| Sb61 | 4.40 | 2.82 0.98 −3.23 | 0.06 |

VASP's levels round the last filled one were these, in eV.

```
 k-point     1 :       0.1880    0.1870   -0.4580
  band No.  band energies     occupation
    247       3.4237      2.00000
    248       3.4652      2.00000
    249       3.5144      2.00000
    250       3.5569      2.00000
    251       3.7910      2.00000
    252       4.6245      2.00000
    253       5.6563      0.00000
    254       5.6784      0.00000
    255       5.6939      0.00000
    256       5.7351      0.00000
    257       5.7762      0.00000
    258       5.7835      0.00000
```

The mean potential at the atoms differs from the perfect cell's so that −0.079 eV is added to each, and the perfect cell's highest filled level, 3.543 eV, is taken away. The shares are from VASP's projections on the atoms.

| Band | Level (eV) | Filling | Atoms spanned | Largest shares |
|---|---|---|---|---|
| 251 | 0.17 | 1.00 | 8.3 | S36 24%, S39 18%, S37 12% |
| 252 | 1.00 | 1.00 | 4.5 | Sb60 43%, S37 15%, Sb70 8% |
| 253 | 2.03 | 0.00 | 24.7 | W76 9%, W77 8%, W78 7% |

VASP's potentials at the atoms were these, in eV.

```
       1 -80.0667       2 -79.9775       3 -80.0869       4 -80.1673       5 -80.0759
       6 -80.1645       7 -79.9877       8 -79.9714       9 -79.9762      10 -80.0785
      11 -79.9456      12 -80.0958      13 -90.3193      14 -89.8377      15 -90.6956
      16 -89.9437      17 -90.3147      18 -90.1742      19 -91.2252      20 -90.9894
      21 -90.9773      22 -90.9776      23 -91.0029      24 -90.9401      25 -90.9692
      26 -91.4506      27 -90.2670      28 -90.2895      29 -91.3584      30 -90.9613
      31 -90.9405      32 -90.9760      33 -91.0322      34 -90.9704      35 -90.9973
      36 -91.0565      37 -89.4036      38 -90.6697      39 -91.0778      40 -89.9565
      41 -90.3192      42 -90.3779      43 -91.2264      44 -90.9734      45 -90.9684
      46 -90.9709      47 -91.0112      48 -90.9954      49 -90.9789      50 -91.4446
      51 -90.9460      52 -90.2866      53 -91.3751      54 -90.9740      55 -90.9609
      56 -90.9722      57 -91.0363      58 -90.9582      59 -90.9956      60 -92.9417
      61 -94.7528      62 -94.3868      63 -93.9308      64 -94.0781      65 -94.4367
      66 -94.8727      67 -94.7343      68 -94.3794      69 -93.8712      70 -93.9306
      71 -94.4313      72 -94.7816      73 -47.8614      74 -47.8693      75 -47.8547
      76 -47.8910      77 -47.8698      78 -47.8792      79 -47.8505      80 -47.8772
      81 -47.8673      82 -47.8932      83 -47.8614      84 -47.8906
```

The point-charge model gives +0.100 eV for the images. Beyond 5.45 Å the 52 far atoms' potentials differ from the model's by −0.118 V, with a scatter of 0.148 V. So E_corr = 0.100 − (−1)(−0.118) = −0.018 eV.

E_defect − E_perfect = −1422.7178 − (−1409.9047) = −12.813 eV.

With the second sampling of k the same atoms gave this.

```
   1 F= -.14227262E+04 E0= -.14227262E+04  d E =-.141161E-26
```

There the difference is −1422.7262 − (−1409.8923) = −12.834 eV. The error bar is √(0.021² + 0.148² + 0.001²), which is rounded to 0.15 eV.

Against the pure elements, with E_F = 0, E_f = −12.813 + (−0.018) − (−25.543) + (−7.878) + (−1)(3.355) = 1.48 ± 0.15 eV. It becomes 1.48 − (−0.71) + (0.05) = 2.24 eV when fixed by the rival phases.

##### Charge −2

VASP printed this energy after each step of the relaxation, in eV, and then these last iterations.

```
   1 F= -.14138533E+04 E0= -.14138522E+04  d E =-.209631E-02  mag=     1.0000
   1 F= -.14163588E+04 E0= -.14163582E+04  d E =-.141636E+04  mag=     1.0000
   2 F= -.14167895E+04 E0= -.14167894E+04  d E =-.141679E+04  mag=     1.0000
   3 F= -.14169583E+04 E0= -.14169583E+04  d E =-.141696E+04  mag=     0.9999
   4 F= -.14170313E+04 E0= -.14170313E+04  d E =-.141703E+04  mag=     0.9999
   5 F= -.14170634E+04 E0= -.14170634E+04  d E =-.141706E+04  mag=     1.0000
   6 F= -.14170776E+04 E0= -.14170776E+04  d E =-.141708E+04  mag=     1.0000
   7 F= -.14170774E+04 E0= -.14170774E+04  d E =-.141708E+04  mag=     1.0000
   8 F= -.14170818E+04 E0= -.14170818E+04  d E =-.141708E+04  mag=     1.0000
   9 F= -.14170816E+04 E0= -.14170816E+04  d E =-.141708E+04  mag=     1.0000
  10 F= -.14170931E+04 E0= -.14170931E+04  d E =-.141709E+04  mag=     1.0000
  11 F= -.14170784E+04 E0= -.14170784E+04  d E =-.141708E+04  mag=     1.0000
  12 F= -.14171021E+04 E0= -.14171021E+04  d E =-.141710E+04  mag=     1.0000
  13 F= -.14171069E+04 E0= -.14171069E+04  d E =-.141711E+04  mag=     1.0000
  14 F= -.14171127E+04 E0= -.14171127E+04  d E =-.141711E+04  mag=     1.0000
  15 F= -.14171190E+04 E0= -.14171190E+04  d E =-.141712E+04  mag=     1.0000
  16 F= -.14171267E+04 E0= -.14171267E+04  d E =-.141713E+04  mag=     1.0000
  17 F= -.14171324E+04 E0= -.14171324E+04  d E =-.141713E+04  mag=     1.0000
  18 F= -.14170416E+04 E0= -.14170416E+04  d E =-.141704E+04  mag=     1.0000
  19 F= -.14171377E+04 E0= -.14171377E+04  d E =-.141714E+04  mag=     1.0000
  20 F= -.14171283E+04 E0= -.14171283E+04  d E =-.141713E+04  mag=     1.0000
  21 F= -.14171434E+04 E0= -.14171434E+04  d E =-.141714E+04  mag=     1.0000
  22 F= -.14171439E+04 E0= -.14171439E+04  d E =-.141714E+04  mag=     1.0000
  23 F= -.14171446E+04 E0= -.14171446E+04  d E =-.141714E+04  mag=     1.0000
  24 F= -.14167190E+04 E0= -.14167190E+04  d E =-.141672E+04  mag=     1.0000
  25 F= -.14171437E+04 E0= -.14171437E+04  d E =-.141714E+04  mag=     1.0000
  26 F= -.14171255E+04 E0= -.14171255E+04  d E =-.141713E+04  mag=     1.0000
  27 F= -.14171466E+04 E0= -.14171466E+04  d E =-.141715E+04  mag=     1.0000
  28 F= -.14171465E+04 E0= -.14171465E+04  d E =-.141715E+04  mag=     1.0000
   1 F= -.14171484E+04 E0= -.14171484E+04  d E =-.260157E-36  mag=     1.0000

       N       E                     dE             d eps       ncg     rms          rms(c)
DAV:   1    -0.141714842439E+04   -0.14171E+04   -0.70755E-04   656   0.372E-02    0.292E-02
DAV:   2    -0.141714843709E+04   -0.12705E-04   -0.13515E-04   608   0.212E-02    0.240E-02
DAV:   3    -0.141714844287E+04   -0.57789E-05   -0.52564E-05   560   0.110E-02
   1 F= -.14171484E+04 E0= -.14171484E+04  d E =-.260157E-36  mag=     1.0000

  free  energy   TOTEN  =     -1417.14844287 eV
  energy  without entropy=    -1417.14844287  energy(sigma->0) =    -1417.14844287
```

It started from the perfect crystal's positions, slightly shaken. In 30 steps F fell by 3.30 eV, E0 ended at −1417.1484 eV, and the largest force ended at 0.030 eV/Å. The cell's moment is 1.00 μB. The relaxation and the second sampling of k took 33 min of wall time on 16 CPU cores.

Its atoms are F 1 to 12, S 13 to 59, Sb 60 to 72 and W 73 to 84. These are the relaxed atoms nearest to the defect, and any others that moved far or hold much spin, with the moments that VASP found in their spheres.

| Atom | From the defect (Å) | Offset x, y, z (Å) | Moved (Å) | Moment (μB) |
|---|---|---|---|---|
| Sb60 (the defect's) | 0.00 | 0.00 0.00 0.00 | 0.28 | 0.00 |
| S27 | 2.51 | 0.01 1.47 −2.03 | 0.41 | 0.00 |
| S13 | 2.52 | 2.46 −0.54 −0.05 | 0.22 | 0.00 |
| Sb70 | 3.24 | −0.03 3.23 −0.31 | 0.30 | 0.00 |
| S36 | 3.28 | −3.23 −0.57 −0.10 | 0.07 | 0.00 |
| S48 | 3.50 | −1.41 −0.25 3.19 | 0.04 | 0.00 |
| S18 | 3.66 | 2.60 −2.57 0.21 | 0.23 | 0.00 |
| S30 | 3.71 | 1.36 1.33 3.19 | 0.04 | 0.00 |
| F4 | 3.84 | −1.27 −1.33 −3.37 | 0.08 | 0.00 |
| S34 | 3.92 | 1.34 −1.80 3.21 | 0.03 | 0.00 |
| F6 | 4.00 | 1.35 −1.40 −3.49 | 0.15 | 0.00 |
| S42 | 4.06 | −3.13 −2.57 0.16 | 0.08 | 0.00 |
| Sb67 | 4.33 | −2.64 1.00 −3.29 | 0.09 | 0.00 |
| Sb61 | 4.45 | 2.80 0.91 −3.33 | 0.14 | 0.00 |
| Sb65 | 9.39 | −2.41 −4.12 −8.08 | 0.32 | 0.24 |

VASP's levels round the last filled one were these, in eV.

```
 spin component 1
 k-point     1 :       0.1880    0.1870   -0.4580
  band No.  band energies     occupation
    248       3.4127      1.00000
    249       3.5766      1.00000
    250       3.6676      1.00000
    251       3.7856      1.00000
    252       4.4989      1.00000
    253       5.1678      1.00000
    254       5.5861      0.00000
    255       5.6083      0.00000
    256       5.6354      0.00000
    257       5.6709      0.00000
    258       5.6809      0.00000
    259       5.6935      0.00000
 spin component 2
 k-point     1 :       0.1880    0.1870   -0.4580
  band No.  band energies     occupation
    247       3.3746      1.00000
    248       3.4157      1.00000
    249       3.5887      1.00000
    250       3.6742      1.00000
    251       3.8578      1.00000
    252       4.5004      1.00000
    253       5.5652      0.00000
    254       5.6015      0.00000
    255       5.6210      0.00000
    256       5.6586      0.00000
    257       5.6850      0.00000
    258       5.6920      0.00000
```

The mean potential at the atoms differs from the perfect cell's so that −0.087 eV is added to each, and the perfect cell's highest filled level, 3.543 eV, is taken away. The shares are from VASP's projections on the atoms.

| Spin | Band | Level (eV) | Filling | Atoms spanned | Largest shares |
|---|---|---|---|---|---|
| up | 251 | 0.16 | 1.00 | 6.6 | S26 31%, S53 17%, S43 14% |
| up | 252 | 0.87 | 1.00 | 4.5 | Sb60 43%, S37 15%, Sb70 8% |
| up | 253 | 1.54 | 1.00 | 6.1 | Sb65 35%, S43 17%, W82 4% |
| up | 254 | 1.96 | 0.00 | 19.9 | W77 11%, W79 10%, W76 8% |
| up | 255 | 1.98 | 0.00 | 19.2 | W81 13%, W80 8%, W78 7% |
| up | 256 | 2.00 | 0.00 | 23.7 | W83 9%, W80 8%, W76 7% |
| up | 257 | 2.04 | 0.00 | 15 | W84 12%, W76 9%, W77 9% |
| up | 258 | 2.05 | 0.00 | 13.8 | W78 14%, W80 11%, W83 10% |
| down | 251 | 0.23 | 1.00 | 5.7 | S26 33%, S43 19%, S53 15% |
| down | 252 | 0.87 | 1.00 | 4.4 | Sb60 44%, S37 15%, Sb70 8% |
| down | 253 | 1.93 | 0.00 | 23.6 | W82 9%, W73 7%, W84 7% |
| down | 254 | 1.97 | 0.00 | 19.6 | W77 10%, W76 9%, W80 8% |
| down | 255 | 1.99 | 0.00 | 19.2 | W81 13%, W80 7%, W74 7% |
| down | 256 | 2.03 | 0.00 | 21.1 | W75 10%, W83 10%, W74 8% |
| down | 257 | 2.05 | 0.00 | 14 | W84 12%, W76 11%, W77 10% |

VASP's potentials at the atoms were these, in eV.

```
       1 -80.0777       2 -79.9788       3 -80.0664       4 -80.0832       5 -79.9462
       6 -79.8013       7 -79.9297       8 -79.8676       9 -80.0122      10 -79.7841
      11 -79.8290      12 -79.9946      13 -90.4472      14 -89.9699      15 -90.4797
      16 -90.0661      17 -90.1070      18 -90.3114      19 -91.0532      20 -91.1002
      21 -91.0890      22 -91.0491      23 -91.0993      24 -91.0638      25 -91.0637
      26 -91.0255      27 -90.3433      28 -90.1289      29 -91.2528      30 -91.0810
      31 -91.0596      32 -91.0626      33 -91.1242      34 -91.0833      35 -91.0976
      36 -91.1839      37 -89.5307      38 -90.5439      39 -91.2072      40 -90.0893
      41 -90.1499      42 -90.5127      43 -90.2416      44 -91.0869      45 -91.0812
      46 -91.0653      47 -91.0825      48 -91.1103      49 -91.0754      50 -91.3293
      51 -91.0352      52 -89.9427      53 -91.1630      54 -91.0929      55 -91.0645
      56 -91.0550      57 -91.1335      58 -91.0722      59 -91.0807      60 -93.0640
      61 -94.7359      62 -94.2030      63 -94.0922      64 -94.2093      65 -93.5983
      66 -94.6886      67 -94.7689      68 -94.2000      69 -94.0310      70 -94.0529
      71 -94.2874      72 -94.6137      73 -47.9315      74 -47.9575      75 -47.9463
      76 -47.9857      77 -47.9553      78 -47.9777      79 -47.9471      80 -47.9793
      81 -47.9721      82 -47.9637      83 -47.9613      84 -47.9676
```

The point-charge model gives +0.400 eV for the images. Beyond 5.45 Å the 52 far atoms' potentials differ from the model's by −0.286 V, with a scatter of 0.364 V. So E_corr = 0.400 − (−2)(−0.286) = −0.173 eV.

E_defect − E_perfect = −1417.1484 − (−1409.9047) = −7.244 eV.

With the second sampling of k the same atoms gave this.

```
   1 F= -.14171601E+04 E0= -.14171601E+04  d E =-.410829E-20  mag=     1.0000
```

There the difference is −1417.1601 − (−1409.8923) = −7.268 eV. The error bar is √(0.024² + 0.728² + 0.002²), which is rounded to 0.73 eV.

Against the pure elements, with E_F = 0, E_f = −7.244 + (−0.173) − (−25.543) + (−7.878) + (−2)(3.355) = 3.54 ± 0.73 eV. It becomes 3.54 − (−0.71) + (0.05) = 4.30 eV when fixed by the rival phases.

##### Charge −3

VASP printed this energy after each step of the relaxation, in eV, and then these last iterations.

```
   1 F= -.14080356E+04 E0= -.14080294E+04  d E =-.124832E-01
   1 F= -.14106361E+04 E0= -.14106329E+04  d E =-.141064E+04
   2 F= -.14111018E+04 E0= -.14111017E+04  d E =-.141110E+04
   3 F= -.14113016E+04 E0= -.14113016E+04  d E =-.141130E+04
   4 F= -.14113793E+04 E0= -.14113793E+04  d E =-.141138E+04
   5 F= -.14114197E+04 E0= -.14114197E+04  d E =-.141142E+04
   6 F= -.14114444E+04 E0= -.14114444E+04  d E =-.141144E+04
   7 F= -.14114595E+04 E0= -.14114595E+04  d E =-.141146E+04
   8 F= -.14114661E+04 E0= -.14114661E+04  d E =-.141147E+04
   9 F= -.14114684E+04 E0= -.14114684E+04  d E =-.141147E+04
  10 F= -.14114704E+04 E0= -.14114704E+04  d E =-.141147E+04
   1 F= -.14114717E+04 E0= -.14114717E+04  d E =-.862555E-13
   1 F= -.14113781E+04 E0= -.14113781E+04  d E =-.692015E-13
   1 F= -.14114714E+04 E0= -.14114714E+04  d E =-.217576E-13

       N       E                     dE             d eps       ncg     rms          rms(c)
...
DAV:   8    -0.141147456091E+04    0.63051E-02   -0.95050E-02   688   0.635E-01    0.116E+00
DAV:   9    -0.141147175387E+04    0.28070E-02   -0.32225E-02   696   0.429E-01    0.770E-01
DAV:  10    -0.141147215994E+04   -0.40607E-03   -0.12182E-02   656   0.259E-01    0.479E-01
DAV:  11    -0.141147152286E+04    0.63708E-03   -0.48513E-03   752   0.193E-01    0.237E-01
DAV:  12    -0.141147145511E+04    0.67758E-04   -0.28734E-03   592   0.127E-01    0.178E-01
DAV:  13    -0.141147143917E+04    0.15939E-04   -0.28662E-04   328   0.429E-02
   1 F= -.14114714E+04 E0= -.14114714E+04  d E =-.217576E-13

  free  energy   TOTEN  =     -1411.47143917 eV
  energy  without entropy=    -1411.47143917  energy(sigma->0) =    -1411.47143917
```

It started from the perfect crystal's positions, slightly shaken. In 14 steps F fell by 3.44 eV, E0 ended at −1411.4714 eV, and the largest force ended at 0.035 eV/Å. Its electrons are even in number, and this run had no unpaired spins. The relaxation and the second sampling of k took 39 min of wall time on 16 CPU cores.

Its atoms are F 1 to 12, S 13 to 59, Sb 60 to 72 and W 73 to 84. These are the relaxed atoms nearest to the defect, and any others that moved far.

| Atom | From the defect (Å) | Offset x, y, z (Å) | Moved (Å) |
|---|---|---|---|
| Sb60 (the defect's) | 0.00 | 0.00 0.00 0.00 | 0.31 |
| S13 | 2.53 | 2.46 −0.55 −0.21 | 0.30 |
| S27 | 2.58 | −0.01 1.43 −2.14 | 0.43 |
| Sb70 | 3.18 | −0.03 3.15 −0.38 | 0.43 |
| S36 | 3.29 | −3.23 −0.57 −0.21 | 0.16 |
| S48 | 3.43 | −1.45 −0.22 3.10 | 0.04 |
| S30 | 3.63 | 1.31 1.36 3.10 | 0.04 |
| S18 | 3.68 | 2.63 −2.57 0.10 | 0.32 |
| S34 | 3.72 | 1.27 −1.73 3.04 | 0.06 |
| F4 | 4.00 | −1.30 −1.36 −3.53 | 0.07 |
| F6 | 4.00 | 1.35 −1.35 −3.52 | 0.08 |
| S42 | 4.08 | −3.17 −2.57 0.08 | 0.11 |
| Sb67 | 4.40 | −2.65 0.98 −3.36 | 0.05 |
| Sb61 | 4.45 | 2.76 0.98 −3.35 | 0.08 |

These pairs are much closer than any of their kind in the perfect crystal: Sb–Sb at 3.18 Å.

VASP's levels round the last filled one were these, in eV.

```
 k-point     1 :       0.1880    0.1870   -0.4580
  band No.  band energies     occupation
    248       3.4227      2.00000
    249       3.4874      2.00000
    250       3.5485      2.00000
    251       3.6476      2.00000
    252       4.3515      2.00000
    253       5.5258      2.00000
    254       5.7517      0.00000
    255       5.7709      0.00000
    256       5.8141      0.00000
    257       5.8392      0.00000
    258       5.9166      0.00000
    259       5.9671      0.00000
```

The mean potential at the atoms differs from the perfect cell's so that −0.131 eV is added to each, and the perfect cell's highest filled level, 3.543 eV, is taken away. The shares are from VASP's projections on the atoms.

| Band | Level (eV) | Filling | Atoms spanned | Largest shares |
|---|---|---|---|---|
| 252 | 0.68 | 1.00 | 4.9 | Sb60 40%, S37 17%, Sb70 9% |
| 253 | 1.85 | 1.00 | 26.6 | W76 10%, W77 7%, W84 5% |
| 254 | 2.08 | 0.00 | 29.7 | W73 10%, W84 5%, W82 5% |

The orbital that holds the electron, or part of it, spans 26.6 atoms and lies near the conduction band's edge, so the electron has gone to the band. From this start the defect doesn't localise that carrier, so this isn't counted as a charge state of its own. The carrier is taken as free, which leaves out any weaker binding.

##### Its transition levels

Its lowest states cross where E_F = (−0.06 − (−0.68))/1 = 0.62 eV, from +1 to 0, E_F = (1.48 − (−0.06))/1 = 1.54 eV, from 0 to −1 and E_F = (3.54 − (1.48))/1 = 2.06 eV, from −1 to −2.

#### The W vacancy, on site W4

##### Charge −2, started with one Sb oxidised by two

VASP printed this energy after each step of the relaxation, in eV, and then these last iterations.

```
   1 F= -.13326377E+04 E0= -.13326377E+04  d E =-.121803E-06
   1 F= -.13363809E+04 E0= -.13363809E+04  d E =-.133638E+04
   2 F= -.13391961E+04 E0= -.13391961E+04  d E =-.133920E+04
   3 F= -.13408672E+04 E0= -.13408672E+04  d E =-.134087E+04
   4 F= -.13420594E+04 E0= -.13420594E+04  d E =-.134206E+04
   5 F= -.13422958E+04 E0= -.13422958E+04  d E =-.134230E+04
   6 F= -.13425772E+04 E0= -.13425772E+04  d E =-.134258E+04
   7 F= -.13425698E+04 E0= -.13425698E+04  d E =-.134257E+04
   8 F= -.13429067E+04 E0= -.13429067E+04  d E =-.134291E+04
   9 F= -.13429919E+04 E0= -.13429919E+04  d E =-.134299E+04
  10 F= -.13430160E+04 E0= -.13430160E+04  d E =-.134302E+04
  11 F= -.13430346E+04 E0= -.13430346E+04  d E =-.134303E+04
  12 F= -.13430527E+04 E0= -.13430527E+04  d E =-.134305E+04
  13 F= -.13430620E+04 E0= -.13430620E+04  d E =-.134306E+04
  14 F= -.13430785E+04 E0= -.13430785E+04  d E =-.134308E+04
  15 F= -.13430805E+04 E0= -.13430805E+04  d E =-.134308E+04
  16 F= -.13430884E+04 E0= -.13430884E+04  d E =-.134309E+04
  17 F= -.13430884E+04 E0= -.13430884E+04  d E =-.134309E+04
  18 F= -.13430974E+04 E0= -.13430974E+04  d E =-.134310E+04
  19 F= -.13430977E+04 E0= -.13430977E+04  d E =-.134310E+04
  20 F= -.13431035E+04 E0= -.13431035E+04  d E =-.134310E+04
  21 F= -.13431060E+04 E0= -.13431060E+04  d E =-.134311E+04
  22 F= -.13431109E+04 E0= -.13431109E+04  d E =-.134311E+04
  23 F= -.13431154E+04 E0= -.13431154E+04  d E =-.134312E+04
  24 F= -.13431187E+04 E0= -.13431187E+04  d E =-.134312E+04
  25 F= -.13431231E+04 E0= -.13431231E+04  d E =-.134312E+04
  26 F= -.13431272E+04 E0= -.13431272E+04  d E =-.134313E+04
  27 F= -.13431330E+04 E0= -.13431330E+04  d E =-.134313E+04
  28 F= -.13431397E+04 E0= -.13431397E+04  d E =-.134314E+04
  29 F= -.13431499E+04 E0= -.13431499E+04  d E =-.134315E+04
  30 F= -.13431508E+04 E0= -.13431508E+04  d E =-.134315E+04
  31 F= -.13431711E+04 E0= -.13431711E+04  d E =-.134317E+04
  32 F= -.13431866E+04 E0= -.13431866E+04  d E =-.134319E+04
  33 F= -.13432136E+04 E0= -.13432136E+04  d E =-.134321E+04
  34 F= -.13432258E+04 E0= -.13432258E+04  d E =-.134323E+04
  35 F= -.13432494E+04 E0= -.13432494E+04  d E =-.134325E+04
  36 F= -.13432626E+04 E0= -.13432626E+04  d E =-.134326E+04
  37 F= -.13432673E+04 E0= -.13432673E+04  d E =-.134327E+04
  38 F= -.13432809E+04 E0= -.13432809E+04  d E =-.134328E+04
  39 F= -.13432869E+04 E0= -.13432869E+04  d E =-.134329E+04
  40 F= -.13432906E+04 E0= -.13432906E+04  d E =-.134329E+04
  41 F= -.13432924E+04 E0= -.13432924E+04  d E =-.134329E+04
   1 F= -.13432940E+04 E0= -.13432940E+04  d E =-.612247E-25
   1 F= -.13431757E+04 E0= -.13431757E+04  d E =-.718517E-30
   1 F= -.13432944E+04 E0= -.13432944E+04  d E =-.338439E-24

       N       E                     dE             d eps       ncg     rms          rms(c)
...
DAV:   8    -0.134330663563E+04    0.21243E-01   -0.42811E-01   696   0.106E+00    0.151E+00
DAV:   9    -0.134329616387E+04    0.10472E-01   -0.22718E-01   688   0.791E-01    0.946E-01
DAV:  10    -0.134329476814E+04    0.13957E-02   -0.43356E-02   672   0.367E-01    0.621E-01
DAV:  11    -0.134329463547E+04    0.13267E-03   -0.43990E-03   656   0.141E-01    0.371E-01
DAV:  12    -0.134329443729E+04    0.19818E-03   -0.31558E-03   640   0.147E-01    0.143E-01
DAV:  13    -0.134329441355E+04    0.23741E-04   -0.82984E-04   440   0.650E-02
   1 F= -.13432944E+04 E0= -.13432944E+04  d E =-.338439E-24

  free  energy   TOTEN  =     -1343.29441355 eV
  energy  without entropy=    -1343.29441355  energy(sigma->0) =    -1343.29441355
```

It has 4 holes more than the nominal charges would give. It started from the atoms of charge −4, with that cation's neighbours drawn in. In 45 steps F fell by 10.66 eV, E0 ended at −1343.2944 eV, and the largest force ended at 0.081 eV/Å. Its electrons are even in number, and this run had no unpaired spins. The relaxation and the second sampling of k took 58 min of wall time on 16 CPU cores.

Its atoms are F 1 to 12, S 13 to 60, Sb 61 to 72 and W 73 to 83. These are the relaxed atoms nearest to the defect, and any others that moved far.

| Atom | From the defect (Å) | Offset x, y, z (Å) | Moved (Å) |
|---|---|---|---|
| S23 | 2.21 | −0.98 −1.46 1.34 | 0.21 |
| S32 | 2.29 | 1.75 0.06 −1.47 | 0.19 |
| S35 | 2.39 | −0.99 1.61 −1.46 | 0.18 |
| S24 | 2.45 | 1.87 0.05 1.59 | 0.07 |
| S34 | 2.60 | −1.03 1.75 1.63 | 0.23 |
| S22 | 2.61 | −1.06 −1.63 −1.75 | 0.25 |
| W83 | 3.09 | −0.06 −3.08 −0.12 | 0.12 |
| W78 | 3.12 | 2.75 −1.47 −0.02 | 0.08 |
| W82 | 3.18 | 2.75 1.59 0.02 | 0.07 |
| W74 | 3.21 | −0.04 3.21 0.03 | 0.12 |
| W73 | 3.22 | −2.77 −1.64 −0.10 | 0.13 |
| W76 | 3.27 | −2.76 1.75 −0.01 | 0.15 |
| S57 | 3.80 | 1.74 −3.03 1.49 | 0.15 |
| S45 | 3.89 | 1.80 −3.05 −1.61 | 0.09 |
| Sb64 | 5.78 | −2.02 −2.53 −4.79 | 0.33 |

VASP's levels round the last filled one were these, in eV.

```
 k-point     1 :       0.1880    0.1870   -0.4580
  band No.  band energies     occupation
    245       3.3613      2.00000
    246       3.5070      2.00000
    247       3.5828      2.00000
    248       3.8817      2.00000
    249       3.9614      2.00000
    250       4.4021      2.00000
    251       4.7263      0.00000
    252       5.0577      0.00000
    253       5.3301      0.00000
    254       5.4988      0.00000
    255       5.5449      0.00000
    256       5.5884      0.00000
```

The mean potential at the atoms differs from the perfect cell's so that +0.046 eV is added to each, and the perfect cell's highest filled level, 3.543 eV, is taken away. The shares are from VASP's projections on the atoms.

| Band | Level (eV) | Filling | Atoms spanned | Largest shares |
|---|---|---|---|---|
| 248 | 0.38 | 1.00 | 7.6 | S22 28%, S34 15%, S23 14% |
| 249 | 0.46 | 1.00 | 7.4 | S24 27%, S32 18%, S34 14% |
| 250 | 0.90 | 1.00 | 9.8 | W82 19%, W78 18%, W74 10% |
| 251 | 1.23 | 0.00 | 11.3 | W83 16%, W74 15%, W73 12% |
| 252 | 1.56 | 0.00 | 11.7 | W76 16%, W73 15%, W78 9% |
| 253 | 1.83 | 0.00 | 12.3 | Sb64 15%, Sb63 12%, Sb70 12% |
| 254 | 2.00 | 0.00 | 29.2 | Sb64 10%, Sb71 7%, Sb70 7% |
| 255 | 2.05 | 0.00 | 26.1 | Sb68 9%, Sb65 7%, Sb64 7% |

VASP's potentials at the atoms were these, in eV.

```
       1 -80.7470       2 -80.6448       3 -80.7880       4 -80.7765       5 -80.6609
       6 -80.8288       7 -80.7854       8 -80.6690       9 -80.7968      10 -80.7855
      11 -80.6681      12 -80.7523      13 -91.7005      14 -90.6097      15 -91.0183
      16 -91.8018      17 -90.6728      18 -90.6573      19 -91.0568      20 -91.4927
      21 -90.6485      22 -89.6298      23 -89.8564      24 -89.6664      25 -90.5682
      26 -90.5888      27 -91.6850      28 -91.6443      29 -90.5620      30 -91.6663
      31 -90.6159      32 -89.8873      33 -90.6378      34 -89.6329      35 -89.8350
      36 -90.6234      37 -91.7102      38 -90.6256      39 -91.0306      40 -91.7540
      41 -90.6611      42 -90.6414      43 -91.0822      44 -91.5328      45 -90.6416
      46 -90.6018      47 -90.5342      48 -90.6040      49 -90.6290      50 -90.6002
      51 -91.7080      52 -91.5275      53 -90.5311      54 -91.6359      55 -90.6376
      56 -90.5418      57 -90.5911      58 -90.6322      59 -90.5483      60 -90.6340
      61 -95.5183      62 -94.6405      63 -94.7060      64 -94.8395      65 -94.7621
      66 -95.5256      67 -95.4995      68 -94.6457      69 -94.7339      70 -94.8798
      71 -94.7740      72 -95.4960      73 -47.5132      74 -47.5153      75 -47.4416
      76 -47.5355      77 -47.4188      78 -47.2652      79 -47.4191      80 -47.4376
      81 -47.5176      82 -47.2364      83 -47.5482
```

The point-charge model gives +0.400 eV for the images. Beyond 5.45 Å the 47 far atoms' potentials differ from the model's by +0.064 V, with a scatter of 0.098 V. So E_corr = 0.400 − (−2)(0.064) = +0.529 eV.

E_defect − E_perfect = −1343.2944 − (−1409.9047) = 66.610 eV.

With the second sampling of k the same atoms gave this.

```
   1 F= -.13432836E+04 E0= -.13432836E+04  d E =-.665677E-14
```

There the difference is −1343.2837 − (−1409.8923) = 66.609 eV. The error bar is √(0.002² + 0.196² + 0.002²), which is rounded to 0.20 eV.

Against the pure elements, with E_F = 0, E_f = 66.610 + (0.529) + (−51.384) + (−2)(3.355) = 9.05 ± 0.20 eV. It becomes 9.05 + (−2.63) = 6.42 eV when fixed by the rival phases.

##### Charge −2, another start

VASP printed this energy after each step of the relaxation, in eV, and then these last iterations.

```
   1 F= -.13407611E+04 E0= -.13407610E+04  d E =-.344246E-03  mag=     2.0071
   1 F= -.13429699E+04 E0= -.13429699E+04  d E =-.134297E+04  mag=     2.0000
   2 F= -.13430260E+04 E0= -.13430260E+04  d E =-.134303E+04  mag=     2.0000
   3 F= -.13432392E+04 E0= -.13432392E+04  d E =-.134324E+04  mag=     2.0000
   4 F= -.13432662E+04 E0= -.13432662E+04  d E =-.134327E+04  mag=     2.0000
   5 F= -.13433019E+04 E0= -.13433019E+04  d E =-.134330E+04  mag=     2.0000
   6 F= -.13433128E+04 E0= -.13433128E+04  d E =-.134331E+04  mag=     2.0000
   7 F= -.13433160E+04 E0= -.13433160E+04  d E =-.134332E+04  mag=     2.0000
   8 F= -.13433156E+04 E0= -.13433156E+04  d E =-.134332E+04  mag=     2.0000
   9 F= -.13433229E+04 E0= -.13433229E+04  d E =-.134332E+04  mag=     2.0000
  10 F= -.13433206E+04 E0= -.13433206E+04  d E =-.134332E+04  mag=     2.0000
  11 F= -.13433210E+04 E0= -.13433210E+04  d E =-.134332E+04  mag=     2.0000
  12 F= -.13432279E+04 E0= -.13432279E+04  d E =-.134323E+04  mag=     2.0000
  13 F= -.13433231E+04 E0= -.13433231E+04  d E =-.134332E+04  mag=     2.0000
  14 F= -.13433229E+04 E0= -.13433229E+04  d E =-.134332E+04  mag=     2.0000
  15 F= -.13433225E+04 E0= -.13433225E+04  d E =-.134332E+04  mag=     2.0000
  16 F= -.13427858E+04 E0= -.13427858E+04  d E =-.134279E+04  mag=     2.0000
   1 F= -.13433247E+04 E0= -.13433247E+04  d E =-.141541E-16  mag=     2.0000

       N       E                     dE             d eps       ncg     rms          rms(c)
DAV:   1    -0.134332469630E+04   -0.13433E+04   -0.58732E-04   624   0.459E-02    0.213E-02
DAV:   2    -0.134332470228E+04   -0.59860E-05   -0.10706E-04   608   0.200E-02    0.215E-02
DAV:   3    -0.134332470550E+04   -0.32112E-05   -0.44289E-05   576   0.103E-02
   1 F= -.13433247E+04 E0= -.13433247E+04  d E =-.141541E-16  mag=     2.0000

  free  energy   TOTEN  =     -1343.32470550 eV
  energy  without entropy=    -1343.32470550  energy(sigma->0) =    -1343.32470550
```

It has 4 holes more than the nominal charges would give. It started from the perfect crystal's positions, with the bonds round one or two ions bent to hold the extra charge, slightly shaken. In 18 steps F fell by 2.56 eV, E0 ended at −1343.3247 eV, and the largest force ended at 0.030 eV/Å. The cell's moment is 2.00 μB. The relaxation and the second sampling of k took 64 min of wall time on 16 CPU cores.

Its atoms are F 1 to 12, S 13 to 60, Sb 61 to 72 and W 73 to 83. These are the relaxed atoms nearest to the defect, and any others that moved far or hold much spin, with the moments that VASP found in their spheres.

| Atom | From the defect (Å) | Offset x, y, z (Å) | Moved (Å) | Moment (μB) |
|---|---|---|---|---|
| S35 | 2.29 | −0.93 1.54 −1.42 | 0.15 | 0.04 |
| S23 | 2.29 | −0.94 −1.55 1.41 | 0.15 | 0.03 |
| S32 | 2.43 | 1.90 −0.02 −1.52 | 0.08 | 0.05 |
| S24 | 2.50 | 1.93 0.00 1.60 | 0.10 | 0.03 |
| S34 | 2.55 | −0.99 1.66 1.66 | 0.14 | 0.01 |
| S22 | 2.57 | −1.01 −1.67 −1.66 | 0.17 | 0.01 |
| W74 | 3.15 | −0.06 3.14 0.05 | 0.10 | 0.22 |
| W83 | 3.16 | −0.09 −3.16 −0.06 | 0.10 | 0.21 |
| W82 | 3.19 | 2.81 1.52 0.03 | 0.08 | 0.25 |
| W76 | 3.20 | −2.76 1.62 0.04 | 0.06 | 0.23 |
| W78 | 3.20 | 2.81 −1.54 0.00 | 0.06 | 0.24 |
| W73 | 3.22 | −2.76 −1.65 −0.05 | 0.09 | 0.23 |
| S25 | 3.84 | 1.78 3.05 −1.52 | 0.12 | 0.00 |
| S57 | 3.86 | 1.76 −3.08 1.51 | 0.10 | 0.00 |

VASP's levels round the last filled one were these, in eV.

```
 spin component 1
 k-point     1 :       0.1880    0.1870   -0.4580
  band No.  band energies     occupation
    246       3.4472      1.00000
    247       3.5622      1.00000
    248       3.9278      1.00000
    249       3.9559      1.00000
    250       4.3952      1.00000
    251       4.4514      1.00000
    252       4.9077      0.00000
    253       5.4210      0.00000
    254       5.4584      0.00000
    255       5.5428      0.00000
    256       5.5772      0.00000
    257       5.6101      0.00000
 spin component 2
 k-point     1 :       0.1880    0.1870   -0.4580
  band No.  band energies     occupation
    244       3.3625      1.00000
    245       3.4296      1.00000
    246       3.5185      1.00000
    247       3.6286      1.00000
    248       4.0287      1.00000
    249       4.0461      1.00000
    250       4.8014      0.00000
    251       4.8324      0.00000
    252       5.2539      0.00000
    253       5.4298      0.00000
    254       5.4687      0.00000
    255       5.5544      0.00000
```

The mean potential at the atoms differs from the perfect cell's so that +0.043 eV is added to each, and the perfect cell's highest filled level, 3.543 eV, is taken away. The shares are from VASP's projections on the atoms.

| Spin | Band | Level (eV) | Filling | Atoms spanned | Largest shares |
|---|---|---|---|---|---|
| up | 248 | 0.43 | 1.00 | 7.8 | S34 21%, S24 19%, S32 16% |
| up | 249 | 0.46 | 1.00 | 6.7 | S22 31%, S23 18%, S34 9% |
| up | 250 | 0.89 | 1.00 | 9.7 | W82 21%, W78 19%, W74 9% |
| up | 251 | 0.95 | 1.00 | 11.1 | W73 16%, W76 14%, W83 14% |
| up | 252 | 1.41 | 0.00 | 12.9 | W78 12%, W76 11%, W73 11% |
| up | 253 | 1.92 | 0.00 | 24 | Sb64 12%, Sb70 9%, Sb65 5% |
| up | 254 | 1.96 | 0.00 | 15.7 | Sb64 12%, Sb69 11%, Sb70 10% |
| up | 255 | 2.04 | 0.00 | 27.1 | Sb65 8%, Sb68 8%, Sb71 6% |
| down | 247 | 0.13 | 1.00 | 18.8 | W81 12%, W75 8%, W80 7% |
| down | 248 | 0.53 | 1.00 | 7.9 | S34 26%, S35 16%, S22 14% |
| down | 249 | 0.55 | 1.00 | 8.4 | S24 20%, S22 18%, S32 18% |
| down | 250 | 1.30 | 0.00 | 8.8 | W82 22%, W78 19%, W74 11% |
| down | 251 | 1.33 | 0.00 | 10 | W73 19%, W83 16%, W76 14% |
| down | 252 | 1.75 | 0.00 | 14.6 | W73 11%, W78 10%, W82 10% |
| down | 253 | 1.93 | 0.00 | 24.7 | Sb64 12%, Sb70 9%, Sb65 5% |
| down | 254 | 1.97 | 0.00 | 15 | Sb64 13%, Sb69 11%, Sb63 11% |
| down | 255 | 2.05 | 0.00 | 26.5 | Sb65 9%, Sb68 9%, Sb71 6% |

VASP's potentials at the atoms were these, in eV.

```
       1 -80.7953       2 -80.6572       3 -80.7995       4 -80.7955       5 -80.6884
       6 -80.8359       7 -80.8174       8 -80.6927       9 -80.8146      10 -80.8214
      11 -80.7050      12 -80.7879      13 -91.7064      14 -90.6646      15 -91.0253
      16 -91.7914      17 -90.7312      18 -90.6758      19 -91.0645      20 -91.5140
      21 -90.6247      22 -89.5453      23 -89.7448      24 -89.6467      25 -90.5354
      26 -90.5415      27 -91.7139      28 -91.6400      29 -90.5912      30 -91.6830
      31 -90.5818      32 -89.6720      33 -90.5602      34 -89.6056      35 -89.7490
      36 -90.5794      37 -91.7350      38 -90.6871      39 -91.0408      40 -91.7940
      41 -90.7098      42 -90.6467      43 -91.1018      44 -91.5723      45 -90.6197
      46 -90.5902      47 -90.5379      48 -90.5926      49 -90.5637      50 -90.5556
      51 -91.7266      52 -91.6006      53 -90.5544      54 -91.6584      55 -90.5681
      56 -90.5381      57 -90.5452      58 -90.6303      59 -90.5479      60 -90.5828
      61 -95.5346      62 -94.6466      63 -94.7092      64 -94.8817      65 -94.7942
      66 -95.5396      67 -95.5252      68 -94.6583      69 -94.7368      70 -94.8940
      71 -94.8017      72 -95.5307      73 -47.3925      74 -47.4636      75 -47.4285
      76 -47.4231      77 -47.3684      78 -47.4110      79 -47.3630      80 -47.4264
      81 -47.4259      82 -47.3993      83 -47.4679
```

The point-charge model gives +0.400 eV for the images. Beyond 5.45 Å the 46 far atoms' potentials differ from the model's by +0.081 V, with a scatter of 0.094 V. So E_corr = 0.400 − (−2)(0.081) = +0.561 eV.

E_defect − E_perfect = −1343.3247 − (−1409.9047) = 66.580 eV.

With the second sampling of k the same atoms gave this.

```
   1 F= -.13433060E+04 E0= -.13433060E+04  d E =-.122761E-20  mag=     2.0000
```

There the difference is −1343.3060 − (−1409.8923) = 66.586 eV. The error bar is √(0.006² + 0.188² + 0.002²), which is rounded to 0.19 eV.

Against the pure elements, with E_F = 0, E_f = 66.580 + (0.561) + (−51.384) + (−2)(3.355) = 9.05 ± 0.19 eV. It becomes 9.05 + (−2.63) = 6.42 eV when fixed by the rival phases. The first start shown for this charge has a formation energy lower by 0.002 eV, and that one counts.

##### Charge −3

VASP printed this energy after each step of the relaxation, in eV, and then these last iterations.

```
   1 F= -.13363130E+04 E0= -.13363130E+04  d E =-.652966E-14  mag=     1.0000
   1 F= -.13380943E+04 E0= -.13380943E+04  d E =-.133809E+04  mag=     1.0000
   2 F= -.13382511E+04 E0= -.13382511E+04  d E =-.133825E+04  mag=     1.0000
   3 F= -.13384182E+04 E0= -.13384182E+04  d E =-.133842E+04  mag=     1.0000
   4 F= -.13384664E+04 E0= -.13384664E+04  d E =-.133847E+04  mag=     1.0000
   5 F= -.13385136E+04 E0= -.13385136E+04  d E =-.133851E+04  mag=     1.0000
   6 F= -.13385250E+04 E0= -.13385250E+04  d E =-.133853E+04  mag=     1.0000
   7 F= -.13385466E+04 E0= -.13385466E+04  d E =-.133855E+04  mag=     1.0000
   8 F= -.13385507E+04 E0= -.13385507E+04  d E =-.133855E+04  mag=     1.0000
   9 F= -.13385581E+04 E0= -.13385581E+04  d E =-.133856E+04  mag=     1.0000
  10 F= -.13385601E+04 E0= -.13385601E+04  d E =-.133856E+04  mag=     1.0000
  11 F= -.13385611E+04 E0= -.13385611E+04  d E =-.133856E+04  mag=     1.0000
  12 F= -.13379425E+04 E0= -.13379425E+04  d E =-.133794E+04  mag=     1.0000
  13 F= -.13385581E+04 E0= -.13385581E+04  d E =-.133856E+04  mag=     1.0000
  14 F= -.13383852E+04 E0= -.13383852E+04  d E =-.133839E+04  mag=     1.0000
  15 F= -.13385630E+04 E0= -.13385630E+04  d E =-.133856E+04  mag=     1.0000
  16 F= -.13385442E+04 E0= -.13385442E+04  d E =-.133854E+04  mag=     1.0000
   1 F= -.13385470E+04 E0= -.13385470E+04  d E =-.306891E-37  mag=     1.0000
   1 F= -.13385658E+04 E0= -.13385658E+04  d E =-.145187E-12  mag=     1.0000

       N       E                     dE             d eps       ncg     rms          rms(c)
DAV:   1    -0.133856581949E+04   -0.13386E+04   -0.13884E-03   624   0.599E-02    0.639E-02
DAV:   2    -0.133856583167E+04   -0.12176E-04   -0.28161E-04   576   0.353E-02    0.321E-02
DAV:   3    -0.133856584172E+04   -0.10050E-04   -0.11336E-04   576   0.167E-02
   1 F= -.13385658E+04 E0= -.13385658E+04  d E =-.145187E-12  mag=     1.0000

  free  energy   TOTEN  =     -1338.56584172 eV
  energy  without entropy=    -1338.56584172  energy(sigma->0) =    -1338.56584172
```

It has 3 holes more than the nominal charges would give. It started from the perfect crystal's positions, with the bonds round one or two ions bent to hold the extra charge, slightly shaken. In 19 steps F fell by 2.25 eV, E0 ended at −1338.5658 eV, and the largest force ended at 0.195 eV/Å. The cell's moment is 1.00 μB. The relaxation and the second sampling of k took 137 min of wall time on 16 CPU cores.

Its atoms are F 1 to 12, S 13 to 60, Sb 61 to 72 and W 73 to 83. These are the relaxed atoms nearest to the defect, and any others that moved far or hold much spin, with the moments that VASP found in their spheres.

| Atom | From the defect (Å) | Offset x, y, z (Å) | Moved (Å) | Moment (μB) |
|---|---|---|---|---|
| S32 | 2.23 | 1.78 −0.03 −1.34 | 0.25 | 0.11 |
| S23 | 2.25 | −0.93 −1.54 1.36 | 0.19 | −0.02 |
| S35 | 2.27 | −0.93 1.53 −1.39 | 0.19 | 0.04 |
| S34 | 2.54 | −0.98 1.64 1.67 | 0.15 | 0.00 |
| S24 | 2.61 | 1.96 −0.02 1.73 | 0.21 | 0.02 |
| S22 | 2.62 | −1.03 −1.72 −1.70 | 0.23 | −0.01 |
| W74 | 3.14 | −0.01 3.14 0.09 | 0.11 | 0.11 |
| W82 | 3.18 | 2.78 1.53 0.10 | 0.12 | −0.04 |
| W83 | 3.18 | −0.06 −3.18 −0.05 | 0.08 | 0.22 |
| W76 | 3.20 | −2.75 1.63 0.05 | 0.08 | 0.11 |
| W78 | 3.20 | 2.80 −1.56 0.07 | 0.09 | −0.03 |
| W73 | 3.24 | −2.76 −1.70 −0.06 | 0.14 | 0.23 |
| S25 | 3.82 | 1.79 3.03 −1.49 | 0.16 | 0.01 |
| S57 | 3.91 | 1.76 −3.12 1.55 | 0.08 | 0.00 |
| Sb65 | 5.19 | −2.28 1.13 4.53 | 0.37 | 0.00 |
| Sb71 | 5.63 | 3.16 1.05 4.53 | 0.36 | 0.00 |
| S29 | 7.12 | 2.99 −0.50 6.44 | 0.40 | 0.00 |

VASP's levels round the last filled one were these, in eV.

```
 spin component 1
 k-point     1 :       0.1880    0.1870   -0.4580
  band No.  band energies     occupation
    246       3.6101      1.00000
    247       3.7284      1.00000
    248       3.9983      1.00000
    249       4.0597      1.00000
    250       4.6277      1.00000
    251       4.7002      1.00000
    252       5.1183      0.00000
    253       5.2823      0.00000
    254       5.3364      0.00000
    255       5.4588      0.00000
    256       5.5254      0.00000
    257       5.5737      0.00000
 spin component 2
 k-point     1 :       0.1880    0.1870   -0.4580
  band No.  band energies     occupation
    245       3.5502      1.00000
    246       3.6463      1.00000
    247       3.7601      1.00000
    248       4.0518      1.00000
    249       4.1159      1.00000
    250       4.6913      1.00000
    251       5.0177      0.00000
    252       5.2426      0.00000
    253       5.2991      0.00000
    254       5.3524      0.00000
    255       5.4642      0.00000
    256       5.5435      0.00000
```

The mean potential at the atoms differs from the perfect cell's so that +0.012 eV is added to each, and the perfect cell's highest filled level, 3.543 eV, is taken away. The shares are from VASP's projections on the atoms.

| Spin | Band | Level (eV) | Filling | Atoms spanned | Largest shares |
|---|---|---|---|---|---|
| up | 247 | 0.20 | 1.00 | 18.3 | W81 13%, W75 8%, W78 8% |
| up | 248 | 0.47 | 1.00 | 10.6 | S24 22%, S32 11%, S22 11% |
| up | 249 | 0.53 | 1.00 | 8.3 | S22 24%, S34 19%, S23 11% |
| up | 250 | 1.10 | 1.00 | 10.4 | W82 17%, W78 17%, W73 12% |
| up | 251 | 1.17 | 1.00 | 11.4 | W74 16%, W76 15%, W83 11% |
| up | 252 | 1.59 | 0.00 | 14.2 | W76 12%, W78 11%, W73 11% |
| up | 253 | 1.75 | 0.00 | 12.4 | Sb64 17%, Sb70 12%, Sb69 11% |
| up | 254 | 1.80 | 0.00 | 15.5 | Sb64 19%, Sb70 10%, Sb69 5% |
| up | 255 | 1.93 | 0.00 | 28.4 | Sb70 8%, Sb65 7%, Sb64 7% |
| up | 256 | 1.99 | 0.00 | 25.9 | Sb70 12%, Sb71 9%, Sb62 5% |
| up | 257 | 2.04 | 0.00 | 17.2 | Sb71 14%, Sb65 13%, Sb68 7% |
| down | 246 | 0.11 | 1.00 | 19.5 | W81 11%, W77 8%, W76 8% |
| down | 247 | 0.23 | 1.00 | 18.4 | W81 13%, W75 8%, W78 7% |
| down | 248 | 0.52 | 1.00 | 7.7 | S22 30%, S23 14%, S24 7% |
| down | 249 | 0.58 | 1.00 | 9 | S34 20%, S24 19%, S35 14% |
| down | 250 | 1.16 | 1.00 | 8.6 | W82 23%, W78 17%, W74 13% |
| down | 251 | 1.49 | 0.00 | 11 | W73 17%, W83 15%, W76 11% |
| down | 252 | 1.71 | 0.00 | 25.4 | W78 8%, Sb64 7%, W82 6% |
| down | 253 | 1.77 | 0.00 | 19.6 | Sb64 14%, Sb70 8%, Sb69 7% |
| down | 254 | 1.82 | 0.00 | 21.9 | Sb64 13%, Sb70 10%, W76 5% |
| down | 255 | 1.93 | 0.00 | 27.5 | Sb70 9%, Sb64 8%, Sb65 7% |
| down | 256 | 2.01 | 0.00 | 31.2 | Sb70 8%, Sb71 7%, Sb62 6% |

VASP's potentials at the atoms were these, in eV.

```
       1 -80.8581       2 -80.7542       3 -80.9005       4 -80.8312       5 -80.7963
       6 -80.9377       7 -80.9437       8 -80.8189       9 -80.9035      10 -80.9218
      11 -80.8039      12 -80.8027      13 -91.8236      14 -90.7646      15 -91.0659
      16 -91.9144      17 -90.8612      18 -90.6917      19 -91.2144      20 -91.3306
      21 -90.5183      22 -89.4244      23 -89.6139      24 -89.4977      25 -90.3826
      26 -90.3935      27 -91.6946      28 -91.7586      29 -90.5407      30 -91.6733
      31 -90.4409      32 -89.6716      33 -90.4441      34 -89.5156      35 -89.5586
      36 -90.4415      37 -91.8347      38 -90.8030      39 -91.0463      40 -91.8759
      41 -90.8095      42 -90.6133      43 -91.2332      44 -91.5409      45 -90.4823
      46 -90.4768      47 -90.3994      48 -90.4594      49 -90.4427      50 -90.4265
      51 -91.6502      52 -91.6420      53 -90.4810      54 -91.6699      55 -90.4553
      56 -90.3869      57 -90.3954      58 -90.5202      59 -90.4055      60 -90.4745
      61 -95.6758      62 -94.6410      63 -94.8331      64 -95.0092      65 -94.7671
      66 -95.6375      67 -95.6370      68 -94.6189      69 -94.8526      70 -95.0395
      71 -94.7331      72 -95.6057      73 -47.2181      74 -47.1497      75 -47.2640
      76 -47.2338      77 -47.2326      78 -47.1233      79 -47.2409      80 -47.2389
      81 -47.2982      82 -47.0147      83 -47.2611
```

The point-charge model gives +0.900 eV for the images. Beyond 5.45 Å the 46 far atoms' potentials differ from the model's by −0.018 V, with a scatter of 0.179 V. So E_corr = 0.900 − (−3)(−0.018) = +0.847 eV.

E_defect − E_perfect = −1338.5658 − (−1409.9047) = 71.339 eV.

With the second sampling of k the same atoms gave this.

```
   1 F= -.13385534E+04 E0= -.13385534E+04  d E =-.320041E-12  mag=     1.0000
```

There the difference is −1338.5534 − (−1409.8923) = 71.339 eV. The error bar is √(0.000² + 0.538² + 0.006²), which is rounded to 0.54 eV.

Against the pure elements, with E_F = 0, E_f = 71.339 + (0.847) + (−51.384) + (−3)(3.355) = 10.74 ± 0.54 eV. It becomes 10.74 + (−2.63) = 8.11 eV when fixed by the rival phases.

##### Charge −4, started with one Sb oxidised by two

VASP printed this energy after each step of the relaxation, in eV, and then these last iterations.

```
   1 F= -.13230881E+04 E0= -.13230855E+04  d E =-.525844E-02
   1 F= -.13272926E+04 E0= -.13272926E+04  d E =-.132729E+04
   2 F= -.13304665E+04 E0= -.13304665E+04  d E =-.133047E+04
   3 F= -.13318151E+04 E0= -.13318151E+04  d E =-.133182E+04
   4 F= -.13327553E+04 E0= -.13327553E+04  d E =-.133276E+04
   5 F= -.13330047E+04 E0= -.13330047E+04  d E =-.133300E+04
   6 F= -.13330903E+04 E0= -.13330903E+04  d E =-.133309E+04
   7 F= -.13332625E+04 E0= -.13332625E+04  d E =-.133326E+04
   8 F= -.13331224E+04 E0= -.13331224E+04  d E =-.133312E+04
   9 F= -.13334205E+04 E0= -.13334205E+04  d E =-.133342E+04
  10 F= -.13334388E+04 E0= -.13334388E+04  d E =-.133344E+04
  11 F= -.13335254E+04 E0= -.13335254E+04  d E =-.133353E+04
  12 F= -.13335088E+04 E0= -.13335088E+04  d E =-.133351E+04
  13 F= -.13335803E+04 E0= -.13335803E+04  d E =-.133358E+04
  14 F= -.13335787E+04 E0= -.13335787E+04  d E =-.133358E+04
  15 F= -.13336082E+04 E0= -.13336082E+04  d E =-.133361E+04
  16 F= -.13336205E+04 E0= -.13336205E+04  d E =-.133362E+04
  17 F= -.13336408E+04 E0= -.13336408E+04  d E =-.133364E+04
  18 F= -.13336474E+04 E0= -.13336474E+04  d E =-.133365E+04
  19 F= -.13336583E+04 E0= -.13336583E+04  d E =-.133366E+04
  20 F= -.13336701E+04 E0= -.13336701E+04  d E =-.133367E+04
  21 F= -.13336805E+04 E0= -.13336805E+04  d E =-.133368E+04
  22 F= -.13336818E+04 E0= -.13336818E+04  d E =-.133368E+04
  23 F= -.13336899E+04 E0= -.13336899E+04  d E =-.133369E+04
  24 F= -.13336923E+04 E0= -.13336923E+04  d E =-.133369E+04
  25 F= -.13336986E+04 E0= -.13336986E+04  d E =-.133370E+04
  26 F= -.13337038E+04 E0= -.13337038E+04  d E =-.133370E+04
  27 F= -.13337095E+04 E0= -.13337095E+04  d E =-.133371E+04
  28 F= -.13337136E+04 E0= -.13337136E+04  d E =-.133371E+04
  29 F= -.13337271E+04 E0= -.13337271E+04  d E =-.133373E+04
  30 F= -.13337376E+04 E0= -.13337376E+04  d E =-.133374E+04
  31 F= -.13337593E+04 E0= -.13337593E+04  d E =-.133376E+04
  32 F= -.13337732E+04 E0= -.13337732E+04  d E =-.133377E+04
  33 F= -.13337902E+04 E0= -.13337902E+04  d E =-.133379E+04
  34 F= -.13338017E+04 E0= -.13338017E+04  d E =-.133380E+04
  35 F= -.13338242E+04 E0= -.13338242E+04  d E =-.133382E+04
  36 F= -.13338401E+04 E0= -.13338401E+04  d E =-.133384E+04
  37 F= -.13338569E+04 E0= -.13338569E+04  d E =-.133386E+04
  38 F= -.13338760E+04 E0= -.13338760E+04  d E =-.133388E+04
  39 F= -.13338848E+04 E0= -.13338848E+04  d E =-.133388E+04
  40 F= -.13338968E+04 E0= -.13338968E+04  d E =-.133390E+04
  41 F= -.13338982E+04 E0= -.13338982E+04  d E =-.133390E+04
  42 F= -.13339120E+04 E0= -.13339120E+04  d E =-.133391E+04
  43 F= -.13339168E+04 E0= -.13339168E+04  d E =-.133392E+04
  44 F= -.13339231E+04 E0= -.13339231E+04  d E =-.133392E+04
  45 F= -.13339286E+04 E0= -.13339286E+04  d E =-.133393E+04
  46 F= -.13339346E+04 E0= -.13339346E+04  d E =-.133393E+04
  47 F= -.13339388E+04 E0= -.13339388E+04  d E =-.133394E+04
  48 F= -.13339409E+04 E0= -.13339409E+04  d E =-.133394E+04
   1 F= -.13339422E+04 E0= -.13339422E+04  d E =-.393226E-15

       N       E                     dE             d eps       ncg     rms          rms(c)
...
DAV:   3    -0.133394247272E+04    0.52832E-01   -0.24739E-01   616   0.113E+00    0.855E-01
DAV:   4    -0.133394615009E+04   -0.36774E-02   -0.15355E-01   648   0.737E-01    0.819E-01
DAV:   5    -0.133394285460E+04    0.32955E-02   -0.41807E-02   632   0.336E-01    0.554E-01
DAV:   6    -0.133394241731E+04    0.43730E-03   -0.57793E-03   632   0.177E-01    0.334E-01
DAV:   7    -0.133394227328E+04    0.14402E-03   -0.19282E-03   552   0.954E-02    0.160E-01
DAV:   8    -0.133394222190E+04    0.51380E-04   -0.74162E-04   432   0.548E-02
   1 F= -.13339422E+04 E0= -.13339422E+04  d E =-.393226E-15

  free  energy   TOTEN  =     -1333.94222190 eV
  energy  without entropy=    -1333.94222190  energy(sigma->0) =    -1333.94222190
```

It has 2 holes more than the nominal charges would give. It started from the atoms of charge −6, with that cation's neighbours drawn in. In 50 steps F fell by 10.85 eV, E0 ended at −1333.9422 eV, and the largest force ended at 0.039 eV/Å. Its electrons are even in number, and this run had no unpaired spins. The relaxation and the second sampling of k took 102 min of wall time on 16 CPU cores.

Its atoms are F 1 to 12, S 13 to 60, Sb 61 to 72 and W 73 to 83. These are the relaxed atoms nearest to the defect, and any others that moved far.

| Atom | From the defect (Å) | Offset x, y, z (Å) | Moved (Å) |
|---|---|---|---|
| S23 | 2.00 | −0.88 −1.33 1.20 | 0.44 |
| S32 | 2.21 | 1.78 0.12 −1.31 | 0.33 |
| S35 | 2.50 | −0.96 1.73 −1.53 | 0.21 |
| S22 | 2.51 | −0.98 −1.46 −1.79 | 0.27 |
| S34 | 2.53 | −0.98 1.75 1.54 | 0.23 |
| S24 | 2.64 | 2.00 0.11 1.73 | 0.28 |
| W83 | 3.04 | −0.05 −3.04 −0.11 | 0.18 |
| W78 | 3.16 | 2.82 −1.43 0.05 | 0.20 |
| W73 | 3.16 | −2.79 −1.49 −0.13 | 0.17 |
| W82 | 3.27 | 2.81 1.67 0.07 | 0.17 |
| W76 | 3.28 | −2.78 1.75 −0.04 | 0.23 |
| W74 | 3.29 | −0.05 3.29 −0.01 | 0.20 |
| S57 | 3.79 | 1.76 −2.99 1.52 | 0.21 |
| S45 | 3.82 | 1.84 −2.96 −1.57 | 0.23 |
| S19 | 4.69 | 0.87 0.86 −4.53 | 0.73 |
| S15 | 5.05 | 0.36 −2.36 4.45 | 0.39 |
| Sb64 | 5.08 | −1.78 −2.56 −4.01 | 1.08 |
| Sb65 | 5.21 | −2.34 1.15 4.51 | 0.39 |
| Sb71 | 5.55 | 3.13 1.09 4.45 | 0.45 |
| S13 | 5.60 | 0.41 2.80 −4.83 | 0.41 |
| S16 | 5.72 | −1.69 3.07 −4.53 | 0.60 |
| S14 | 5.88 | −2.24 −0.51 −5.41 | 1.59 |
| Sb63 | 6.44 | 0.03 −0.56 −6.42 | 0.48 |
| Sb70 | 6.61 | 3.59 −2.82 −4.77 | 0.49 |

VASP's levels round the last filled one were these, in eV.

```
 k-point     1 :       0.1880    0.1870   -0.4580
  band No.  band energies     occupation
    246       3.4784      2.00000
    247       3.5971      2.00000
    248       3.6907      2.00000
    249       3.9793      2.00000
    250       4.6349      2.00000
    251       4.6657      2.00000
    252       5.0963      0.00000
    253       5.3486      0.00000
    254       5.3710      0.00000
    255       5.4435      0.00000
    256       5.4958      0.00000
    257       5.5949      0.00000
```

The mean potential at the atoms differs from the perfect cell's so that −0.012 eV is added to each, and the perfect cell's highest filled level, 3.543 eV, is taken away. The shares are from VASP's projections on the atoms.

| Band | Level (eV) | Filling | Atoms spanned | Largest shares |
|---|---|---|---|---|
| 248 | 0.14 | 1.00 | 24.7 | W81 9%, W80 6%, W75 6% |
| 249 | 0.42 | 1.00 | 8.2 | S34 23%, S35 19%, S24 16% |
| 250 | 1.08 | 1.00 | 10.2 | W78 19%, W82 15%, W83 14% |
| 251 | 1.11 | 1.00 | 11 | W76 19%, W74 15%, W73 13% |
| 252 | 1.54 | 0.00 | 14.7 | W83 12%, W74 11%, W82 11% |
| 253 | 1.79 | 0.00 | 25.2 | Sb71 10%, Sb64 7%, Sb65 7% |
| 254 | 1.82 | 0.00 | 19 | Sb64 16%, Sb63 8%, S14 5% |
| 255 | 1.89 | 0.00 | 29.1 | S37 8%, Sb71 8%, S40 8% |
| 256 | 1.94 | 0.00 | 21.3 | Sb65 15%, S37 6%, S40 6% |
| 257 | 2.04 | 0.00 | 25.3 | Sb71 10%, Sb65 9%, Sb62 7% |

VASP's potentials at the atoms were these, in eV.

```
       1 -80.3573       2 -80.5379       3 -80.3914       4 -80.6605       5 -80.5927
       6 -80.8646       7 -80.8054       8 -80.6299       9 -80.7685      10 -80.8270
      11 -80.7347      12 -80.6630      13 -91.6429      14 -90.4977      15 -91.2053
      16 -91.6479      17 -90.6848      18 -90.8037      19 -91.0845      20 -91.2303
      21 -90.7048      22 -90.5249      23 -89.7562      24 -89.6488      25 -90.4519
      26 -90.4871      27 -91.7910      28 -91.3546      29 -90.6292      30 -91.7284
      31 -90.5825      32 -89.6548      33 -90.5421      34 -89.5327      35 -89.4505
      36 -90.5077      37 -91.7713      38 -90.5662      39 -91.1157      40 -91.7722
      41 -90.5329      42 -90.6923      43 -91.0073      44 -91.5930      45 -90.5443
      46 -90.5823      47 -90.5047      48 -90.5623      49 -90.5016      50 -90.5882
      51 -91.6847      52 -90.6385      53 -90.6370      54 -91.7700      55 -90.7191
      56 -90.4857      57 -90.5152      58 -90.6249      59 -90.5051      60 -90.5417
      61 -95.3809      62 -94.7932      63 -94.7083      64 -94.7163      65 -94.8886
      66 -95.5539      67 -95.3529      68 -94.7486      69 -94.7717      70 -94.7290
      71 -94.8244      72 -95.5361      73 -47.1818      74 -47.2470      75 -47.3371
      76 -47.1247      77 -47.3444      78 -47.1396      79 -47.3508      80 -47.3791
      81 -47.3384      82 -47.1452      83 -47.3254
```

The point-charge model gives +1.599 eV for the images. Beyond 5.45 Å the 46 far atoms' potentials differ from the model's by −0.281 V, with a scatter of 0.359 V. So E_corr = 1.599 − (−4)(−0.281) = +0.474 eV.

E_defect − E_perfect = −1333.9422 − (−1409.9047) = 75.962 eV.

With the second sampling of k the same atoms gave this.

```
   1 F= -.13339390E+04 E0= -.13339390E+04  d E =-.134537E-34
```

There the difference is −1333.9390 − (−1409.8923) = 75.953 eV. The error bar is √(0.009² + 1.436² + 0.003²), which is rounded to 1.44 eV.

Against the pure elements, with E_F = 0, E_f = 75.962 + (0.474) + (−51.384) + (−4)(3.355) = 11.63 ± 1.44 eV. It becomes 11.63 + (−2.63) = 9.01 eV when fixed by the rival phases.

Another start ended at nearly the same energy, in 169 min of wall time on 16 CPU cores.

```
1 F= -.13339346E+04 E0= -.13339346E+04  d E =-.186832E-14  mag=     0.0000
```

##### Charge −5

VASP printed this energy after each step of the relaxation, in eV, and then these last iterations.

```
   1 F= -.13268072E+04 E0= -.13268072E+04  d E =-.447245E-05  mag=    -0.9999
   1 F= -.13279655E+04 E0= -.13279655E+04  d E =-.132797E+04  mag=    -1.0000
   2 F= -.13281973E+04 E0= -.13281973E+04  d E =-.132820E+04  mag=    -1.0000
   3 F= -.13283525E+04 E0= -.13283525E+04  d E =-.132835E+04  mag=    -1.0000
   4 F= -.13285130E+04 E0= -.13285130E+04  d E =-.132851E+04  mag=    -1.0000
   5 F= -.13286186E+04 E0= -.13286186E+04  d E =-.132862E+04  mag=    -1.0000
   6 F= -.13287394E+04 E0= -.13287394E+04  d E =-.132874E+04  mag=    -1.0000
   7 F= -.13287899E+04 E0= -.13287899E+04  d E =-.132879E+04  mag=    -1.0000
   8 F= -.13288227E+04 E0= -.13288227E+04  d E =-.132882E+04  mag=    -1.0000
   9 F= -.13288402E+04 E0= -.13288402E+04  d E =-.132884E+04  mag=    -1.0000
  10 F= -.13288573E+04 E0= -.13288573E+04  d E =-.132886E+04  mag=    -1.0000
  11 F= -.13288639E+04 E0= -.13288639E+04  d E =-.132886E+04  mag=    -1.0000
  12 F= -.13288689E+04 E0= -.13288689E+04  d E =-.132887E+04  mag=    -1.0000
  13 F= -.13289088E+04 E0= -.13289088E+04  d E =-.132891E+04  mag=    -1.0000
  14 F= -.13288714E+04 E0= -.13288714E+04  d E =-.132887E+04  mag=    -1.0000
  15 F= -.13289413E+04 E0= -.13289413E+04  d E =-.132894E+04  mag=    -1.0000
  16 F= -.13289328E+04 E0= -.13289328E+04  d E =-.132893E+04  mag=    -1.0000
  17 F= -.13289699E+04 E0= -.13289699E+04  d E =-.132897E+04  mag=    -1.0000
  18 F= -.13289753E+04 E0= -.13289753E+04  d E =-.132898E+04  mag=    -1.0000
  19 F= -.13289746E+04 E0= -.13289746E+04  d E =-.132897E+04  mag=    -1.0000
  20 F= -.13289849E+04 E0= -.13289849E+04  d E =-.132898E+04  mag=    -1.0000
  21 F= -.13289767E+04 E0= -.13289767E+04  d E =-.132898E+04  mag=    -1.0000
  22 F= -.13289875E+04 E0= -.13289875E+04  d E =-.132899E+04  mag=    -1.0000
  23 F= -.13289595E+04 E0= -.13289595E+04  d E =-.132896E+04  mag=    -1.0000
  24 F= -.13289900E+04 E0= -.13289900E+04  d E =-.132899E+04  mag=    -1.0000
  25 F= -.13289864E+04 E0= -.13289864E+04  d E =-.132899E+04  mag=    -1.0000
  26 F= -.13289920E+04 E0= -.13289920E+04  d E =-.132899E+04  mag=    -1.0000
  27 F= -.13289883E+04 E0= -.13289883E+04  d E =-.132899E+04  mag=    -1.0000
  28 F= -.13289928E+04 E0= -.13289928E+04  d E =-.132899E+04  mag=    -1.0000
  29 F= -.13289295E+04 E0= -.13289295E+04  d E =-.132893E+04  mag=    -1.0000
   1 F= -.13289937E+04 E0= -.13289937E+04  d E =-.466902E-18  mag=    -1.0000

       N       E                     dE             d eps       ncg     rms          rms(c)
DAV:   1    -0.132899369372E+04   -0.13290E+04   -0.10591E-03   624   0.498E-02    0.349E-02
DAV:   2    -0.132899369620E+04   -0.24831E-05   -0.14694E-04   576   0.253E-02    0.266E-02
DAV:   3    -0.132899370057E+04   -0.43753E-05   -0.55236E-05   576   0.125E-02
   1 F= -.13289937E+04 E0= -.13289937E+04  d E =-.466902E-18  mag=    -1.0000

  free  energy   TOTEN  =     -1328.99370057 eV
  energy  without entropy=    -1328.99370057  energy(sigma->0) =    -1328.99370057
```

It has 1 hole more than the nominal charges would give. It started from the perfect crystal's positions, with the bonds round one or two ions bent to hold the extra charge, slightly shaken. In 31 steps F fell by 2.19 eV, E0 ended at −1328.9937 eV, and the largest force ended at 0.044 eV/Å. The cell's moment is −1.00 μB. The relaxation and the second sampling of k took 244 min of wall time on 16 CPU cores.

Its atoms are F 1 to 12, S 13 to 60, Sb 61 to 72 and W 73 to 83. These are the relaxed atoms nearest to the defect, and any others that moved far or hold much spin, with the moments that VASP found in their spheres.

| Atom | From the defect (Å) | Offset x, y, z (Å) | Moved (Å) | Moment (μB) |
|---|---|---|---|---|
| S23 | 2.22 | −0.89 −1.55 1.32 | 0.21 | 0.04 |
| S35 | 2.23 | −0.94 1.49 −1.37 | 0.26 | −0.01 |
| S32 | 2.27 | 1.83 −0.09 −1.34 | 0.30 | −0.02 |
| S34 | 2.49 | −0.98 1.56 1.68 | 0.18 | 0.00 |
| S22 | 2.58 | −0.99 −1.71 −1.66 | 0.19 | 0.01 |
| S24 | 2.62 | 1.97 −0.08 1.73 | 0.27 | 0.00 |
| W74 | 3.09 | −0.04 3.09 0.09 | 0.17 | −0.09 |
| W82 | 3.17 | 2.80 1.47 0.10 | 0.20 | −0.08 |
| W76 | 3.18 | −2.78 1.55 0.07 | 0.13 | 0.09 |
| W78 | 3.25 | 2.81 −1.63 0.09 | 0.18 | 0.06 |
| W83 | 3.25 | −0.05 −3.25 −0.01 | 0.15 | −0.08 |
| W73 | 3.26 | −2.78 −1.70 −0.04 | 0.17 | 0.01 |
| S25 | 3.78 | 1.80 2.98 −1.48 | 0.24 | 0.00 |
| S36 | 3.91 | 1.82 3.05 1.63 | 0.17 | 0.00 |
| Sb64 | 5.02 | −1.95 −2.17 −4.09 | 1.02 | −0.31 |
| Sb65 | 5.12 | −2.27 1.14 4.44 | 0.42 | 0.00 |
| Sb71 | 5.60 | 3.16 1.04 4.50 | 0.37 | 0.00 |
| Sb70 | 6.39 | 3.46 −2.42 −4.79 | 0.34 | 0.00 |
| S14 | 7.06 | −2.27 −0.91 −6.63 | 0.34 | −0.03 |
| S29 | 7.08 | 2.98 −0.51 6.40 | 0.42 | 0.00 |

VASP's levels round the last filled one were these, in eV.

```
 spin component 1
 k-point     1 :       0.1880    0.1870   -0.4580
  band No.  band energies     occupation
    246       3.4685      1.00000
    247       3.6077      1.00000
    248       3.6992      1.00000
    249       3.9217      1.00000
    250       4.6003      1.00000
    251       4.6460      1.00000
    252       5.0588      0.00000
    253       5.2803      0.00000
    254       5.3365      0.00000
    255       5.3952      0.00000
    256       5.4750      0.00000
    257       5.6063      0.00000
 spin component 2
 k-point     1 :       0.1880    0.1870   -0.4580
  band No.  band energies     occupation
    247       3.6020      1.00000
    248       3.6665      1.00000
    249       3.9014      1.00000
    250       4.2348      1.00000
    251       4.6176      1.00000
    252       4.6470      1.00000
    253       5.0838      0.00000
    254       5.3033      0.00000
    255       5.3886      0.00000
    256       5.4600      0.00000
    257       5.5895      0.00000
    258       5.6427      0.00000
```

The mean potential at the atoms differs from the perfect cell's so that −0.011 eV is added to each, and the perfect cell's highest filled level, 3.543 eV, is taken away. The shares are from VASP's projections on the atoms.

| Spin | Band | Level (eV) | Filling | Atoms spanned | Largest shares |
|---|---|---|---|---|---|
| up | 248 | 0.15 | 1.00 | 16.9 | S22 15%, S24 11%, S23 7% |
| up | 249 | 0.37 | 1.00 | 9 | S34 22%, S24 16%, S35 15% |
| up | 250 | 1.05 | 1.00 | 9.7 | W78 19%, W82 17%, W76 11% |
| up | 251 | 1.09 | 1.00 | 10.6 | W73 21%, W76 13%, W83 11% |
| up | 252 | 1.51 | 0.00 | 14.5 | W74 13%, W82 13%, W83 10% |
| up | 253 | 1.73 | 0.00 | 18.4 | Sb64 17%, Sb65 9%, Sb71 7% |
| up | 254 | 1.78 | 0.00 | 20.3 | Sb64 16%, W83 7%, Sb71 6% |
| up | 255 | 1.84 | 0.00 | 13.8 | Sb65 16%, Sb71 14%, Sb62 9% |
| up | 256 | 1.92 | 0.00 | 20.6 | Sb65 12%, Sb71 12%, Sb62 5% |
| up | 257 | 2.05 | 0.00 | 34.3 | Sb70 7%, Sb69 6%, Sb62 5% |
| down | 248 | 0.11 | 1.00 | 18.6 | S22 13%, S24 11%, S23 7% |
| down | 249 | 0.35 | 1.00 | 8.9 | S34 22%, S35 16%, S24 15% |
| down | 250 | 0.68 | 1.00 | 5 | Sb64 42%, S14 11%, W83 8% |
| down | 251 | 1.06 | 1.00 | 9.4 | W82 24%, W74 15%, W78 12% |
| down | 252 | 1.09 | 1.00 | 10.3 | W73 19%, W83 17%, W76 10% |
| down | 253 | 1.53 | 0.00 | 14.7 | W78 13%, W76 12%, W73 9% |
| down | 254 | 1.75 | 0.00 | 22.5 | Sb65 13%, Sb71 11%, W73 4% |
| down | 255 | 1.84 | 0.00 | 12.8 | Sb65 17%, Sb71 14%, Sb68 9% |
| down | 256 | 1.91 | 0.00 | 19.6 | Sb71 13%, Sb65 12%, Sb62 5% |
| down | 257 | 2.04 | 0.00 | 27.4 | Sb70 9%, Sb69 9%, S37 5% |

VASP's potentials at the atoms were these, in eV.

```
       1 -80.4547       2 -80.6512       3 -80.3965       4 -80.7667       5 -80.6503
       6 -80.9029       7 -80.8752       8 -80.6558       9 -80.8593      10 -80.9789
      11 -80.8443      12 -80.8291      13 -91.6202      14 -89.6705      15 -91.2697
      16 -91.7044      17 -90.4206      18 -90.8846      19 -90.9065      20 -91.4041
      21 -90.6593      22 -90.0983      23 -89.7699      24 -89.6679      25 -90.4972
      26 -90.5484      27 -91.8940      28 -91.4299      29 -90.7120      30 -91.8658
      31 -90.5937      32 -89.5803      33 -90.5825      34 -89.7034      35 -89.5233
      36 -90.5753      37 -91.6877      38 -90.3245      39 -91.2309      40 -91.5231
      41 -90.4977      42 -90.7849      43 -90.9344      44 -91.6565      45 -90.5652
      46 -90.6228      47 -90.5529      48 -90.6132      49 -90.5464      50 -90.6149
      51 -91.8503      52 -90.5664      53 -90.6201      54 -91.8682      55 -90.6001
      56 -90.5393      57 -90.5452      58 -90.6926      59 -90.5344      60 -90.6214
      61 -95.4283      62 -94.8761      63 -94.3831      64 -93.8649      65 -94.9394
      66 -95.6146      67 -95.4574      68 -94.8367      69 -94.6210      70 -94.6544
      71 -94.9242      72 -95.6820      73 -47.1826      74 -47.2649      75 -47.3806
      76 -47.1801      77 -47.3759      78 -47.1812      79 -47.3622      80 -47.3892
      81 -47.3890      82 -47.1674      83 -47.2714
```

The point-charge model gives +2.499 eV for the images. Beyond 5.45 Å the 45 far atoms' potentials differ from the model's by −0.425 V, with a scatter of 0.502 V. So E_corr = 2.499 − (−5)(−0.425) = +0.372 eV.

E_defect − E_perfect = −1328.9937 − (−1409.9047) = 80.911 eV.

With the second sampling of k the same atoms gave this.

```
   1 F= -.13289782E+04 E0= -.13289782E+04  d E =-.165443E-17  mag=    -1.0000
```

There the difference is −1328.9782 − (−1409.8923) = 80.914 eV. The error bar is √(0.003² + 2.508² + 0.002²), which is rounded to 2.51 eV.

Against the pure elements, with E_F = 0, E_f = 80.911 + (0.372) + (−51.384) + (−5)(3.355) = 13.12 ± 2.51 eV. It becomes 13.12 + (−2.63) = 10.50 eV when fixed by the rival phases.

##### Charge −6

VASP printed this energy after each step of the relaxation, in eV, and then these last iterations.

```
   1 F= -.13217438E+04 E0= -.13217369E+04  d E =-.138355E-01
   1 F= -.13228559E+04 E0= -.13228557E+04  d E =-.132286E+04
   2 F= -.13230670E+04 E0= -.13230669E+04  d E =-.132307E+04
   3 F= -.13232268E+04 E0= -.13232268E+04  d E =-.132323E+04
   4 F= -.13233942E+04 E0= -.13233942E+04  d E =-.132339E+04
   5 F= -.13234982E+04 E0= -.13234982E+04  d E =-.132350E+04
   6 F= -.13236119E+04 E0= -.13236119E+04  d E =-.132361E+04
   7 F= -.13236976E+04 E0= -.13236976E+04  d E =-.132370E+04
   8 F= -.13237643E+04 E0= -.13237643E+04  d E =-.132376E+04
   9 F= -.13238233E+04 E0= -.13238233E+04  d E =-.132382E+04
  10 F= -.13238484E+04 E0= -.13238484E+04  d E =-.132385E+04
  11 F= -.13239015E+04 E0= -.13239015E+04  d E =-.132390E+04
  12 F= -.13239183E+04 E0= -.13239183E+04  d E =-.132392E+04
  13 F= -.13239209E+04 E0= -.13239209E+04  d E =-.132392E+04
  14 F= -.13239395E+04 E0= -.13239395E+04  d E =-.132394E+04
  15 F= -.13239474E+04 E0= -.13239474E+04  d E =-.132395E+04
  16 F= -.13239563E+04 E0= -.13239563E+04  d E =-.132396E+04
  17 F= -.13239632E+04 E0= -.13239632E+04  d E =-.132396E+04
  18 F= -.13239729E+04 E0= -.13239729E+04  d E =-.132397E+04
  19 F= -.13239806E+04 E0= -.13239806E+04  d E =-.132398E+04
  20 F= -.13239868E+04 E0= -.13239868E+04  d E =-.132399E+04
  21 F= -.13239904E+04 E0= -.13239904E+04  d E =-.132399E+04
  22 F= -.13239955E+04 E0= -.13239955E+04  d E =-.132400E+04
  23 F= -.13239985E+04 E0= -.13239985E+04  d E =-.132400E+04
  24 F= -.13240021E+04 E0= -.13240021E+04  d E =-.132400E+04
  25 F= -.13240034E+04 E0= -.13240034E+04  d E =-.132400E+04
  26 F= -.13240082E+04 E0= -.13240082E+04  d E =-.132401E+04
  27 F= -.13239987E+04 E0= -.13239987E+04  d E =-.132400E+04
  28 F= -.13240178E+04 E0= -.13240178E+04  d E =-.132402E+04
  29 F= -.13240235E+04 E0= -.13240235E+04  d E =-.132402E+04
  30 F= -.13240304E+04 E0= -.13240304E+04  d E =-.132403E+04
  31 F= -.13240435E+04 E0= -.13240435E+04  d E =-.132404E+04
  32 F= -.13240591E+04 E0= -.13240591E+04  d E =-.132406E+04
  33 F= -.13240714E+04 E0= -.13240714E+04  d E =-.132407E+04
  34 F= -.13240811E+04 E0= -.13240811E+04  d E =-.132408E+04
  35 F= -.13240836E+04 E0= -.13240836E+04  d E =-.132408E+04
  36 F= -.13240895E+04 E0= -.13240895E+04  d E =-.132409E+04
  37 F= -.13240979E+04 E0= -.13240979E+04  d E =-.132410E+04
  38 F= -.13241014E+04 E0= -.13241014E+04  d E =-.132410E+04
  39 F= -.13241041E+04 E0= -.13241041E+04  d E =-.132410E+04
   1 F= -.13241061E+04 E0= -.13241061E+04  d E =-.870856E-23

       N       E                     dE             d eps       ncg     rms          rms(c)
...
DAV:   5    -0.132412377612E+04    0.51591E-02   -0.15800E-01   624   0.861E-01    0.163E+00
DAV:   6    -0.132411134589E+04    0.12430E-01   -0.11207E-01   632   0.795E-01    0.795E-01
DAV:   7    -0.132410753078E+04    0.38151E-02   -0.55330E-02   680   0.418E-01    0.522E-01
DAV:   8    -0.132410653717E+04    0.99361E-03   -0.17716E-02   656   0.231E-01    0.277E-01
DAV:   9    -0.132410606180E+04    0.47538E-03   -0.33195E-03   664   0.132E-01    0.167E-01
DAV:  10    -0.132410612221E+04   -0.60411E-04   -0.12273E-03   528   0.714E-02
   1 F= -.13241061E+04 E0= -.13241061E+04  d E =-.870856E-23

  free  energy   TOTEN  =     -1324.10612221 eV
  energy  without entropy=    -1324.10612221  energy(sigma->0) =    -1324.10612221
```

At this charge every ion could keep its nominal one. It started from the perfect crystal's positions, slightly shaken. In 41 steps F fell by 2.36 eV, E0 ended at −1324.1061 eV, and the largest force ended at 0.036 eV/Å. Its electrons are even in number, and this run had no unpaired spins. The relaxation and the second sampling of k took 48 min of wall time on 16 CPU cores.

Its atoms are F 1 to 12, S 13 to 60, Sb 61 to 72 and W 73 to 83. These are the relaxed atoms nearest to the defect, and any others that moved far.

| Atom | From the defect (Å) | Offset x, y, z (Å) | Moved (Å) |
|---|---|---|---|
| S35 | 2.21 | −0.93 1.49 −1.36 | 0.31 |
| S23 | 2.25 | −0.88 −1.57 1.35 | 0.16 |
| S32 | 2.26 | 1.84 −0.10 −1.31 | 0.37 |
| S34 | 2.47 | −0.96 1.53 1.69 | 0.24 |
| S22 | 2.56 | −0.98 −1.72 −1.63 | 0.22 |
| S24 | 2.64 | 1.97 −0.09 1.76 | 0.34 |
| W74 | 3.08 | −0.02 3.08 0.12 | 0.24 |
| W76 | 3.16 | −2.77 1.53 0.09 | 0.19 |
| W82 | 3.18 | 2.81 1.47 0.14 | 0.27 |
| W78 | 3.27 | 2.83 −1.64 0.12 | 0.25 |
| W73 | 3.27 | −2.78 −1.72 −0.01 | 0.22 |
| W83 | 3.29 | −0.05 −3.29 0.05 | 0.24 |
| S25 | 3.77 | 1.81 2.98 −1.45 | 0.29 |
| S36 | 3.93 | 1.83 3.05 1.67 | 0.24 |
| Sb64 | 4.97 | −1.81 −2.58 −3.85 | 1.28 |
| Sb65 | 5.08 | −2.27 1.17 4.40 | 0.44 |
| Sb71 | 5.57 | 3.15 1.06 4.48 | 0.36 |
| Sb70 | 6.46 | 3.49 −2.45 −4.85 | 0.35 |
| S40 | 7.05 | 3.43 3.13 −5.30 | 0.39 |
| S29 | 7.10 | 2.97 −0.43 6.43 | 0.34 |
| S38 | 7.47 | 3.23 −0.92 −6.67 | 0.31 |
| F5 | 7.86 | 0.25 1.95 7.61 | 0.34 |
| Sb69 | 8.24 | −4.81 −0.65 −6.66 | 0.40 |
| F2 | 8.71 | 0.30 −3.09 −8.14 | 0.31 |

VASP's levels round the last filled one were these, in eV.

```
 k-point     1 :       0.1880    0.1870   -0.4580
  band No.  band energies     occupation
    247       3.5647      2.00000
    248       3.6827      2.00000
    249       3.8554      2.00000
    250       4.4802      2.00000
    251       4.6068      2.00000
    252       4.7647      2.00000
    253       5.0502      0.00000
    254       5.2431      0.00000
    255       5.3271      0.00000
    256       5.4147      0.00000
    257       5.5768      0.00000
    258       5.6305      0.00000
```

The mean potential at the atoms differs from the perfect cell's so that −0.008 eV is added to each, and the perfect cell's highest filled level, 3.543 eV, is taken away. The shares are from VASP's projections on the atoms.

| Band | Level (eV) | Filling | Atoms spanned | Largest shares |
|---|---|---|---|---|
| 248 | 0.13 | 1.00 | 6.4 | S40 30%, S52 20%, S37 14% |
| 249 | 0.30 | 1.00 | 10 | S34 19%, S24 15%, S35 15% |
| 250 | 0.93 | 1.00 | 12.1 | W82 15%, W78 13%, W74 11% |
| 251 | 1.06 | 1.00 | 10.4 | W73 20%, W83 15%, W76 10% |
| 252 | 1.21 | 1.00 | 9.5 | Sb64 25%, W82 15%, W83 7% |
| 253 | 1.50 | 0.00 | 17.4 | W78 14%, W76 9%, W74 8% |
| 254 | 1.69 | 0.00 | 22.6 | Sb65 13%, Sb71 10%, W73 5% |
| 255 | 1.78 | 0.00 | 12.8 | Sb65 17%, Sb71 13%, Sb62 9% |
| 256 | 1.86 | 0.00 | 18 | Sb71 14%, Sb65 12%, Sb68 6% |
| 257 | 2.03 | 0.00 | 18.9 | Sb62 16%, Sb71 8%, S18 7% |

VASP's potentials at the atoms were these, in eV.

```
       1 -80.4084       2 -80.6725       3 -80.5536       4 -80.8089       5 -80.6418
       6 -80.8437       7 -80.9725       8 -80.7639       9 -80.8563      10 -80.9999
      11 -80.9027      12 -80.8541      13 -91.5946      14 -89.3857      15 -91.3050
      16 -91.6492      17 -90.2364      18 -90.9540      19 -90.8757      20 -91.4187
      21 -90.7375      22 -90.3477      23 -89.7818      24 -89.7521      25 -90.5332
      26 -90.6191      27 -91.9874      28 -91.3359      29 -90.7681      30 -91.9461
      31 -90.6394      32 -89.5868      33 -90.6160      34 -89.8077      35 -89.4775
      36 -90.6356      37 -91.6208      38 -89.9026      39 -91.2933      40 -91.3645
      41 -90.2320      42 -90.8363      43 -90.8625      44 -91.7108      45 -90.6070
      46 -90.6738      47 -90.6435      48 -90.6956      49 -90.6032      50 -90.6743
      51 -91.9264      52 -90.6502      53 -90.6423      54 -91.9361      55 -90.6691
      56 -90.5714      57 -90.6039      58 -90.7578      59 -90.5622      60 -90.7193
      61 -95.5682      62 -94.9486      63 -94.2031      64 -93.1240      65 -94.9951
      66 -95.5975      67 -95.4536      68 -94.9076      69 -94.3409      70 -94.3488
      71 -94.9710      72 -95.7288      73 -47.1654      74 -47.2644      75 -47.4436
      76 -47.2445      77 -47.4411      78 -47.2767      79 -47.4068      80 -47.4177
      81 -47.4365      82 -47.1266      83 -47.2454
```

W81, 5.5 Å away, lies 1.9 V from the far atoms' median. So the alignment leaves out W81. W77, 6.2 Å away, lies 1.7 V from the far atoms' median. So the alignment leaves out W77. W79, 6.3 Å away, lies 1.7 V from the far atoms' median. So the alignment leaves out W79.

The point-charge model gives +3.599 eV for the images. Beyond 5.45 Å the 42 remaining far atoms' potentials differ from the model's by −0.709 V, with a scatter of 0.483 V. So E_corr = 3.599 − (−6)(−0.709) = −0.657 eV.

E_defect − E_perfect = −1324.1061 − (−1409.9047) = 85.799 eV.

With the second sampling of k the same atoms gave this.

```
   1 F= -.13240684E+04 E0= -.13240684E+04  d E =-.550854E-16
```

There the difference is −1324.0684 − (−1409.8923) = 85.824 eV. The error bar is √(0.025² + 2.899² + 0.003²), which is rounded to 2.90 eV.

Against the pure elements, with E_F = 0, E_f = 85.799 + (−0.657) + (−51.384) + (−6)(3.355) = 13.63 ± 2.90 eV. It becomes 13.63 + (−2.63) = 11.00 eV when fixed by the rival phases.

##### Its transition levels

Its lowest states cross where E_F = (13.63 − (9.05))/4 = 1.15 eV, from −2 to −6.

#### The W interstitial, from void 6

##### Charge +6

VASP printed this energy after each step of the relaxation, in eV, and then these last iterations.

```
   1 F= -.14818365E+04 E0= -.14818282E+04  d E =-.165902E-01
   1 F= -.14826323E+04 E0= -.14826290E+04  d E =-.148263E+04
   2 F= -.14830045E+04 E0= -.14830037E+04  d E =-.148300E+04
   3 F= -.14832570E+04 E0= -.14832569E+04  d E =-.148326E+04
   4 F= -.14833990E+04 E0= -.14833990E+04  d E =-.148340E+04
   5 F= -.14834663E+04 E0= -.14834663E+04  d E =-.148347E+04
   6 F= -.14835076E+04 E0= -.14835076E+04  d E =-.148351E+04
   7 F= -.14835361E+04 E0= -.14835361E+04  d E =-.148354E+04
   8 F= -.14835589E+04 E0= -.14835589E+04  d E =-.148356E+04
   9 F= -.14835868E+04 E0= -.14835868E+04  d E =-.148359E+04
  10 F= -.14836623E+04 E0= -.14836623E+04  d E =-.148366E+04
  11 F= -.14836395E+04 E0= -.14836395E+04  d E =-.148364E+04
  12 F= -.14837324E+04 E0= -.14837324E+04  d E =-.148373E+04
  13 F= -.14837639E+04 E0= -.14837638E+04  d E =-.148376E+04
  14 F= -.14838468E+04 E0= -.14838467E+04  d E =-.148385E+04
  15 F= -.14839043E+04 E0= -.14839042E+04  d E =-.148390E+04
  16 F= -.14839031E+04 E0= -.14839029E+04  d E =-.148390E+04
  17 F= -.14840314E+04 E0= -.14840313E+04  d E =-.148403E+04
  18 F= -.14840500E+04 E0= -.14840499E+04  d E =-.148405E+04
  19 F= -.14840682E+04 E0= -.14840681E+04  d E =-.148407E+04
  20 F= -.14840791E+04 E0= -.14840789E+04  d E =-.148408E+04
  21 F= -.14840851E+04 E0= -.14840850E+04  d E =-.148409E+04
  22 F= -.14840899E+04 E0= -.14840896E+04  d E =-.148409E+04
  23 F= -.14840924E+04 E0= -.14840921E+04  d E =-.148409E+04
   1 F= -.14840948E+04 E0= -.14840945E+04  d E =-.627614E-03
   1 F= -.14840958E+04 E0= -.14840955E+04  d E =-.544321E-03

       N       E                     dE             d eps       ncg     rms          rms(c)
...
DAV:   8    -0.148415408157E+04   -0.46024E-01   -0.11672E+00   704   0.881E-01    0.219E+00
DAV:   9    -0.148414172631E+04    0.12355E-01   -0.16810E+00   776   0.103E+00    0.166E+00
DAV:  10    -0.148409636154E+04    0.45365E-01   -0.23174E-01   656   0.554E-01    0.686E-01
DAV:  11    -0.148409559648E+04    0.76506E-03   -0.31729E-02   632   0.270E-01    0.362E-01
DAV:  12    -0.148409568009E+04   -0.83614E-04   -0.58110E-03   616   0.123E-01    0.242E-01
DAV:  13    -0.148409576476E+04   -0.84664E-04   -0.79909E-04   352   0.698E-02
   1 F= -.14840958E+04 E0= -.14840955E+04  d E =-.544321E-03

  free  energy   TOTEN  =     -1484.09576476 eV
  energy  without entropy=    -1484.09522043  energy(sigma->0) =    -1484.09549259
```

It started from PET-MAD's structure, slightly shaken. In 26 steps F fell by 2.26 eV, E0 ended at −1484.0955 eV, and the largest force ended at 0.135 eV/Å. Its electrons are even in number, and this run had no unpaired spins. The relaxation and the second sampling of k took 33 min of wall time on 16 CPU cores.

Its atoms are F 1 to 12, S 13 to 60, Sb 61 to 72 and W 73 to 85. These are the relaxed atoms nearest to the defect, and any others that moved far.

| Atom | From the defect (Å) | Offset x, y, z (Å) | Moved (Å) |
|---|---|---|---|
| W85 (the defect's) | 0.00 | 0.00 0.00 0.00 |  |
| F4 | 2.03 | −1.02 0.51 −1.69 | 0.18 |
| F6 | 2.11 | 1.33 0.28 −1.61 | 0.47 |
| S16 | 2.12 | 0.27 1.85 1.01 | 0.47 |
| S43 | 2.27 | −2.00 −0.39 0.99 | 1.20 |
| S19 | 2.45 | 1.99 −0.64 1.27 | 0.77 |
| S14 | 2.52 | 0.31 −2.46 −0.47 | 0.07 |
| S37 | 3.54 | −2.67 1.63 1.65 | 0.43 |
| Sb66 | 3.55 | 0.31 0.74 −3.46 | 0.29 |
| F5 | 3.66 | 0.24 −1.23 −3.44 | 0.31 |
| S13 | 3.82 | 3.19 0.76 1.94 | 1.15 |
| Sb63 | 3.98 | 3.18 −2.38 −0.28 | 0.63 |
| F3 | 4.19 | 1.73 2.63 −2.77 | 0.53 |
| Sb64 | 4.25 | −0.05 −3.99 1.46 | 0.22 |
| Sb61 | 4.28 | 2.92 2.90 −1.19 | 0.43 |
| F10 | 4.40 | 4.17 0.00 −1.40 | 0.81 |
| F12 | 4.41 | −4.20 0.49 −1.25 | 0.57 |
| Sb69 | 4.53 | −3.54 −2.77 −0.56 | 1.22 |
| S28 | 4.76 | 0.48 4.67 −0.80 | 1.47 |
| S41 | 4.93 | −2.55 −3.96 1.46 | 0.41 |
| S40 | 5.30 | −4.63 1.95 1.68 | 0.57 |
| S17 | 5.32 | 3.00 −4.17 1.41 | 0.61 |
| Sb70 | 5.40 | 0.01 5.14 1.64 | 0.51 |
| F9 | 5.48 | −3.85 2.59 −2.91 | 0.51 |

These pairs are much closer than any of their kind in the perfect crystal: Sb–W at 3.55 Å.

VASP's levels round the last filled one were these, in eV.

```
 k-point     1 :       0.1880    0.1870   -0.4580
  band No.  band energies     occupation
    247       3.1697      2.00000
    248       3.2216      2.00000
    249       3.3796      2.00000
    250       3.3986      2.00000
    251       3.4661      2.00000
    252       3.5451      1.99365
    253       3.6223      0.00635
    254       3.7882      0.00000
    255       4.4576      0.00000
    256       4.9106      0.00000
    257       5.2432      0.00000
    258       5.5637      0.00000
```

The mean potential at the atoms differs from the perfect cell's so that −0.021 eV is added to each, and the perfect cell's highest filled level, 3.543 eV, is taken away. The shares are from VASP's projections on the atoms.

| Band | Level (eV) | Filling | Atoms spanned | Largest shares |
|---|---|---|---|---|
| 252 | −0.02 | 1.00 | 25.7 | S13 13%, S54 6%, S51 6% |
| 253 | 0.06 | 0.00 | 19.5 | S54 12%, S13 10%, S27 8% |
| 254 | 0.22 | 0.00 | 28.2 | W81 6%, W77 6%, W79 6% |
| 255 | 0.89 | 0.00 | 4 | W85 46%, S16 13%, S37 9% |
| 256 | 1.35 | 0.00 | 2.4 | W85 64%, S16 12%, S43 4% |
| 257 | 1.68 | 0.00 | 2.4 | W85 64%, S16 12%, S43 5% |
| 258 | 2.00 | 0.00 | 19.8 | W85 15%, Sb66 8%, Sb71 7% |

The defect, or an ion beside it, has taken one or more electrons from the host, each of which leaves a hole. The orbital that holds the hole, or part of it, spans 19.5 atoms and lies near the valence band's edge, so the hole has gone to the band. From this start the defect doesn't localise that carrier, so this isn't counted as a charge state of its own. The carrier is taken as free, which leaves out any weaker binding.

##### Charge +5

VASP printed this energy after each step of the relaxation, in eV, and then these last iterations.

```
   1 F= -.14777758E+04 E0= -.14777745E+04  d E =-.255179E-02  mag=     1.0005
   1 F= -.14791231E+04 E0= -.14791229E+04  d E =-.147912E+04  mag=     1.0000
   2 F= -.14794561E+04 E0= -.14794560E+04  d E =-.147946E+04  mag=     1.0000
   3 F= -.14796194E+04 E0= -.14796194E+04  d E =-.147962E+04  mag=     1.0000
   4 F= -.14797390E+04 E0= -.14797390E+04  d E =-.147974E+04  mag=     1.0000
   5 F= -.14798236E+04 E0= -.14798236E+04  d E =-.147982E+04  mag=     1.0000
   6 F= -.14798817E+04 E0= -.14798817E+04  d E =-.147988E+04  mag=     1.0000
   7 F= -.14799002E+04 E0= -.14799002E+04  d E =-.147990E+04  mag=     1.0000
   8 F= -.14799497E+04 E0= -.14799497E+04  d E =-.147995E+04  mag=     1.0000
   9 F= -.14799746E+04 E0= -.14799746E+04  d E =-.147997E+04  mag=     1.0000
  10 F= -.14799970E+04 E0= -.14799970E+04  d E =-.148000E+04  mag=     1.0000
  11 F= -.14800188E+04 E0= -.14800188E+04  d E =-.148002E+04  mag=     1.0000
  12 F= -.14800333E+04 E0= -.14800332E+04  d E =-.148003E+04  mag=     1.0000
  13 F= -.14800501E+04 E0= -.14800501E+04  d E =-.148005E+04  mag=     1.0000
  14 F= -.14800270E+04 E0= -.14800270E+04  d E =-.148003E+04  mag=     1.0000
  15 F= -.14800937E+04 E0= -.14800937E+04  d E =-.148009E+04  mag=     1.0000
  16 F= -.14802250E+04 E0= -.14802250E+04  d E =-.148023E+04  mag=     1.0000
  17 F= -.14800304E+04 E0= -.14800303E+04  d E =-.148003E+04  mag=     0.9939
  18 F= -.14802933E+04 E0= -.14802933E+04  d E =-.148029E+04  mag=     0.9991
  19 F= -.14802623E+04 E0= -.14802618E+04  d E =-.148026E+04  mag=     0.9737
  20 F= -.14803906E+04 E0= -.14803905E+04  d E =-.148039E+04  mag=     0.9957
  21 F= -.14804108E+04 E0= -.14804104E+04  d E =-.148041E+04  mag=     0.9803
  22 F= -.14804819E+04 E0= -.14804817E+04  d E =-.148048E+04  mag=     0.9886
  23 F= -.14805044E+04 E0= -.14805041E+04  d E =-.148050E+04  mag=     0.9882
  24 F= -.14805214E+04 E0= -.14805212E+04  d E =-.148052E+04  mag=     0.9901
  25 F= -.14805467E+04 E0= -.14805465E+04  d E =-.148055E+04  mag=     0.9850
  26 F= -.14805548E+04 E0= -.14805545E+04  d E =-.148055E+04  mag=     0.9834
  27 F= -.14803874E+04 E0= -.14803862E+04  d E =-.148039E+04  mag=     0.9259
  28 F= -.14805652E+04 E0= -.14805645E+04  d E =-.148057E+04  mag=     0.9632
  29 F= -.14805419E+04 E0= -.14805406E+04  d E =-.148054E+04  mag=     0.9185
  30 F= -.14805754E+04 E0= -.14805746E+04  d E =-.148058E+04  mag=     0.9512
  31 F= -.14805803E+04 E0= -.14805794E+04  d E =-.148058E+04  mag=     0.9434
  32 F= -.14805873E+04 E0= -.14805865E+04  d E =-.148059E+04  mag=     0.9554
  33 F= -.14805353E+04 E0= -.14805349E+04  d E =-.148054E+04  mag=     0.9812
  34 F= -.14805899E+04 E0= -.14805893E+04  d E =-.148059E+04  mag=     0.9635
  35 F= -.14805902E+04 E0= -.14805894E+04  d E =-.148059E+04  mag=     0.9523
  36 F= -.14805945E+04 E0= -.14805934E+04  d E =-.148059E+04  mag=     0.9325
  37 F= -.14805978E+04 E0= -.14805965E+04  d E =-.148060E+04  mag=     0.9108
  38 F= -.14805870E+04 E0= -.14805851E+04  d E =-.148059E+04  mag=     0.8593
  39 F= -.14805856E+04 E0= -.14805833E+04  d E =-.148059E+04  mag=     0.8168
  40 F= -.14805898E+04 E0= -.14805875E+04  d E =-.148059E+04  mag=     0.8168
  41 F= -.14806035E+04 E0= -.14806014E+04  d E =-.148060E+04  mag=     0.8337
  42 F= -.14806016E+04 E0= -.14805997E+04  d E =-.148060E+04  mag=     0.8608
  43 F= -.14803140E+04 E0= -.14803129E+04  d E =-.148031E+04  mag=     0.9282
  44 F= -.14805935E+04 E0= -.14805917E+04  d E =-.148059E+04  mag=     0.8747
   1 F= -.14805954E+04 E0= -.14805931E+04  d E =-.467272E-02  mag=     0.8631

       N       E                     dE             d eps       ncg     rms          rms(c)
DAV:   1    -0.148059542009E+04   -0.14806E+04   -0.83424E-04   608   0.347E-02    0.752E-02
DAV:   2    -0.148059540233E+04    0.17754E-04   -0.14268E-04   608   0.228E-02    0.668E-02
DAV:   3    -0.148059540034E+04    0.19965E-05   -0.52907E-05   608   0.117E-02
   1 F= -.14805954E+04 E0= -.14805931E+04  d E =-.467272E-02  mag=     0.8631

  free  energy   TOTEN  =     -1480.59540034 eV
  energy  without entropy=    -1480.59072762  energy(sigma->0) =    -1480.59306398
```

It has 1 electron more than the nominal charges would give. It started from PET-MAD's structure, with the bonds round one or two ions bent to hold the extra charge, slightly shaken. In 46 steps F fell by 2.82 eV, E0 ended at −1480.5931 eV, and the largest force ended at 0.096 eV/Å. The cell's moment is 0.82 μB. The relaxation and the second sampling of k took 118 min of wall time on 16 CPU cores.

Its atoms are F 1 to 12, S 13 to 60, Sb 61 to 72 and W 73 to 85. These are the relaxed atoms nearest to the defect, and any others that moved far or hold much spin, with the moments that VASP found in their spheres.

| Atom | From the defect (Å) | Offset x, y, z (Å) | Moved (Å) | Moment (μB) |
|---|---|---|---|---|
| W85 (the defect's) | 0.00 | 0.00 0.00 0.00 |  | 0.04 |
| F4 | 2.01 | −1.00 0.47 −1.67 | 0.17 | 0.00 |
| F6 | 2.11 | 1.36 0.27 −1.59 | 0.41 | 0.00 |
| S16 | 2.13 | 0.27 1.84 1.02 | 0.43 | −0.01 |
| S43 | 2.27 | −2.02 −0.37 0.97 | 1.21 | −0.04 |
| S19 | 2.46 | 1.99 −0.64 1.29 | 0.73 | −0.05 |
| S14 | 2.52 | 0.31 −2.46 −0.45 | 0.05 | 0.00 |
| S37 | 3.54 | −2.69 1.62 1.63 | 0.45 | −0.01 |
| Sb66 | 3.58 | 0.37 0.66 −3.49 | 0.33 | 0.01 |
| F5 | 3.64 | 0.25 −1.28 −3.40 | 0.26 | 0.00 |
| S13 | 3.80 | 3.20 0.80 1.88 | 1.09 | −0.31 |
| Sb63 | 3.98 | 3.18 −2.38 −0.28 | 0.60 | −0.01 |
| Sb64 | 4.27 | −0.05 −4.00 1.49 | 0.18 | 0.00 |
| F3 | 4.29 | 1.82 2.65 −2.83 | 0.44 | 0.00 |
| Sb61 | 4.33 | 3.01 2.84 −1.26 | 0.35 | −0.01 |
| F12 | 4.35 | −4.07 0.67 −1.39 | 0.38 | 0.00 |
| F10 | 4.48 | 4.27 0.16 −1.36 | 0.62 | 0.00 |
| Sb69 | 4.53 | −3.50 −2.81 −0.57 | 1.18 | 0.00 |
| S28 | 4.74 | 0.52 4.64 −0.79 | 1.50 | −0.01 |
| S40 | 5.30 | −4.65 1.93 1.66 | 0.57 | 0.00 |
| S17 | 5.32 | 3.01 −4.15 1.43 | 0.52 | 0.00 |
| Sb70 | 5.41 | 0.03 5.16 1.65 | 0.44 | 0.00 |
| F8 | 5.45 | −2.05 −4.76 −1.68 | 0.49 | 0.00 |
| F2 | 5.52 | 2.67 −4.47 −1.83 | 0.42 | 0.00 |
| S27 | 6.74 | −2.54 1.78 −5.99 | 0.25 | 0.15 |
| S54 | 7.83 | −4.61 2.07 −5.98 | 0.37 | 0.20 |

These pairs are much closer than any of their kind in the perfect crystal: Sb–W at 3.58 Å.

VASP's levels round the last filled one were these, in eV.

```
 spin component 1
 k-point     1 :       0.1880    0.1870   -0.4580
  band No.  band energies     occupation
    248       3.2238      1.00000
    249       3.2417      1.00000
    250       3.4752      1.00000
    251       3.4911      1.00000
    252       3.5591      1.00000
    253       3.7057      0.90789
    254       3.9117      0.00000
    255       4.4011      0.00000
    256       4.8362      0.00000
    257       5.1968      0.00000
    258       5.5215      0.00000
    259       5.6301      0.00000
 spin component 2
 k-point     1 :       0.1880    0.1870   -0.4580
  band No.  band energies     occupation
    247       3.1568      1.00000
    248       3.2522      1.00000
    249       3.2990      1.00000
    250       3.5006      1.00000
    251       3.5296      1.00000
    252       3.6239      1.00000
    253       3.7433      0.09211
    254       3.8728      0.00000
    255       4.3621      0.00000
    256       4.8410      0.00000
    257       5.1853      0.00000
    258       5.5258      0.00000
```

The mean potential at the atoms differs from the perfect cell's so that −0.052 eV is added to each, and the perfect cell's highest filled level, 3.543 eV, is taken away. The shares are from VASP's projections on the atoms.

| Spin | Band | Level (eV) | Filling | Atoms spanned | Largest shares |
|---|---|---|---|---|---|
| up | 253 | 0.11 | 0.91 | 28.4 | S13 7%, W80 5%, W75 5% |
| up | 254 | 0.32 | 0.00 | 9.9 | S13 27%, W85 13%, S43 6% |
| up | 255 | 0.81 | 0.00 | 4.9 | W85 40%, S16 14%, S37 9% |
| up | 256 | 1.24 | 0.00 | 2.4 | W85 63%, S16 11%, S43 4% |
| up | 257 | 1.60 | 0.00 | 2.5 | W85 62%, S16 12%, S43 4% |
| up | 258 | 1.93 | 0.00 | 18.5 | W85 15%, Sb66 8%, S43 7% |
| up | 259 | 2.03 | 0.00 | 22.2 | Sb71 11%, Sb66 9%, W85 8% |
| down | 252 | 0.03 | 1.00 | 11.6 | S30 21%, S51 17%, S39 6% |
| down | 253 | 0.15 | 0.09 | 13.9 | S54 20%, S27 14%, S15 5% |
| down | 254 | 0.28 | 0.00 | 26.2 | S54 7%, S27 6%, W75 5% |
| down | 255 | 0.77 | 0.00 | 3.7 | W85 48%, S16 13%, S37 9% |
| down | 256 | 1.25 | 0.00 | 2.3 | W85 64%, S16 10%, S43 4% |
| down | 257 | 1.59 | 0.00 | 2.3 | W85 65%, S16 13%, S43 4% |
| down | 258 | 1.93 | 0.00 | 16.6 | W85 16%, S43 8%, S37 8% |

VASP's potentials at the atoms were these, in eV.

```
       1 -80.0895       2 -80.3362       3 -80.3867       4 -81.4444       5 -80.2992
       6 -81.3083       7 -80.3332       8 -80.3902       9 -80.1557      10 -80.2010
      11 -80.1255      12 -80.2496      13 -90.5810      14 -90.6336      15 -90.9617
      16 -90.9816      17 -90.2668      18 -90.2875      19 -91.7673      20 -91.4875
      21 -90.6270      22 -90.5613      23 -90.5414      24 -90.5793      25 -90.6267
      26 -90.5292      27 -92.0334      28 -90.1919      29 -90.3191      30 -91.5207
      31 -90.5634      32 -90.5449      33 -90.5378      34 -90.5753      35 -90.5808
      36 -90.5318      37 -91.6694      38 -90.5297      39 -90.7290      40 -91.8887
      41 -90.1009      42 -90.2513      43 -91.2602      44 -91.3908      45 -90.6569
      46 -90.5702      47 -90.5430      48 -90.5799      49 -90.5521      50 -90.5358
      51 -91.4571      52 -91.0442      53 -90.1986      54 -92.1224      55 -90.5781
      56 -90.5302      57 -90.5483      58 -90.5851      59 -90.5382      60 -90.5537
      61 -95.0493      62 -94.4020      63 -94.7207      64 -94.5783      65 -94.4060
      66 -95.5088      67 -94.8957      68 -94.2019      69 -94.4906      70 -94.4162
      71 -94.4063      72 -94.9209      73 -47.5120      74 -47.5101      75 -47.4850
      76 -47.5118      77 -47.5283      78 -47.5295      79 -47.5048      80 -47.5254
      81 -47.5446      82 -47.5284      83 -47.5077      84 -47.5217      85 -49.1181
```

S52, 6.1 Å away, lies 2.0 V from the far atoms' median. So the alignment leaves out S52. F10, 4.5 Å away, lies 1.9 V from the far atoms' median. So the alignment leaves out Sb72. Sb63, 4.0 Å away, lies 1.8 V from the far atoms' median. So the alignment leaves out F2 and S38. Sb67, 4.3 Å away, lies 1.8 V from the far atoms' median. So the alignment leaves out F9. Sb69, 4.5 Å away, lies 1.7 V from the far atoms' median. So the alignment leaves out F11. Sb61, 4.3 Å away, lies 1.7 V from the far atoms' median. So the alignment leaves out F7.

The point-charge model gives +2.499 eV for the images. Beyond 5.45 Å the 48 remaining far atoms' potentials differ from the model's by +0.668 V, with a scatter of 0.342 V. So E_corr = 2.499 − (+5)(0.668) = −0.841 eV.

E_defect − E_perfect = −1480.5931 − (−1409.9047) = −70.688 eV.

With the second sampling of k the same atoms gave this.

```
   1 F= -.14806049E+04 E0= -.14806048E+04  d E =-.189280E-04  mag=     1.0000
```

There the difference is −1480.6048 − (−1409.8923) = −70.713 eV. The error bar is √(0.024² + 1.712² + 0.014²), which is rounded to 1.71 eV.

Against the pure elements, with E_F = 0, E_f = −70.688 + (−0.841) − (−51.384) + (+5)(3.355) = −3.37 ± 1.71 eV. It becomes −3.37 − (−2.63) = −0.74 eV when fixed by the rival phases.

##### Charge +4

VASP printed this energy after each step of the relaxation, in eV, and then these last iterations.

```
   1 F= -.14734742E+04 E0= -.14734714E+04  d E =-.571092E-02  mag=    -0.3594
   1 F= -.14754471E+04 E0= -.14754457E+04  d E =-.147545E+04  mag=    -0.0982
   2 F= -.14757058E+04 E0= -.14757052E+04  d E =-.147571E+04  mag=    -0.0371
   3 F= -.14758784E+04 E0= -.14758783E+04  d E =-.147588E+04  mag=    -0.0032
   4 F= -.14759814E+04 E0= -.14759813E+04  d E =-.147598E+04  mag=    -0.0002
   5 F= -.14760399E+04 E0= -.14760399E+04  d E =-.147604E+04  mag=    -0.0002
   6 F= -.14760917E+04 E0= -.14760917E+04  d E =-.147609E+04  mag=    -0.0004
   7 F= -.14761442E+04 E0= -.14761442E+04  d E =-.147614E+04  mag=    -0.0012
   8 F= -.14761753E+04 E0= -.14761753E+04  d E =-.147618E+04  mag=    -0.0024
   9 F= -.14762024E+04 E0= -.14762024E+04  d E =-.147620E+04  mag=    -0.0022
  10 F= -.14762135E+04 E0= -.14762135E+04  d E =-.147621E+04  mag=    -0.0015
  11 F= -.14762476E+04 E0= -.14762475E+04  d E =-.147625E+04  mag=    -0.0023
  12 F= -.14762352E+04 E0= -.14762352E+04  d E =-.147624E+04  mag=    -0.0016
  13 F= -.14762782E+04 E0= -.14762782E+04  d E =-.147628E+04  mag=    -0.0008
  14 F= -.14762988E+04 E0= -.14762988E+04  d E =-.147630E+04  mag=    -0.0006
  15 F= -.14763226E+04 E0= -.14763226E+04  d E =-.147632E+04  mag=    -0.0003
  16 F= -.14763550E+04 E0= -.14763550E+04  d E =-.147636E+04  mag=    -0.0002
  17 F= -.14763781E+04 E0= -.14763781E+04  d E =-.147638E+04  mag=    -0.0001
  18 F= -.14764899E+04 E0= -.14764899E+04  d E =-.147649E+04  mag=    -0.0003
  19 F= -.14763259E+04 E0= -.14763259E+04  d E =-.147633E+04  mag=    -0.0000
  20 F= -.14766140E+04 E0= -.14766140E+04  d E =-.147661E+04  mag=    -0.0000
  21 F= -.14766007E+04 E0= -.14766007E+04  d E =-.147660E+04  mag=     0.0000
  22 F= -.14767302E+04 E0= -.14767302E+04  d E =-.147673E+04  mag=    -0.0000
  23 F= -.14767667E+04 E0= -.14767667E+04  d E =-.147677E+04  mag=    -0.0000
  24 F= -.14767946E+04 E0= -.14767946E+04  d E =-.147679E+04  mag=     0.0000
  25 F= -.14768158E+04 E0= -.14768158E+04  d E =-.147682E+04  mag=     0.0000
  26 F= -.14768317E+04 E0= -.14768317E+04  d E =-.147683E+04  mag=     0.0000
  27 F= -.14767336E+04 E0= -.14767336E+04  d E =-.147673E+04  mag=     0.0000
  28 F= -.14768421E+04 E0= -.14768421E+04  d E =-.147684E+04  mag=     0.0000
  29 F= -.14768413E+04 E0= -.14768413E+04  d E =-.147684E+04  mag=     0.0000
  30 F= -.14768510E+04 E0= -.14768510E+04  d E =-.147685E+04  mag=     0.0000
  31 F= -.14768224E+04 E0= -.14768224E+04  d E =-.147682E+04  mag=     0.0000
  32 F= -.14768583E+04 E0= -.14768583E+04  d E =-.147686E+04  mag=     0.0000
  33 F= -.14768588E+04 E0= -.14768588E+04  d E =-.147686E+04  mag=     0.0000
  34 F= -.14768127E+04 E0= -.14768127E+04  d E =-.147681E+04  mag=     0.0000
  35 F= -.14768615E+04 E0= -.14768615E+04  d E =-.147686E+04  mag=     0.0000
  36 F= -.14768643E+04 E0= -.14768643E+04  d E =-.147686E+04  mag=     0.0000
  37 F= -.14765826E+04 E0= -.14765826E+04  d E =-.147658E+04  mag=     0.0001
  38 F= -.14768589E+04 E0= -.14768589E+04  d E =-.147686E+04  mag=     0.0000
  39 F= -.14768613E+04 E0= -.14768613E+04  d E =-.147686E+04  mag=     0.0000
   1 F= -.14768622E+04 E0= -.14768622E+04  d E =-.151801E-05  mag=     0.0000

       N       E                     dE             d eps       ncg     rms          rms(c)
DAV:   1    -0.147686221528E+04   -0.14769E+04   -0.27621E-04   608   0.241E-02    0.348E-02
DAV:   2    -0.147686221723E+04   -0.19524E-05   -0.64054E-05   560   0.143E-02    0.231E-02
DAV:   3    -0.147686221985E+04   -0.26136E-05   -0.22427E-05   560   0.780E-03
   1 F= -.14768622E+04 E0= -.14768622E+04  d E =-.151801E-05  mag=     0.0000

  free  energy   TOTEN  =     -1476.86221985 eV
  energy  without entropy=    -1476.86221833  energy(sigma->0) =    -1476.86221909
```

It started from PET-MAD's structure, with the bonds round one or two ions bent to hold the extra charge, slightly shaken. In 41 steps F fell by 3.39 eV, E0 ended at −1476.8622 eV, and the largest force ended at 0.143 eV/Å. The cell's moment is 0.00 μB. The relaxation and the second sampling of k took 142 min of wall time on 16 CPU cores.

Its atoms are F 1 to 12, S 13 to 60, Sb 61 to 72 and W 73 to 85. These are the relaxed atoms nearest to the defect, and any others that moved far or hold much spin, with the moments that VASP found in their spheres.

| Atom | From the defect (Å) | Offset x, y, z (Å) | Moved (Å) | Moment (μB) |
|---|---|---|---|---|
| W85 (the defect's) | 0.00 | 0.00 0.00 0.00 |  | −0.06 |
| F4 | 2.02 | −1.04 0.49 −1.66 | 0.05 | 0.00 |
| F6 | 2.09 | 1.32 0.27 −1.59 | 0.34 | 0.00 |
| S16 | 2.12 | 0.26 1.83 1.04 | 0.45 | 0.00 |
| S43 | 2.28 | −2.01 −0.41 0.99 | 1.26 | 0.02 |
| S19 | 2.45 | 1.97 −0.66 1.30 | 0.76 | 0.03 |
| S14 | 2.55 | 0.31 −2.49 −0.44 | 0.07 | 0.00 |
| S37 | 3.56 | −2.73 1.58 1.65 | 0.43 | 0.00 |
| Sb66 | 3.61 | 0.28 0.67 −3.53 | 0.42 | 0.00 |
| F5 | 3.64 | 0.15 −1.26 −3.41 | 0.36 | 0.00 |
| S13 | 3.82 | 3.23 0.72 1.92 | 1.10 | 0.23 |
| Sb63 | 3.96 | 3.12 −2.42 −0.27 | 0.51 | 0.01 |
| Sb67 | 4.25 | −2.58 2.96 −1.62 | 0.18 | 0.00 |
| Sb61 | 4.27 | 2.98 2.78 −1.27 | 0.28 | 0.00 |
| F3 | 4.31 | 1.80 2.68 −2.86 | 0.30 | 0.00 |
| F12 | 4.39 | −4.14 0.59 −1.34 | 0.41 | 0.00 |
| F10 | 4.44 | 4.21 0.04 −1.41 | 0.60 | 0.00 |
| Sb69 | 4.54 | −3.50 −2.82 −0.57 | 1.12 | 0.00 |
| S28 | 4.70 | 0.52 4.61 −0.78 | 1.58 | 0.01 |
| S40 | 5.31 | −4.69 1.87 1.64 | 0.51 | 0.00 |
| S17 | 5.34 | 3.01 −4.17 1.46 | 0.44 | 0.00 |
| Sb70 | 5.42 | 0.03 5.16 1.64 | 0.32 | 0.00 |
| F8 | 5.51 | −2.05 −4.83 −1.67 | 0.49 | 0.00 |
| F2 | 5.55 | 2.61 −4.55 −1.81 | 0.48 | 0.00 |

These pairs are much closer than any of their kind in the perfect crystal: Sb–W at 3.61 Å.

VASP's levels round the last filled one were these, in eV.

```
 spin component 1
 k-point     1 :       0.1880    0.1870   -0.4580
  band No.  band energies     occupation
    248       3.2090      1.00000
    249       3.2610      1.00000
    250       3.4510      1.00000
    251       3.4869      1.00000
    252       3.6199      1.00000
    253       3.7052      1.00000
    254       3.8276      0.00001
    255       4.3557      0.00000
    256       4.8107      0.00000
    257       5.1804      0.00000
    258       5.4925      0.00000
    259       5.6762      0.00000
 spin component 2
 k-point     1 :       0.1880    0.1870   -0.4580
  band No.  band energies     occupation
    248       3.2343      1.00000
    249       3.4133      1.00000
    250       3.4525      1.00000
    251       3.5020      1.00000
    252       3.5940      1.00000
    253       3.7065      0.99999
    254       3.8522      0.00000
    255       4.3771      0.00000
    256       4.7923      0.00000
    257       5.1781      0.00000
    258       5.4915      0.00000
    259       5.6678      0.00000
```

The mean potential at the atoms differs from the perfect cell's so that −0.065 eV is added to each, and the perfect cell's highest filled level, 3.543 eV, is taken away. The shares are from VASP's projections on the atoms.

| Spin | Band | Level (eV) | Filling | Atoms spanned | Largest shares |
|---|---|---|---|---|---|
| up | 253 | 0.10 | 1.00 | 19.9 | S54 15%, S27 9%, S51 5% |
| up | 254 | 0.22 | 0.00 | 23.8 | S54 11%, S27 9%, W75 4% |
| up | 255 | 0.75 | 0.00 | 4 | W85 47%, S16 13%, S37 10% |
| up | 256 | 1.20 | 0.00 | 2.3 | W85 65%, S16 11%, S43 4% |
| up | 257 | 1.57 | 0.00 | 2.3 | W85 64%, S16 12%, S43 5% |
| up | 258 | 1.88 | 0.00 | 12.8 | W85 19%, S43 11%, S40 10% |
| down | 253 | 0.10 | 1.00 | 24.3 | S13 12%, S51 7%, S30 7% |
| down | 254 | 0.24 | 0.00 | 16.9 | S13 18%, W85 9%, W81 6% |
| down | 255 | 0.77 | 0.00 | 5.1 | W85 39%, S16 13%, S13 10% |
| down | 256 | 1.18 | 0.00 | 2.3 | W85 64%, S16 11%, S43 4% |
| down | 257 | 1.57 | 0.00 | 2.4 | W85 62%, S16 12%, S43 5% |
| down | 258 | 1.88 | 0.00 | 12.9 | W85 18%, S43 11%, S37 10% |

The defect, or an ion beside it, has taken one or more electrons from the host, each of which leaves a hole. The orbital that holds the hole, or part of it, spans 23.8 atoms and lies near the valence band's edge, so the hole has gone to the band. From this start the defect doesn't localise that carrier, so this isn't counted as a charge state of its own. The carrier is taken as free, which leaves out any weaker binding.

##### Charge +3

VASP printed this energy after each step of the relaxation, in eV, and then these last iterations.

```
   1 F= -.14690818E+04 E0= -.14690815E+04  d E =-.607448E-03  mag=     1.0007
   1 F= -.14716974E+04 E0= -.14716973E+04  d E =-.147170E+04  mag=     1.0000
   2 F= -.14720712E+04 E0= -.14720711E+04  d E =-.147207E+04  mag=     0.9999
   3 F= -.14721537E+04 E0= -.14721537E+04  d E =-.147215E+04  mag=     0.9998
   4 F= -.14722767E+04 E0= -.14722767E+04  d E =-.147228E+04  mag=     0.9998
   5 F= -.14723311E+04 E0= -.14723311E+04  d E =-.147233E+04  mag=     0.9997
   6 F= -.14723874E+04 E0= -.14723874E+04  d E =-.147239E+04  mag=     0.9997
   7 F= -.14724092E+04 E0= -.14724092E+04  d E =-.147241E+04  mag=     0.9997
   8 F= -.14724456E+04 E0= -.14724456E+04  d E =-.147245E+04  mag=     0.9996
   9 F= -.14724747E+04 E0= -.14724747E+04  d E =-.147247E+04  mag=     0.9996
  10 F= -.14724968E+04 E0= -.14724968E+04  d E =-.147250E+04  mag=     0.9997
  11 F= -.14724833E+04 E0= -.14724833E+04  d E =-.147248E+04  mag=     0.9998
  12 F= -.14725195E+04 E0= -.14725195E+04  d E =-.147252E+04  mag=     0.9997
  13 F= -.14724781E+04 E0= -.14724781E+04  d E =-.147248E+04  mag=     0.9997
  14 F= -.14725374E+04 E0= -.14725374E+04  d E =-.147254E+04  mag=     0.9997
  15 F= -.14725542E+04 E0= -.14725542E+04  d E =-.147255E+04  mag=     0.9997
  16 F= -.14725860E+04 E0= -.14725860E+04  d E =-.147259E+04  mag=     0.9997
  17 F= -.14726469E+04 E0= -.14726469E+04  d E =-.147265E+04  mag=     0.9986
  18 F= -.14726948E+04 E0= -.14726948E+04  d E =-.147269E+04  mag=     0.9990
  19 F= -.14726864E+04 E0= -.14726858E+04  d E =-.147269E+04  mag=     0.9638
  20 F= -.14728111E+04 E0= -.14728110E+04  d E =-.147281E+04  mag=     0.9983
  21 F= -.14728664E+04 E0= -.14728664E+04  d E =-.147287E+04  mag=     0.9986
  22 F= -.14729455E+04 E0= -.14729455E+04  d E =-.147295E+04  mag=     0.9986
  23 F= -.14729792E+04 E0= -.14729792E+04  d E =-.147298E+04  mag=     0.9988
  24 F= -.14729950E+04 E0= -.14729950E+04  d E =-.147300E+04  mag=     0.9992
  25 F= -.14730107E+04 E0= -.14730107E+04  d E =-.147301E+04  mag=     0.9993
  26 F= -.14730277E+04 E0= -.14730277E+04  d E =-.147303E+04  mag=     0.9994
  27 F= -.14730408E+04 E0= -.14730408E+04  d E =-.147304E+04  mag=     0.9995
  28 F= -.14730496E+04 E0= -.14730496E+04  d E =-.147305E+04  mag=     0.9996
  29 F= -.14730576E+04 E0= -.14730576E+04  d E =-.147306E+04  mag=     0.9996
  30 F= -.14727722E+04 E0= -.14727722E+04  d E =-.147277E+04  mag=     0.9998
  31 F= -.14730633E+04 E0= -.14730633E+04  d E =-.147306E+04  mag=     0.9996
  32 F= -.14730581E+04 E0= -.14730581E+04  d E =-.147306E+04  mag=     0.9998
  33 F= -.14730733E+04 E0= -.14730733E+04  d E =-.147307E+04  mag=     0.9997
  34 F= -.14728940E+04 E0= -.14728940E+04  d E =-.147289E+04  mag=     0.9996
  35 F= -.14730770E+04 E0= -.14730770E+04  d E =-.147308E+04  mag=     0.9997
  36 F= -.14730711E+04 E0= -.14730711E+04  d E =-.147307E+04  mag=     0.9997
  37 F= -.14730513E+04 E0= -.14730513E+04  d E =-.147305E+04  mag=     0.9997
  38 F= -.14730656E+04 E0= -.14730656E+04  d E =-.147307E+04  mag=     0.9997
  39 F= -.14730164E+04 E0= -.14730164E+04  d E =-.147302E+04  mag=     0.9999
  40 F= -.14730819E+04 E0= -.14730819E+04  d E =-.147308E+04  mag=     0.9998
   1 F= -.14730830E+04 E0= -.14730830E+04  d E =-.997620E-05  mag=     0.9998

       N       E                     dE             d eps       ncg     rms          rms(c)
DAV:   1    -0.147308297823E+04   -0.14731E+04   -0.24872E-04   608   0.251E-02    0.431E-02
DAV:   2    -0.147308298358E+04   -0.53533E-05   -0.81970E-05   608   0.179E-02    0.176E-02
DAV:   3    -0.147308298640E+04   -0.28202E-05   -0.31355E-05   560   0.869E-03
   1 F= -.14730830E+04 E0= -.14730830E+04  d E =-.997620E-05  mag=     0.9998

  free  energy   TOTEN  =     -1473.08298640 eV
  energy  without entropy=    -1473.08297642  energy(sigma->0) =    -1473.08298141
```

It started from PET-MAD's structure, with the bonds round one or two ions bent to hold the extra charge, slightly shaken. In 42 steps F fell by 4.00 eV, E0 ended at −1473.0830 eV, and the largest force ended at 0.084 eV/Å. The cell's moment is 1.00 μB. The relaxation and the second sampling of k took 384 min of wall time on 16 CPU cores.

Its atoms are F 1 to 12, S 13 to 60, Sb 61 to 72 and W 73 to 85. These are the relaxed atoms nearest to the defect, and any others that moved far or hold much spin, with the moments that VASP found in their spheres.

| Atom | From the defect (Å) | Offset x, y, z (Å) | Moved (Å) | Moment (μB) |
|---|---|---|---|---|
| W85 (the defect's) | 0.00 | 0.00 0.00 0.00 |  | −0.06 |
| F4 | 2.02 | −1.08 0.46 −1.65 | 0.04 | 0.00 |
| F6 | 2.08 | 1.30 0.27 −1.61 | 0.32 | 0.00 |
| S16 | 2.12 | 0.29 1.84 1.01 | 0.49 | 0.00 |
| S43 | 2.29 | −1.98 −0.44 1.06 | 1.25 | 0.01 |
| S19 | 2.42 | 1.97 −0.65 1.25 | 0.79 | 0.02 |
| S14 | 2.58 | 0.32 −2.51 −0.49 | 0.13 | 0.00 |
| S37 | 3.56 | −2.73 1.57 1.67 | 0.48 | 0.00 |
| Sb66 | 3.63 | 0.24 0.65 −3.56 | 0.46 | 0.00 |
| F5 | 3.63 | 0.15 −1.28 −3.40 | 0.37 | 0.00 |
| S13 | 3.82 | 3.27 0.69 1.86 | 1.11 | 0.12 |
| Sb63 | 3.91 | 3.04 −2.44 −0.31 | 0.43 | 0.00 |
| Sb67 | 4.21 | −2.59 2.90 −1.60 | 0.18 | 0.00 |
| Sb61 | 4.26 | 2.99 2.74 −1.30 | 0.25 | 0.00 |
| F10 | 4.37 | 4.11 0.03 −1.49 | 0.56 | 0.00 |
| F12 | 4.46 | −4.22 0.43 −1.37 | 0.42 | 0.00 |
| Sb69 | 4.57 | −3.55 −2.82 −0.58 | 1.10 | 0.00 |
| S28 | 4.72 | 0.47 4.63 −0.78 | 1.65 | 0.01 |
| S40 | 5.30 | −4.68 1.86 1.64 | 0.53 | 0.00 |
| S17 | 5.31 | 2.97 −4.16 1.46 | 0.37 | 0.00 |
| S20 | 5.45 | 2.75 0.04 −4.70 | 0.31 | 0.00 |
| F8 | 5.50 | −2.01 −4.85 −1.62 | 0.51 | 0.00 |
| F2 | 5.58 | 2.56 −4.62 −1.79 | 0.51 | 0.00 |
| F7 | 5.62 | 4.41 2.31 −2.61 | 0.63 | 0.00 |

These pairs are much closer than any of their kind in the perfect crystal: Sb–W at 3.63 Å and Sb–W at 3.91 Å.

VASP's levels round the last filled one were these, in eV.

```
 spin component 1
 k-point     1 :       0.1880    0.1870   -0.4580
  band No.  band energies     occupation
    249       3.3517      1.00000
    250       3.4402      1.00000
    251       3.5011      1.00000
    252       3.5862      1.00000
    253       3.6451      1.00000
    254       3.7474      0.99991
    255       4.3871      0.00000
    256       4.8089      0.00000
    257       5.2118      0.00000
    258       5.4792      0.00000
    259       5.6647      0.00000
    260       5.7642      0.00000
 spin component 2
 k-point     1 :       0.1880    0.1870   -0.4580
  band No.  band energies     occupation
    248       3.2869      1.00000
    249       3.4513      1.00000
    250       3.4749      1.00000
    251       3.5684      1.00000
    252       3.6404      1.00000
    253       3.7166      1.00000
    254       3.8535      0.00009
    255       4.3879      0.00000
    256       4.7883      0.00000
    257       5.1995      0.00000
    258       5.4752      0.00000
    259       5.6708      0.00000
```

The mean potential at the atoms differs from the perfect cell's so that −0.083 eV is added to each, and the perfect cell's highest filled level, 3.543 eV, is taken away. The shares are from VASP's projections on the atoms.

| Spin | Band | Level (eV) | Filling | Atoms spanned | Largest shares |
|---|---|---|---|---|---|
| up | 254 | 0.12 | 1.00 | 29.5 | W81 6%, W74 5%, W79 5% |
| up | 255 | 0.76 | 0.00 | 4.3 | W85 44%, S16 13%, S37 11% |
| up | 256 | 1.18 | 0.00 | 2.3 | W85 65%, S16 12%, S43 3% |
| up | 257 | 1.59 | 0.00 | 2.3 | W85 64%, S16 11%, S43 5% |
| up | 258 | 1.85 | 0.00 | 12 | W85 19%, S43 11%, S40 10% |
| up | 259 | 2.04 | 0.00 | 18.8 | Sb66 15%, Sb71 12%, W85 6% |
| down | 253 | 0.09 | 1.00 | 17.2 | S13 14%, S54 13%, S27 8% |
| down | 254 | 0.23 | 0.00 | 26 | S13 7%, W81 6%, W79 6% |
| down | 255 | 0.76 | 0.00 | 5.2 | W85 39%, S16 12%, S13 10% |
| down | 256 | 1.16 | 0.00 | 2.3 | W85 64%, S16 12%, S43 3% |
| down | 257 | 1.57 | 0.00 | 2.4 | W85 63%, S16 12%, S43 5% |
| down | 258 | 1.85 | 0.00 | 11.8 | W85 19%, S43 12%, S37 10% |
| down | 259 | 2.04 | 0.00 | 17.8 | Sb66 16%, Sb71 12%, Sb65 6% |

The defect, or an ion beside it, has taken one or more electrons from the host, each of which leaves a hole. The orbital that holds the hole, or part of it, spans 26 atoms and lies near the valence band's edge, so the hole has gone to the band. From this start the defect doesn't localise that carrier, so this isn't counted as a charge state of its own. The carrier is taken as free, which leaves out any weaker binding.

##### Charge +2

VASP printed this energy after each step of the relaxation, in eV, and then these last iterations.

```
   1 F= -.14645432E+04 E0= -.14645378E+04  d E =-.107561E-01  mag=     0.7935
   1 F= -.14678855E+04 E0= -.14678852E+04  d E =-.146789E+04  mag=     0.0004
   2 F= -.14682595E+04 E0= -.14682588E+04  d E =-.146826E+04  mag=     0.0004
   3 F= -.14683921E+04 E0= -.14683921E+04  d E =-.146839E+04  mag=     0.0003
   4 F= -.14684857E+04 E0= -.14684857E+04  d E =-.146849E+04  mag=     0.0000
   5 F= -.14685415E+04 E0= -.14685415E+04  d E =-.146854E+04  mag=     0.0000
   6 F= -.14685816E+04 E0= -.14685816E+04  d E =-.146858E+04  mag=     0.0000
   7 F= -.14686043E+04 E0= -.14686043E+04  d E =-.146860E+04  mag=     0.0000
   8 F= -.14686340E+04 E0= -.14686340E+04  d E =-.146863E+04  mag=     0.0000
   9 F= -.14686411E+04 E0= -.14686411E+04  d E =-.146864E+04  mag=     0.0000
  10 F= -.14686654E+04 E0= -.14686654E+04  d E =-.146867E+04  mag=     0.0000
  11 F= -.14686796E+04 E0= -.14686796E+04  d E =-.146868E+04  mag=     0.0000
  12 F= -.14686938E+04 E0= -.14686938E+04  d E =-.146869E+04  mag=     0.0000
  13 F= -.14686950E+04 E0= -.14686950E+04  d E =-.146869E+04  mag=     0.0000
  14 F= -.14686936E+04 E0= -.14686936E+04  d E =-.146869E+04  mag=     0.0000
  15 F= -.14687080E+04 E0= -.14687080E+04  d E =-.146871E+04  mag=    -0.0000
  16 F= -.14687078E+04 E0= -.14687078E+04  d E =-.146871E+04  mag=     0.0000
  17 F= -.14687201E+04 E0= -.14687201E+04  d E =-.146872E+04  mag=     0.0000
  18 F= -.14687061E+04 E0= -.14687061E+04  d E =-.146871E+04  mag=     0.0000
  19 F= -.14687433E+04 E0= -.14687433E+04  d E =-.146874E+04  mag=     0.0000
  20 F= -.14687553E+04 E0= -.14687553E+04  d E =-.146876E+04  mag=     0.0000
  21 F= -.14687981E+04 E0= -.14687981E+04  d E =-.146880E+04  mag=    -0.0000
  22 F= -.14687888E+04 E0= -.14687888E+04  d E =-.146879E+04  mag=     0.0000
  23 F= -.14688741E+04 E0= -.14688741E+04  d E =-.146887E+04  mag=    -0.0000
  24 F= -.14689411E+04 E0= -.14689411E+04  d E =-.146894E+04  mag=    -0.0000
  25 F= -.14688879E+04 E0= -.14688879E+04  d E =-.146889E+04  mag=     0.0000
  26 F= -.14690025E+04 E0= -.14690025E+04  d E =-.146900E+04  mag=     0.0000
  27 F= -.14690091E+04 E0= -.14690091E+04  d E =-.146901E+04  mag=    -0.0000
  28 F= -.14690629E+04 E0= -.14690629E+04  d E =-.146906E+04  mag=    -0.0000
  29 F= -.14690956E+04 E0= -.14690956E+04  d E =-.146910E+04  mag=     0.0000
  30 F= -.14691408E+04 E0= -.14691408E+04  d E =-.146914E+04  mag=    -0.0000
  31 F= -.14691549E+04 E0= -.14691549E+04  d E =-.146915E+04  mag=    -0.0000
  32 F= -.14691614E+04 E0= -.14691614E+04  d E =-.146916E+04  mag=    -0.0000
  33 F= -.14691779E+04 E0= -.14691779E+04  d E =-.146918E+04  mag=     0.0000
  34 F= -.14691874E+04 E0= -.14691874E+04  d E =-.146919E+04  mag=    -0.0000
  35 F= -.14691993E+04 E0= -.14691993E+04  d E =-.146920E+04  mag=    -0.0000
  36 F= -.14692060E+04 E0= -.14692060E+04  d E =-.146921E+04  mag=    -0.0000
  37 F= -.14692128E+04 E0= -.14692128E+04  d E =-.146921E+04  mag=    -0.0000
  38 F= -.14692130E+04 E0= -.14692130E+04  d E =-.146921E+04  mag=    -0.0000
  39 F= -.14692220E+04 E0= -.14692220E+04  d E =-.146922E+04  mag=    -0.0000
  40 F= -.14692227E+04 E0= -.14692227E+04  d E =-.146922E+04  mag=    -0.0000
  41 F= -.14692287E+04 E0= -.14692287E+04  d E =-.146923E+04  mag=    -0.0000
  42 F= -.14692300E+04 E0= -.14692300E+04  d E =-.146923E+04  mag=    -0.0000
  43 F= -.14692358E+04 E0= -.14692358E+04  d E =-.146924E+04  mag=    -0.0000
  44 F= -.14692326E+04 E0= -.14692326E+04  d E =-.146923E+04  mag=    -0.0000
  45 F= -.14692375E+04 E0= -.14692375E+04  d E =-.146924E+04  mag=    -0.0000
  46 F= -.14692222E+04 E0= -.14692222E+04  d E =-.146922E+04  mag=    -0.0000
  47 F= -.14692414E+04 E0= -.14692414E+04  d E =-.146924E+04  mag=    -0.0000
  48 F= -.14692415E+04 E0= -.14692415E+04  d E =-.146924E+04  mag=    -0.0000
  49 F= -.14691616E+04 E0= -.14691616E+04  d E =-.146916E+04  mag=     0.0000
  50 F= -.14692418E+04 E0= -.14692418E+04  d E =-.146924E+04  mag=     0.0000
  51 F= -.14692209E+04 E0= -.14692209E+04  d E =-.146922E+04  mag=     0.0000
  52 F= -.14692428E+04 E0= -.14692428E+04  d E =-.146924E+04  mag=     0.0000
   1 F= -.14692438E+04 E0= -.14692438E+04  d E =-.112094E-29  mag=     0.0000

       N       E                     dE             d eps       ncg     rms          rms(c)
DAV:   1    -0.146924381954E+04   -0.14692E+04   -0.64002E-04   608   0.414E-02    0.301E-02
DAV:   2    -0.146924383521E+04   -0.15667E-04   -0.19556E-04   584   0.245E-02    0.216E-02
DAV:   3    -0.146924384229E+04   -0.70797E-05   -0.69079E-05   560   0.133E-02
   1 F= -.14692438E+04 E0= -.14692438E+04  d E =-.112094E-29  mag=     0.0000

  free  energy   TOTEN  =     -1469.24384229 eV
  energy  without entropy=    -1469.24384229  energy(sigma->0) =    -1469.24384229
```

It has 4 electrons more than the nominal charges would give. It started from PET-MAD's structure, with the bonds round one or two ions bent to hold the extra charge, slightly shaken. In 54 steps F fell by 4.70 eV, E0 ended at −1469.2438 eV, and the largest force ended at 0.080 eV/Å. The cell's moment is 0.00 μB. The relaxation and the second sampling of k took 156 min of wall time on 16 CPU cores.

Its atoms are F 1 to 12, S 13 to 60, Sb 61 to 72 and W 73 to 85. These are the relaxed atoms nearest to the defect, and any others that moved far or hold much spin, with the moments that VASP found in their spheres.

| Atom | From the defect (Å) | Offset x, y, z (Å) | Moved (Å) | Moment (μB) |
|---|---|---|---|---|
| W85 (the defect's) | 0.00 | 0.00 0.00 0.00 |  | 0.02 |
| F4 | 2.04 | −1.10 0.42 −1.66 | 0.11 | 0.00 |
| F6 | 2.09 | 1.29 0.26 −1.63 | 0.36 | 0.00 |
| S16 | 2.13 | 0.30 1.85 1.01 | 0.43 | 0.00 |
| S43 | 2.29 | −1.98 −0.45 1.07 | 1.20 | 0.00 |
| S19 | 2.41 | 1.98 −0.65 1.22 | 0.76 | 0.00 |
| S14 | 2.60 | 0.31 −2.53 −0.49 | 0.06 | 0.00 |
| S37 | 3.51 | −2.71 1.60 1.55 | 0.48 | 0.00 |
| Sb66 | 3.62 | 0.17 0.62 −3.56 | 0.39 | 0.00 |
| F5 | 3.65 | 0.09 −1.31 −3.40 | 0.32 | 0.00 |
| S13 | 3.82 | 3.32 0.66 1.77 | 1.19 | −0.01 |
| Sb63 | 3.89 | 2.99 −2.47 −0.33 | 0.46 | 0.00 |
| Sb61 | 4.21 | 2.92 2.76 −1.26 | 0.36 | 0.00 |
| Sb64 | 4.31 | −0.07 −4.05 1.48 | 0.16 | 0.00 |
| F10 | 4.42 | 4.11 −0.14 −1.61 | 0.73 | 0.00 |
| Sb69 | 4.51 | −3.49 −2.81 −0.58 | 1.07 | 0.00 |
| F12 | 4.61 | −4.28 0.69 −1.55 | 0.46 | 0.00 |
| S28 | 4.73 | 0.55 4.63 −0.83 | 1.62 | 0.00 |
| S40 | 5.29 | −4.67 1.87 1.63 | 0.55 | 0.00 |
| S17 | 5.34 | 3.00 −4.17 1.44 | 0.42 | 0.00 |
| Sb70 | 5.40 | 0.02 5.16 1.60 | 0.31 | 0.00 |
| S20 | 5.48 | 2.70 0.01 −4.77 | 0.37 | 0.00 |
| F8 | 5.52 | −1.96 −4.89 −1.64 | 0.58 | 0.00 |
| F7 | 5.53 | 4.37 2.22 −2.55 | 0.81 | 0.00 |

These pairs are much closer than any of their kind in the perfect crystal: Sb–W at 3.62 Å and Sb–W at 3.89 Å.

VASP's levels round the last filled one were these, in eV. The second spin's were the same.

```
 spin component 1
 k-point     1 :       0.1880    0.1870   -0.4580
  band No.  band energies     occupation
    249       3.4249      1.00000
    250       3.5097      1.00000
    251       3.5703      1.00000
    252       3.6896      1.00000
    253       3.7025      1.00000
    254       3.9183      1.00000
    255       4.3760      0.00000
    256       4.7529      0.00000
    257       5.1878      0.00000
    258       5.4188      0.00000
    259       5.5766      0.00000
    260       5.7279      0.00000
```

The mean potential at the atoms differs from the perfect cell's so that −0.117 eV is added to each, and the perfect cell's highest filled level, 3.543 eV, is taken away. The shares are from VASP's projections on the atoms.

| Band | Level (eV) | Filling | Atoms spanned | Largest shares |
|---|---|---|---|---|
| 254 | 0.26 | 1.00 | 22.3 | W81 7%, W79 7%, W77 6% |
| 255 | 0.72 | 0.00 | 5 | W85 40%, S16 11%, S13 10% |
| 256 | 1.09 | 0.00 | 2.3 | W85 64%, S16 13%, S43 3% |
| 257 | 1.53 | 0.00 | 2.4 | W85 64%, S16 11%, S43 5% |
| 258 | 1.76 | 0.00 | 12.5 | W85 19%, S43 11%, S40 10% |
| 259 | 1.92 | 0.00 | 15.2 | Sb66 17%, Sb71 14%, Sb65 7% |

VASP's potentials at the atoms were these, in eV.

```
       1 -80.4163       2 -80.7078       3 -80.3758       4 -81.4833       5 -80.3838
       6 -81.1704       7 -80.5907       8 -80.4547       9 -80.5080      10 -80.3114
      11 -80.2185      12 -80.5521      13 -89.9331      14 -90.9029      15 -90.5441
      16 -91.0100      17 -90.4206      18 -90.2790      19 -91.8088      20 -91.4755
      21 -90.4834      22 -90.4113      23 -90.3518      24 -90.4168      25 -90.3866
      26 -90.3730      27 -91.4018      28 -90.3356      29 -90.2816      30 -91.5789
      31 -90.3965      32 -90.3548      33 -90.3605      34 -90.4113      35 -90.3552
      36 -90.3910      37 -91.6618      38 -90.4797      39 -90.7326      40 -91.9831
      41 -90.2643      42 -90.2939      43 -91.0686      44 -91.4497      45 -90.4889
      46 -90.4170      47 -90.3725      48 -90.4027      49 -90.3787      50 -90.3480
      51 -91.4323      52 -91.2037      53 -90.1802      54 -91.2446      55 -90.4091
      56 -90.3758      57 -90.3594      58 -90.4225      59 -90.3817      60 -90.3687
      61 -95.2212      62 -94.1943      63 -94.8117      64 -94.7650      65 -94.4454
      66 -95.5231      67 -95.2853      68 -94.2611      69 -94.6039      70 -94.5658
      71 -94.4460      72 -95.1280      73 -47.2881      74 -47.2974      75 -47.2822
      76 -47.2987      77 -47.2758      78 -47.3198      79 -47.2822      80 -47.3031
      81 -47.2798      82 -47.3171      83 -47.2906      84 -47.3060      85 -48.9688
```

The point-charge model gives +0.400 eV for the images. Beyond 5.45 Å the 56 far atoms' potentials differ from the model's by −0.008 V, with a scatter of 0.232 V. So E_corr = 0.400 − (+2)(−0.008) = +0.416 eV.

E_defect − E_perfect = −1469.2438 − (−1409.9047) = −59.339 eV.

With the second sampling of k the same atoms gave this.

```
   1 F= -.14692466E+04 E0= -.14692466E+04  d E =-.215482E-20  mag=    -0.0000
```

There the difference is −1469.2466 − (−1409.8923) = −59.354 eV. The error bar is √(0.015² + 0.465² + 0.002²), which is rounded to 0.47 eV.

Against the pure elements, with E_F = 0, E_f = −59.339 + (0.416) − (−51.384) + (+2)(3.355) = −0.83 ± 0.47 eV. It becomes −0.83 − (−2.63) = 1.80 eV when fixed by the rival phases.

##### Its transition levels

Its lowest states cross where E_F = (−0.83 − (−3.37))/3 = 0.85 eV, from +5 to +2.

#### The W-on-Sb antisite, on site Sb1

##### Charge +2

VASP printed this energy after each step of the relaxation, in eV, and then these last iterations.

```
   1 F= -.14388484E+04 E0= -.14388473E+04  d E =-.220852E-02  mag=     1.0001
   1 F= -.14401068E+04 E0= -.14401062E+04  d E =-.144011E+04  mag=     1.0000
   2 F= -.14406693E+04 E0= -.14406687E+04  d E =-.144067E+04  mag=     1.0000
   3 F= -.14408870E+04 E0= -.14408868E+04  d E =-.144089E+04  mag=     1.0000
   4 F= -.14412826E+04 E0= -.14412818E+04  d E =-.144128E+04  mag=     1.0000
   5 F= -.14413937E+04 E0= -.14413928E+04  d E =-.144139E+04  mag=     1.0000
   6 F= -.14414927E+04 E0= -.14414914E+04  d E =-.144149E+04  mag=     1.0000
   7 F= -.14415448E+04 E0= -.14415440E+04  d E =-.144154E+04  mag=     1.0000
   8 F= -.14415442E+04 E0= -.14415440E+04  d E =-.144154E+04  mag=     1.0000
   9 F= -.14416307E+04 E0= -.14416305E+04  d E =-.144163E+04  mag=     1.0000
  10 F= -.14416426E+04 E0= -.14416425E+04  d E =-.144164E+04  mag=     1.0000
  11 F= -.14416860E+04 E0= -.14416859E+04  d E =-.144169E+04  mag=     1.0001
  12 F= -.14417154E+04 E0= -.14417153E+04  d E =-.144172E+04  mag=     1.0000
  13 F= -.14417443E+04 E0= -.14417442E+04  d E =-.144174E+04  mag=     1.0000
  14 F= -.14417664E+04 E0= -.14417664E+04  d E =-.144177E+04  mag=     1.0001
  15 F= -.14417781E+04 E0= -.14417780E+04  d E =-.144178E+04  mag=     1.0001
  16 F= -.14417669E+04 E0= -.14417668E+04  d E =-.144177E+04  mag=     1.0000
  17 F= -.14417881E+04 E0= -.14417880E+04  d E =-.144179E+04  mag=     1.0001
  18 F= -.14415808E+04 E0= -.14415808E+04  d E =-.144158E+04  mag=     1.0000
  19 F= -.14417868E+04 E0= -.14417867E+04  d E =-.144179E+04  mag=     1.0000
  20 F= -.14415482E+04 E0= -.14415481E+04  d E =-.144155E+04  mag=     1.0000
  21 F= -.14417533E+04 E0= -.14417532E+04  d E =-.144175E+04  mag=     1.0000
  22 F= -.14417806E+04 E0= -.14417805E+04  d E =-.144178E+04  mag=     1.0000
  23 F= -.14417843E+04 E0= -.14417842E+04  d E =-.144178E+04  mag=     1.0000
  24 F= -.14415989E+04 E0= -.14415985E+04  d E =-.144160E+04  mag=     1.0000
   1 F= -.14417862E+04 E0= -.14417861E+04  d E =-.151111E-03  mag=     1.0000

       N       E                     dE             d eps       ncg     rms          rms(c)
DAV:   1    -0.144178670629E+04   -0.14418E+04   -0.13879E-02   696   0.112E-01    0.282E-01
DAV:   2    -0.144178613848E+04    0.56781E-03   -0.91331E-04   624   0.583E-02    0.237E-01
DAV:   3    -0.144178619056E+04   -0.52078E-04   -0.18738E-04   624   0.252E-02
   1 F= -.14417862E+04 E0= -.14417861E+04  d E =-.151111E-03  mag=     1.0000

  free  energy   TOTEN  =     -1441.78619056 eV
  energy  without entropy=    -1441.78603945  energy(sigma->0) =    -1441.78611500
```

It has 1 electron more than the nominal charges would give. It started from the perfect crystal's positions, with the bonds round one or two ions bent to hold the extra charge, slightly shaken. In 26 steps F fell by 2.94 eV, E0 ended at −1441.7861 eV, and the largest force ended at 0.119 eV/Å. The cell's moment is 1.00 μB. The relaxation and the second sampling of k took 158 min of wall time on 16 CPU cores.

Its atoms are F 1 to 12, S 13 to 60, Sb 61 to 71 and W 72 to 84. These are the relaxed atoms nearest to the defect, and any others that moved far or hold much spin, with the moments that VASP found in their spheres.

| Atom | From the defect (Å) | Offset x, y, z (Å) | Moved (Å) | Moment (μB) |
|---|---|---|---|---|
| W72 (the defect's) | 0.00 | 0.00 0.00 0.00 | 0.56 | 1.51 |
| F8 | 1.90 | −0.25 1.88 −0.17 | 0.39 | 0.06 |
| F7 | 1.96 | 1.21 0.23 −1.52 | 0.42 | 0.02 |
| F3 | 1.97 | −1.29 −0.28 −1.46 | 0.75 | 0.05 |
| F10 | 2.13 | 0.85 −1.90 −0.44 | 0.40 | 0.02 |
| S52 | 2.50 | 2.14 0.49 1.19 | 0.29 | −0.03 |
| S13 | 2.59 | −0.50 −1.31 2.18 | 0.70 | −0.03 |
| S28 | 2.78 | −2.52 0.56 1.05 | 0.60 | −0.02 |
| F6 | 3.21 | −1.71 −2.68 −0.48 | 0.48 | 0.00 |
| S16 | 3.63 | −2.61 −1.09 2.28 | 0.54 | 0.01 |
| Sb71 | 3.65 | 2.31 −2.02 −1.98 | 0.18 | 0.00 |
| S40 | 3.92 | 2.58 −0.71 2.86 | 0.32 | 0.02 |
| S19 | 4.13 | −0.09 −3.26 2.53 | 0.77 | 0.01 |
| Sb65 | 4.17 | −2.93 −2.24 −1.94 | 0.20 | 0.00 |
| F11 | 4.84 | 2.12 −3.95 −1.84 | 0.38 | 0.00 |
| Sb62 | 4.98 | −0.37 −4.93 0.60 | 0.32 | 0.00 |

These pairs are much closer than any of their kind in the perfect crystal: W–Sb at 3.65 Å.

VASP's levels round the last filled one were these, in eV.

```
 spin component 1
 k-point     1 :       0.1880    0.1870   -0.4580
  band No.  band energies     occupation
    247       3.2277      1.00000
    248       3.2476      1.00000
    249       3.3175      1.00000
    250       3.4520      1.00000
    251       3.5110      1.00000
    252       3.5380      0.99841
    253       3.6213      0.00165
    254       4.7333      0.00000
    255       5.4513      0.00000
    256       5.5289      0.00000
    257       5.7067      0.00000
    258       5.7220      0.00000
 spin component 2
 k-point     1 :       0.1880    0.1870   -0.4580
  band No.  band energies     occupation
    246       3.0599      1.00000
    247       3.2012      1.00000
    248       3.2328      1.00000
    249       3.3591      1.00000
    250       3.4331      1.00000
    251       3.5250      0.99995
    252       4.8647      0.00000
    253       5.0308      0.00000
    254       5.2647      0.00000
    255       5.5470      0.00000
    256       5.6334      0.00000
    257       5.7211      0.00000
```

The mean potential at the atoms differs from the perfect cell's so that +0.118 eV is added to each, and the perfect cell's highest filled level, 3.543 eV, is taken away. The shares are from VASP's projections on the atoms.

| Spin | Band | Level (eV) | Filling | Atoms spanned | Largest shares |
|---|---|---|---|---|---|
| up | 252 | 0.11 | 1.00 | 13.6 | W72 18%, S30 13%, S51 11% |
| up | 253 | 0.20 | 0.00 | 30.1 | W72 8%, S54 6%, S27 6% |
| up | 254 | 1.31 | 0.00 | 2.4 | W72 64%, S13 8%, S16 5% |
| up | 255 | 2.03 | 0.00 | 10.6 | Sb69 24%, W72 12%, S28 11% |
| down | 251 | 0.10 | 1.00 | 28.6 | S51 6%, S30 6%, W80 5% |
| down | 252 | 1.44 | 0.00 | 2.6 | W72 61%, S16 6%, Sb69 5% |
| down | 253 | 1.61 | 0.00 | 2.9 | W72 57%, Sb63 11%, F8 5% |
| down | 254 | 1.84 | 0.00 | 3.2 | W72 55%, S13 5%, F8 4% |

VASP's potentials at the atoms were these, in eV.

```
       1 -80.5114       2 -80.5366       3 -80.2962       4 -80.4693       5 -80.2131
       6 -80.2727       7 -80.6769       8 -80.6974       9 -80.6921      10 -81.3810
      11 -80.3450      12 -80.5104      13 -92.6108      14 -90.4526      15 -90.8115
      16 -91.8368      17 -90.4625      18 -90.3674      19 -91.0357      20 -91.3460
      21 -90.8708      22 -90.8548      23 -90.8029      24 -90.8395      25 -90.8226
      26 -90.8062      27 -91.6269      28 -91.7372      29 -90.3417      30 -91.4258
      31 -90.8421      32 -90.7983      33 -90.7957      34 -90.8553      35 -90.8078
      36 -90.8181      37 -91.6014      38 -90.5074      39 -90.7696      40 -91.7126
      41 -90.5534      42 -90.3658      43 -90.8204      44 -91.3033      45 -90.8503
      46 -90.8530      47 -90.7952      48 -90.8295      49 -90.8035      50 -90.7866
      51 -91.5127      52 -91.6736      53 -90.3175      54 -91.6267      55 -90.8286
      56 -90.7915      57 -90.8098      58 -90.8535      59 -90.8176      60 -90.8232
      61 -94.4195      62 -94.5876      63 -94.6484      64 -94.4786      65 -95.0389
      66 -95.3286      67 -94.3609      68 -94.5085      69 -94.6505      70 -94.4513
      71 -95.4403      72 -49.3866      73 -47.7343      74 -47.7555      75 -47.7337
      76 -47.7542      77 -47.7301      78 -47.7653      79 -47.7215      80 -47.7487
      81 -47.7353      82 -47.7573      83 -47.7345      84 -47.7518
```

The point-charge model gives +0.400 eV for the images. Beyond 5.45 Å the 52 far atoms' potentials differ from the model's by +0.313 V, with a scatter of 0.149 V. So E_corr = 0.400 − (+2)(0.313) = −0.226 eV.

E_defect − E_perfect = −1441.7861 − (−1409.9047) = −31.881 eV.

With the second sampling of k the same atoms gave this.

```
   1 F= -.14417660E+04 E0= -.14417659E+04  d E =-.229996E-03  mag=     1.0000
```

There the difference is −1441.7659 − (−1409.8923) = −31.874 eV. The error bar is √(0.008² + 0.298² + 0.008²), which is rounded to 0.30 eV.

Against the pure elements, with E_F = 0, E_f = −31.881 + (−0.226) + (−25.543) − (−51.384) + (+2)(3.355) = 0.44 ± 0.30 eV. It becomes 0.44 + (−0.71) − (−2.63) = 2.36 eV when fixed by the rival phases.

##### Charge +1

VASP printed this energy after each step of the relaxation, in eV, and then these last iterations.

```
   1 F= -.14346851E+04 E0= -.14346800E+04  d E =-.103027E-01  mag=     2.0000
   1 F= -.14362261E+04 E0= -.14362226E+04  d E =-.143623E+04  mag=     2.0012
   2 F= -.14368304E+04 E0= -.14368304E+04  d E =-.143683E+04  mag=     2.0000
   3 F= -.14375316E+04 E0= -.14375316E+04  d E =-.143753E+04  mag=     2.0000
   4 F= -.14376839E+04 E0= -.14376839E+04  d E =-.143768E+04  mag=     2.0000
   5 F= -.14378360E+04 E0= -.14378360E+04  d E =-.143784E+04  mag=     2.0000
   6 F= -.14378823E+04 E0= -.14378823E+04  d E =-.143788E+04  mag=     2.0000
   7 F= -.14379823E+04 E0= -.14379823E+04  d E =-.143798E+04  mag=     2.0000
   8 F= -.14380473E+04 E0= -.14380473E+04  d E =-.143805E+04  mag=     2.0000
   9 F= -.14381066E+04 E0= -.14381066E+04  d E =-.143811E+04  mag=     2.0000
  10 F= -.14381499E+04 E0= -.14381499E+04  d E =-.143815E+04  mag=     2.0000
  11 F= -.14381566E+04 E0= -.14381566E+04  d E =-.143816E+04  mag=     2.0000
  12 F= -.14381750E+04 E0= -.14381750E+04  d E =-.143818E+04  mag=     2.0000
  13 F= -.14381671E+04 E0= -.14381671E+04  d E =-.143817E+04  mag=     2.0000
  14 F= -.14381857E+04 E0= -.14381857E+04  d E =-.143819E+04  mag=     2.0000
  15 F= -.14381791E+04 E0= -.14381791E+04  d E =-.143818E+04  mag=     2.0000
  16 F= -.14381895E+04 E0= -.14381895E+04  d E =-.143819E+04  mag=     2.0000
  17 F= -.14381938E+04 E0= -.14381938E+04  d E =-.143819E+04  mag=     2.0000
  18 F= -.14381970E+04 E0= -.14381970E+04  d E =-.143820E+04  mag=     2.0000
  19 F= -.14382026E+04 E0= -.14382026E+04  d E =-.143820E+04  mag=     2.0000
  20 F= -.14381610E+04 E0= -.14381610E+04  d E =-.143816E+04  mag=     2.0000
  21 F= -.14382053E+04 E0= -.14382053E+04  d E =-.143821E+04  mag=     2.0000
  22 F= -.14381480E+04 E0= -.14381480E+04  d E =-.143815E+04  mag=     2.0000
  23 F= -.14382033E+04 E0= -.14382033E+04  d E =-.143820E+04  mag=     2.0000
  24 F= -.14381710E+04 E0= -.14381710E+04  d E =-.143817E+04  mag=     2.0000
  25 F= -.14382031E+04 E0= -.14382031E+04  d E =-.143820E+04  mag=     2.0000
  26 F= -.14381989E+04 E0= -.14381989E+04  d E =-.143820E+04  mag=     2.0000
   1 F= -.14381992E+04 E0= -.14381992E+04  d E =-.161656E-35  mag=     2.0000

       N       E                     dE             d eps       ncg     rms          rms(c)
DAV:   1    -0.143819922305E+04   -0.14382E+04   -0.16215E-05   548   0.893E-03    0.567E-03
DAV:   2    -0.143819922361E+04   -0.55404E-06   -0.68902E-06   548   0.469E-03    0.385E-03
DAV:   3    -0.143819922332E+04    0.28741E-06   -0.24725E-06   536   0.262E-03
   1 F= -.14381992E+04 E0= -.14381992E+04  d E =-.161656E-35  mag=     2.0000

  free  energy   TOTEN  =     -1438.19922332 eV
  energy  without entropy=    -1438.19922332  energy(sigma->0) =    -1438.19922332
```

It has 2 electrons more than the nominal charges would give. It started from the perfect crystal's positions, with the bonds round one or two ions bent to hold the extra charge, slightly shaken. In 28 steps F fell by 3.51 eV, E0 ended at −1438.1992 eV, and the largest force ended at 0.094 eV/Å. The cell's moment is 2.00 μB. The relaxation and the second sampling of k took 103 min of wall time on 16 CPU cores.

Its atoms are F 1 to 12, S 13 to 60, Sb 61 to 71 and W 72 to 84. These are the relaxed atoms nearest to the defect, and any others that moved far or hold much spin, with the moments that VASP found in their spheres.

| Atom | From the defect (Å) | Offset x, y, z (Å) | Moved (Å) | Moment (μB) |
|---|---|---|---|---|
| W72 (the defect's) | 0.00 | 0.00 0.00 0.00 | 0.66 | 1.57 |
| F8 | 1.90 | −0.26 1.87 −0.21 | 0.46 | 0.06 |
| F7 | 1.97 | 1.20 0.25 −1.54 | 0.50 | 0.02 |
| F3 | 1.98 | −1.33 −0.40 −1.41 | 0.95 | 0.06 |
| F10 | 2.11 | 0.82 −1.88 −0.47 | 0.42 | 0.02 |
| S52 | 2.50 | 2.15 0.53 1.15 | 0.28 | −0.03 |
| S13 | 2.56 | −0.51 −1.29 2.15 | 0.66 | −0.03 |
| S28 | 2.79 | −2.52 0.58 1.04 | 0.61 | −0.02 |
| F6 | 3.37 | −1.73 −2.84 −0.56 | 0.68 | 0.00 |
| S16 | 3.61 | −2.62 −1.08 2.23 | 0.54 | 0.03 |
| Sb71 | 3.64 | 2.28 −1.98 −2.04 | 0.20 | 0.00 |
| S40 | 3.87 | 2.59 −0.72 2.78 | 0.32 | 0.03 |
| S19 | 4.09 | −0.10 −3.24 2.48 | 0.76 | 0.01 |
| F12 | 4.10 | 3.52 −2.05 −0.51 | 0.30 | 0.00 |
| S41 | 4.16 | −0.06 3.21 2.66 | 0.30 | 0.00 |
| F11 | 4.79 | 2.09 −3.89 −1.85 | 0.43 | 0.00 |
| Sb62 | 4.97 | −0.37 −4.92 0.56 | 0.33 | 0.00 |
| F5 | 5.78 | −3.50 −4.13 −2.03 | 0.42 | 0.00 |
| S17 | 6.68 | −5.51 2.88 2.44 | 0.31 | 0.00 |

These pairs are much closer than any of their kind in the perfect crystal: W–Sb at 3.64 Å.

VASP's levels round the last filled one were these, in eV.

```
 spin component 1
 k-point     1 :       0.1880    0.1870   -0.4580
  band No.  band energies     occupation
    248       3.2843      1.00000
    249       3.3012      1.00000
    250       3.4380      1.00000
    251       3.4626      1.00000
    252       3.5146      1.00000
    253       3.5900      1.00000
    254       4.7187      0.00000
    255       5.4262      0.00000
    256       5.4922      0.00000
    257       5.6819      0.00000
    258       5.6996      0.00000
    259       5.7619      0.00000
 spin component 2
 k-point     1 :       0.1880    0.1870   -0.4580
  band No.  band energies     occupation
    246       3.0580      1.00000
    247       3.2618      1.00000
    248       3.2899      1.00000
    249       3.4391      1.00000
    250       3.4911      1.00000
    251       3.5809      1.00000
    252       4.8717      0.00000
    253       5.0549      0.00000
    254       5.2424      0.00000
    255       5.5325      0.00000
    256       5.6067      0.00000
    257       5.7132      0.00000
```

The mean potential at the atoms differs from the perfect cell's so that +0.096 eV is added to each, and the perfect cell's highest filled level, 3.543 eV, is taken away. The shares are from VASP's projections on the atoms.

| Spin | Band | Level (eV) | Filling | Atoms spanned | Largest shares |
|---|---|---|---|---|---|
| up | 253 | 0.14 | 1.00 | 30.2 | W80 5%, W74 5%, W78 5% |
| up | 254 | 1.27 | 0.00 | 2.5 | W72 62%, S13 8%, S16 6% |
| up | 255 | 1.98 | 0.00 | 12.3 | Sb69 21%, S28 9%, W72 9% |
| up | 256 | 2.04 | 0.00 | 17.2 | W72 17%, Sb63 8%, Sb69 6% |
| down | 251 | 0.13 | 1.00 | 27.3 | S30 6%, S51 6%, W80 5% |
| down | 252 | 1.42 | 0.00 | 2.9 | W72 57%, S16 9%, S13 5% |
| down | 253 | 1.61 | 0.00 | 3.3 | W72 53%, Sb63 12%, F8 4% |
| down | 254 | 1.79 | 0.00 | 3.8 | W72 50%, S13 5%, F8 4% |

VASP's potentials at the atoms were these, in eV.

```
       1 -80.5794       2 -80.6414       3 -80.3495       4 -80.5617       5 -80.1530
       6 -80.3741       7 -80.6797       8 -80.6634       9 -80.7539      10 -81.3808
      11 -80.3714      12 -80.5579      13 -92.6768      14 -90.4987      15 -90.6565
      16 -91.8740      17 -90.5031      18 -90.3422      19 -91.0789      20 -91.3150
      21 -90.8362      22 -90.8122      23 -90.7324      24 -90.7752      25 -90.7757
      26 -90.7387      27 -91.3935      28 -91.7772      29 -90.3254      30 -91.3155
      31 -90.7966      32 -90.7573      33 -90.7423      34 -90.7808      35 -90.7622
      36 -90.7622      37 -91.6662      38 -90.5532      39 -90.7054      40 -91.7617
      41 -90.6394      42 -90.3680      43 -90.8838      44 -91.2364      45 -90.8131
      46 -90.8094      47 -90.7382      48 -90.7655      49 -90.7478      50 -90.7344
      51 -91.4035      52 -91.7275      53 -90.2814      54 -91.3664      55 -90.7745
      56 -90.7473      57 -90.7397      58 -90.7901      59 -90.7692      60 -90.7532
      61 -94.3220      62 -94.6587      63 -94.6964      64 -94.4733      65 -95.1159
      66 -95.4190      67 -94.3058      68 -94.5762      69 -94.7115      70 -94.4580
      71 -95.4696      72 -49.2255      73 -47.6635      74 -47.6789      75 -47.6592
      76 -47.6840      77 -47.6576      78 -47.6908      79 -47.6587      80 -47.6674
      81 -47.6648      82 -47.6850      83 -47.6638      84 -47.6819
```

The point-charge model gives +0.100 eV for the images. Beyond 5.45 Å the 51 far atoms' potentials differ from the model's by +0.100 V, with a scatter of 0.053 V. So E_corr = 0.100 − (+1)(0.100) = 0.000 eV.

E_defect − E_perfect = −1438.1992 − (−1409.9047) = −28.295 eV.

With the second sampling of k the same atoms gave this.

```
   1 F= -.14381813E+04 E0= -.14381813E+04  d E =-.762829E-26  mag=     2.0000
```

There the difference is −1438.1813 − (−1409.8923) = −28.289 eV. The error bar is √(0.005² + 0.053² + 0.012²), which is rounded to 0.06 eV.

Against the pure elements, with E_F = 0, E_f = −28.295 + (0.000) + (−25.543) − (−51.384) + (+1)(3.355) = 0.90 ± 0.06 eV. It becomes 0.90 + (−0.71) − (−2.63) = 2.82 eV when fixed by the rival phases.

##### Charge 0

VASP printed this energy after each step of the relaxation, in eV, and then these last iterations.

```
   1 F= -.14319653E+04 E0= -.14319653E+04  d E =-.570740E-14  mag=     3.0000
   1 F= -.14336170E+04 E0= -.14336170E+04  d E =-.143362E+04  mag=     3.0000
   2 F= -.14339594E+04 E0= -.14339594E+04  d E =-.143396E+04  mag=     3.0000
   3 F= -.14340651E+04 E0= -.14340651E+04  d E =-.143407E+04  mag=     3.0000
   4 F= -.14341286E+04 E0= -.14341286E+04  d E =-.143413E+04  mag=     3.0000
   5 F= -.14341524E+04 E0= -.14341524E+04  d E =-.143415E+04  mag=     3.0000
   6 F= -.14341694E+04 E0= -.14341694E+04  d E =-.143417E+04  mag=     3.0000
   7 F= -.14341820E+04 E0= -.14341820E+04  d E =-.143418E+04  mag=     3.0000
   8 F= -.14341924E+04 E0= -.14341924E+04  d E =-.143419E+04  mag=     3.0000
   9 F= -.14342113E+04 E0= -.14342113E+04  d E =-.143421E+04  mag=     3.0000
  10 F= -.14342386E+04 E0= -.14342386E+04  d E =-.143424E+04  mag=     3.0000
  11 F= -.14342563E+04 E0= -.14342563E+04  d E =-.143426E+04  mag=     3.0000
  12 F= -.14342612E+04 E0= -.14342612E+04  d E =-.143426E+04  mag=     3.0000
  13 F= -.14342782E+04 E0= -.14342782E+04  d E =-.143428E+04  mag=     3.0000
  14 F= -.14342841E+04 E0= -.14342841E+04  d E =-.143428E+04  mag=     3.0000
  15 F= -.14342879E+04 E0= -.14342879E+04  d E =-.143429E+04  mag=     3.0000
  16 F= -.14342826E+04 E0= -.14342826E+04  d E =-.143428E+04  mag=     3.0000
  17 F= -.14342942E+04 E0= -.14342942E+04  d E =-.143429E+04  mag=     3.0000
  18 F= -.14342952E+04 E0= -.14342952E+04  d E =-.143430E+04  mag=     3.0000
  19 F= -.14342817E+04 E0= -.14342817E+04  d E =-.143428E+04  mag=     3.0000
  20 F= -.14342967E+04 E0= -.14342967E+04  d E =-.143430E+04  mag=     3.0000
  21 F= -.14342962E+04 E0= -.14342962E+04  d E =-.143430E+04  mag=     3.0000
  22 F= -.14342974E+04 E0= -.14342974E+04  d E =-.143430E+04  mag=     3.0000
  23 F= -.14334362E+04 E0= -.14334362E+04  d E =-.143344E+04  mag=     3.0000
  24 F= -.14342857E+04 E0= -.14342857E+04  d E =-.143429E+04  mag=     3.0000
   1 F= -.14342871E+04 E0= -.14342871E+04  d E =-.408051E-22  mag=     3.0000

       N       E                     dE             d eps       ncg     rms          rms(c)
DAV:   1    -0.143428706890E+04   -0.14343E+04   -0.13653E-04   656   0.148E-02    0.156E-02
DAV:   2    -0.143428707149E+04   -0.25845E-05   -0.24917E-05   632   0.889E-03    0.104E-02
DAV:   3    -0.143428707239E+04   -0.90457E-06   -0.95430E-06   608   0.490E-03
   1 F= -.14342871E+04 E0= -.14342871E+04  d E =-.408051E-22  mag=     3.0000

  free  energy   TOTEN  =     -1434.28707239 eV
  energy  without entropy=    -1434.28707239  energy(sigma->0) =    -1434.28707239
```

It has 3 electrons more than the nominal charges would give. It started from PET-MAD's structure, with the bonds round one or two ions bent to hold the extra charge, slightly shaken. In 26 steps F fell by 2.32 eV, E0 ended at −1434.2871 eV, and the largest force ended at 0.121 eV/Å. The cell's moment is 3.00 μB. The relaxation and the second sampling of k took 97 min of wall time on 16 CPU cores.

Its atoms are F 1 to 12, S 13 to 60, Sb 61 to 71 and W 72 to 84. These are the relaxed atoms nearest to the defect, and any others that moved far or hold much spin, with the moments that VASP found in their spheres.

| Atom | From the defect (Å) | Offset x, y, z (Å) | Moved (Å) | Moment (μB) |
|---|---|---|---|---|
| W72 (the defect's) | 0.00 | 0.00 0.00 0.00 | 0.74 | 2.03 |
| F8 | 1.94 | −0.59 1.84 −0.09 | 0.54 | 0.10 |
| F7 | 2.01 | 0.98 0.31 −1.73 | 0.23 | 0.04 |
| F3 | 2.02 | −1.61 −0.37 −1.16 | 1.06 | 0.04 |
| F10 | 2.12 | 0.76 −1.91 −0.52 | 0.11 | 0.02 |
| S13 | 2.39 | −0.86 −0.83 2.07 | 0.87 | −0.01 |
| S52 | 2.41 | 2.05 0.60 1.11 | 0.25 | −0.05 |
| F6 | 3.41 | −1.85 −2.81 −0.57 | 0.81 | 0.00 |
| Sb71 | 3.54 | 2.19 −1.88 −2.05 | 0.12 | 0.01 |
| S40 | 3.77 | 2.43 −0.64 2.80 | 0.23 | 0.06 |
| S28 | 3.82 | −3.48 1.04 1.20 | 0.27 | 0.01 |
| S16 | 3.87 | −3.05 −0.57 2.32 | 0.41 | 0.09 |
| S19 | 3.91 | −0.72 −2.86 2.57 | 0.58 | 0.07 |
| F12 | 3.99 | 3.42 −1.99 −0.52 | 0.09 | 0.00 |
| F4 | 4.78 | −4.39 −1.86 −0.38 | 0.34 | 0.00 |
| F5 | 5.76 | −3.70 −3.95 −1.98 | 0.37 | 0.00 |

These pairs are much closer than any of their kind in the perfect crystal: W–Sb at 3.54 Å.

VASP's levels round the last filled one were these, in eV.

```
 spin component 1
 k-point     1 :       0.1880    0.1870   -0.4580
  band No.  band energies     occupation
    249       3.2668      1.00000
    250       3.3264      1.00000
    251       3.4073      1.00000
    252       3.7088      1.00000
    253       4.0564      1.00000
    254       4.1606      1.00000
    255       5.5753      0.00000
    256       5.6053      0.00000
    257       5.6302      0.00000
    258       5.6599      0.00000
    259       5.6811      0.00000
    260       5.7359      0.00000
 spin component 2
 k-point     1 :       0.1880    0.1870   -0.4580
  band No.  band energies     occupation
    246       3.0657      1.00000
    247       3.0808      1.00000
    248       3.1888      1.00000
    249       3.2795      1.00000
    250       3.3338      1.00000
    251       3.4172      1.00000
    252       5.1129      0.00000
    253       5.4672      0.00000
    254       5.5315      0.00000
    255       5.6184      0.00000
    256       5.6443      0.00000
    257       5.6725      0.00000
```

The mean potential at the atoms differs from the perfect cell's so that +0.093 eV is added to each, and the perfect cell's highest filled level, 3.543 eV, is taken away. The shares are from VASP's projections on the atoms.

| Spin | Band | Level (eV) | Filling | Atoms spanned | Largest shares |
|---|---|---|---|---|---|
| up | 252 | 0.26 | 1.00 | 2.6 | W72 61%, S16 8%, S40 6% |
| up | 253 | 0.61 | 1.00 | 2.1 | W72 67%, F8 8%, S19 7% |
| up | 254 | 0.71 | 1.00 | 1.9 | W72 72%, F8 7%, Sb63 5% |
| up | 255 | 2.13 | 0.00 | 37.6 | Sb63 6%, W73 5%, W82 5% |
| down | 251 | −0.03 | 1.00 | 27.4 | S30 9%, S51 8%, S39 4% |
| down | 252 | 1.66 | 0.00 | 4.2 | W72 43%, S16 17%, S40 10% |
| down | 253 | 2.02 | 0.00 | 10 | W72 26%, Sb63 11%, S19 9% |

E_defect − E_perfect = −1434.2871 − (−1409.9047) = −24.382 eV.

With the second sampling of k the same atoms gave this.

```
   1 F= -.14342809E+04 E0= -.14342809E+04  d E =-.147371E-11  mag=     3.0000
```

There the difference is −1434.2809 − (−1409.8923) = −24.389 eV. The error bar is √(0.006² + 0.016²), which is rounded to 0.02 eV.

Against the pure elements, with E_F = 0, E_f = −24.382 + (−25.543) − (−51.384) = 1.46 ± 0.02 eV. It becomes 1.46 + (−0.71) − (−2.63) = 3.37 eV when fixed by the rival phases.

##### Charge −1

VASP printed this energy after each step of the relaxation, in eV, and then these last iterations.

```
   1 F= -.14241072E+04 E0= -.14241071E+04  d E =-.134254E-03  mag=     4.0000
   1 F= -.14267091E+04 E0= -.14267054E+04  d E =-.142671E+04  mag=     3.9997
   2 F= -.14274305E+04 E0= -.14274305E+04  d E =-.142743E+04  mag=     4.0000
   3 F= -.14277034E+04 E0= -.14277034E+04  d E =-.142770E+04  mag=     4.0000
   4 F= -.14279471E+04 E0= -.14279471E+04  d E =-.142795E+04  mag=     4.0000
   5 F= -.14280812E+04 E0= -.14280812E+04  d E =-.142808E+04  mag=     4.0000
   6 F= -.14281555E+04 E0= -.14281555E+04  d E =-.142816E+04  mag=     4.0000
   7 F= -.14282434E+04 E0= -.14282434E+04  d E =-.142824E+04  mag=     4.0000
   8 F= -.14283125E+04 E0= -.14283125E+04  d E =-.142831E+04  mag=     4.0000
   9 F= -.14283570E+04 E0= -.14283570E+04  d E =-.142836E+04  mag=     4.0000
  10 F= -.14283856E+04 E0= -.14283856E+04  d E =-.142839E+04  mag=     4.0000
  11 F= -.14284102E+04 E0= -.14284102E+04  d E =-.142841E+04  mag=     4.0000
  12 F= -.14284315E+04 E0= -.14284315E+04  d E =-.142843E+04  mag=     4.0000
  13 F= -.14284427E+04 E0= -.14284427E+04  d E =-.142844E+04  mag=     4.0000
  14 F= -.14284562E+04 E0= -.14284562E+04  d E =-.142846E+04  mag=     4.0000
  15 F= -.14284599E+04 E0= -.14284599E+04  d E =-.142846E+04  mag=     4.0000
  16 F= -.14284739E+04 E0= -.14284739E+04  d E =-.142847E+04  mag=     4.0000
  17 F= -.14284984E+04 E0= -.14284984E+04  d E =-.142850E+04  mag=     4.0000
  18 F= -.14285077E+04 E0= -.14285077E+04  d E =-.142851E+04  mag=     4.0000
  19 F= -.14285398E+04 E0= -.14285398E+04  d E =-.142854E+04  mag=     4.0000
  20 F= -.14285749E+04 E0= -.14285749E+04  d E =-.142857E+04  mag=     4.0000
  21 F= -.14286394E+04 E0= -.14286394E+04  d E =-.142864E+04  mag=     4.0000
  22 F= -.14286686E+04 E0= -.14286686E+04  d E =-.142867E+04  mag=     4.0000
  23 F= -.14286935E+04 E0= -.14286935E+04  d E =-.142869E+04  mag=     4.0000
  24 F= -.14287136E+04 E0= -.14287136E+04  d E =-.142871E+04  mag=     4.0000
  25 F= -.14287254E+04 E0= -.14287254E+04  d E =-.142873E+04  mag=     4.0000
  26 F= -.14287354E+04 E0= -.14287354E+04  d E =-.142874E+04  mag=     4.0000
  27 F= -.14286931E+04 E0= -.14286931E+04  d E =-.142869E+04  mag=     4.0000
  28 F= -.14287433E+04 E0= -.14287433E+04  d E =-.142874E+04  mag=     4.0000
  29 F= -.14286864E+04 E0= -.14286864E+04  d E =-.142869E+04  mag=     4.0000
  30 F= -.14287481E+04 E0= -.14287481E+04  d E =-.142875E+04  mag=     4.0000
  31 F= -.14287359E+04 E0= -.14287359E+04  d E =-.142874E+04  mag=     4.0000
  32 F= -.14287613E+04 E0= -.14287613E+04  d E =-.142876E+04  mag=     4.0000
  33 F= -.14287670E+04 E0= -.14287670E+04  d E =-.142877E+04  mag=     4.0000
  34 F= -.14285914E+04 E0= -.14285914E+04  d E =-.142859E+04  mag=     4.0000
  35 F= -.14287745E+04 E0= -.14287745E+04  d E =-.142877E+04  mag=     4.0000
  36 F= -.14287769E+04 E0= -.14287769E+04  d E =-.142878E+04  mag=     4.0000
  37 F= -.14287825E+04 E0= -.14287825E+04  d E =-.142878E+04  mag=     4.0000
  38 F= -.14279399E+04 E0= -.14279399E+04  d E =-.142794E+04  mag=     4.0000
  39 F= -.14287690E+04 E0= -.14287690E+04  d E =-.142877E+04  mag=     4.0000
  40 F= -.14287839E+04 E0= -.14287839E+04  d E =-.142878E+04  mag=     4.0000
  41 F= -.14287912E+04 E0= -.14287912E+04  d E =-.142879E+04  mag=     4.0000
  42 F= -.14287961E+04 E0= -.14287961E+04  d E =-.142880E+04  mag=     4.0000
  43 F= -.14287943E+04 E0= -.14287943E+04  d E =-.142879E+04  mag=     4.0000
  44 F= -.14283331E+04 E0= -.14283331E+04  d E =-.142833E+04  mag=     4.0000
  45 F= -.14287609E+04 E0= -.14287609E+04  d E =-.142876E+04  mag=     4.0000
  46 F= -.14287944E+04 E0= -.14287944E+04  d E =-.142879E+04  mag=     4.0000
  47 F= -.14287971E+04 E0= -.14287971E+04  d E =-.142880E+04  mag=     4.0000
  48 F= -.14287994E+04 E0= -.14287994E+04  d E =-.142880E+04  mag=     4.0000
  49 F= -.14278425E+04 E0= -.14278425E+04  d E =-.142784E+04  mag=     4.0000
   1 F= -.14288022E+04 E0= -.14288022E+04  d E =-.596790E-28  mag=     4.0000
   1 F= -.14287385E+04 E0= -.14287385E+04  d E =-.142038E-13  mag=     4.0000
   1 F= -.14287667E+04 E0= -.14287667E+04  d E =-.134983E-17  mag=     4.0000
   1 F= -.14287721E+04 E0= -.14287721E+04  d E =-.592879E-23  mag=     4.0000
   1 F= -.14287832E+04 E0= -.14287832E+04  d E =-.298581E-23  mag=     4.0000
   1 F= -.14287660E+04 E0= -.14287660E+04  d E =-.187943E-14  mag=     4.0000
   1 F= -.14286433E+04 E0= -.14286433E+04  d E =-.119277E-14  mag=     2.0000
   1 F= -.14288615E+04 E0= -.14288615E+04  d E =-.142886E+04  mag=     2.0000
   2 F= -.14289460E+04 E0= -.14289460E+04  d E =-.142895E+04  mag=     2.0000
   3 F= -.14290575E+04 E0= -.14290575E+04  d E =-.142906E+04  mag=     2.0000
   4 F= -.14290958E+04 E0= -.14290958E+04  d E =-.142910E+04  mag=     2.0000
   5 F= -.14291071E+04 E0= -.14291071E+04  d E =-.142911E+04  mag=     2.0000
   6 F= -.14291446E+04 E0= -.14291446E+04  d E =-.142914E+04  mag=     2.0000
   7 F= -.14291714E+04 E0= -.14291714E+04  d E =-.142917E+04  mag=     2.0000
   8 F= -.14291920E+04 E0= -.14291920E+04  d E =-.142919E+04  mag=     2.0000
   9 F= -.14292204E+04 E0= -.14292204E+04  d E =-.142922E+04  mag=     2.0000
  10 F= -.14292363E+04 E0= -.14292363E+04  d E =-.142924E+04  mag=     2.0000
  11 F= -.14292597E+04 E0= -.14292597E+04  d E =-.142926E+04  mag=     2.0000
  12 F= -.14292813E+04 E0= -.14292813E+04  d E =-.142928E+04  mag=     2.0000
  13 F= -.14292937E+04 E0= -.14292937E+04  d E =-.142929E+04  mag=     2.0000
  14 F= -.14293050E+04 E0= -.14293050E+04  d E =-.142931E+04  mag=     2.0000
  15 F= -.14293041E+04 E0= -.14293041E+04  d E =-.142930E+04  mag=     2.0000
  16 F= -.14293168E+04 E0= -.14293168E+04  d E =-.142932E+04  mag=     2.0000
  17 F= -.14292871E+04 E0= -.14292871E+04  d E =-.142929E+04  mag=     2.0000
  18 F= -.14293258E+04 E0= -.14293258E+04  d E =-.142933E+04  mag=     2.0000
  19 F= -.14293308E+04 E0= -.14293308E+04  d E =-.142933E+04  mag=     2.0000
  20 F= -.14293361E+04 E0= -.14293361E+04  d E =-.142934E+04  mag=     2.0000
  21 F= -.14293354E+04 E0= -.14293354E+04  d E =-.142934E+04  mag=     2.0000
  22 F= -.14293429E+04 E0= -.14293429E+04  d E =-.142934E+04  mag=     2.0000
  23 F= -.14293429E+04 E0= -.14293429E+04  d E =-.142934E+04  mag=     2.0000
  24 F= -.14293217E+04 E0= -.14293217E+04  d E =-.142932E+04  mag=     2.0000
  25 F= -.14293454E+04 E0= -.14293454E+04  d E =-.142935E+04  mag=     2.0000
  26 F= -.14293337E+04 E0= -.14293337E+04  d E =-.142933E+04  mag=     2.0000
  27 F= -.14293450E+04 E0= -.14293450E+04  d E =-.142935E+04  mag=     2.0000
  28 F= -.14293475E+04 E0= -.14293475E+04  d E =-.142935E+04  mag=     2.0000
  29 F= -.14293488E+04 E0= -.14293488E+04  d E =-.142935E+04  mag=     2.0000
   1 F= -.14293510E+04 E0= -.14293510E+04  d E =-.912344E-37  mag=     2.0000

       N       E                     dE             d eps       ncg     rms          rms(c)
DAV:   1    -0.142935095838E+04   -0.14294E+04   -0.35899E-04   600   0.212E-02    0.345E-02
DAV:   2    -0.142935095994E+04   -0.15584E-05   -0.72072E-05   584   0.150E-02    0.230E-02
DAV:   3    -0.142935096131E+04   -0.13658E-05   -0.28076E-05   560   0.695E-03
   1 F= -.14293510E+04 E0= -.14293510E+04  d E =-.912344E-37  mag=     2.0000

  free  energy   TOTEN  =     -1429.35096131 eV
  energy  without entropy=    -1429.35096131  energy(sigma->0) =    -1429.35096131
```

It has 4 electrons more than the nominal charges would give. It started from the perfect crystal's positions, with the bonds round one or two ions bent to hold the extra charge, slightly shaken. In 87 steps F fell by 5.24 eV, E0 ended at −1429.3510 eV, and the largest force ended at 0.046 eV/Å. The cell's moment is 2.00 μB. The last 31 of those steps, a run of their own, and the second sampling of k took 98 min of wall time on 16 CPU cores.

Its atoms are F 1 to 12, S 13 to 60, Sb 61 to 71 and W 72 to 84. These are the relaxed atoms nearest to the defect, and any others that moved far or hold much spin, with the moments that VASP found in their spheres.

| Atom | From the defect (Å) | Offset x, y, z (Å) | Moved (Å) | Moment (μB) |
|---|---|---|---|---|
| W72 (the defect's) | 0.00 | 0.00 0.00 0.00 | 0.37 | 1.48 |
| F8 | 1.91 | −0.26 1.90 −0.01 | 0.22 | 0.05 |
| F3 | 2.02 | −1.32 0.01 −1.52 | 0.40 | 0.05 |
| F7 | 2.02 | 1.30 −0.05 −1.54 | 0.39 | 0.02 |
| F10 | 2.12 | 0.52 −2.04 −0.27 | 0.83 | 0.01 |
| S28 | 2.30 | −1.83 −0.48 1.30 | 1.54 | −0.07 |
| S52 | 2.31 | 1.83 0.06 1.42 | 0.75 | −0.08 |
| Sb71 | 3.60 | 2.16 −2.47 −1.49 | 0.32 | 0.01 |
| S16 | 3.76 | −1.40 −1.18 3.29 | 1.57 | 0.06 |
| F6 | 3.82 | −1.86 −3.32 0.36 | 0.85 | 0.00 |
| S53 | 3.97 | −0.32 3.04 −2.53 | 0.12 | 0.00 |
| Sb65 | 4.02 | −3.09 −2.43 −0.86 | 0.53 | 0.00 |
| S41 | 4.05 | −0.42 2.38 3.25 | 0.36 | 0.00 |
| F12 | 4.10 | 3.16 −2.60 0.19 | 0.65 | 0.00 |
| S13 | 4.13 | 0.07 −2.56 3.24 | 1.35 | 0.01 |
| Sb63 | 4.13 | 2.05 1.91 3.04 | 0.60 | 0.04 |
| F9 | 4.32 | 4.05 −0.62 −1.39 | 0.57 | 0.00 |
| S14 | 4.50 | 2.28 3.65 1.33 | 0.32 | 0.00 |
| F2 | 4.54 | 4.23 1.64 −0.18 | 1.09 | 0.00 |
| F1 | 4.57 | −4.54 0.16 −0.49 | 0.83 | 0.00 |
| Sb66 | 4.77 | 4.75 −0.16 0.40 | 0.54 | 0.01 |
| F11 | 4.81 | 1.73 −4.34 −1.18 | 0.76 | 0.00 |
| Sb69 | 4.85 | −3.30 1.89 3.00 | 0.57 | 0.25 |
| S40 | 5.04 | 3.08 −1.26 3.79 | 0.77 | −0.23 |

These pairs are much closer than any of their kind in the perfect crystal: W–Sb at 3.60 Å.

VASP's levels round the last filled one were these, in eV.

```
 spin component 1
 k-point     1 :       0.1880    0.1870   -0.4580
  band No.  band energies     occupation
    249       3.3461      1.00000
    250       3.3779      1.00000
    251       3.4059      1.00000
    252       3.9889      1.00000
    253       4.2180      1.00000
    254       4.3699      1.00000
    255       5.0178      0.00000
    256       5.2464      0.00000
    257       5.5354      0.00000
    258       5.5595      0.00000
    259       5.5811      0.00000
    260       5.6144      0.00000
 spin component 2
 k-point     1 :       0.1880    0.1870   -0.4580
  band No.  band energies     occupation
    247       3.0865      1.00000
    248       3.2062      1.00000
    249       3.3122      1.00000
    250       3.3704      1.00000
    251       3.3918      1.00000
    252       4.1575      1.00000
    253       5.1211      0.00000
    254       5.4055      0.00000
    255       5.5360      0.00000
    256       5.5627      0.00000
    257       5.5794      0.00000
    258       5.6026      0.00000
```

The mean potential at the atoms differs from the perfect cell's so that +0.080 eV is added to each, and the perfect cell's highest filled level, 3.543 eV, is taken away. The shares are from VASP's projections on the atoms.

| Spin | Band | Level (eV) | Filling | Atoms spanned | Largest shares |
|---|---|---|---|---|---|
| up | 252 | 0.53 | 1.00 | 3.1 | W72 55%, Sb69 8%, S16 4% |
| up | 253 | 0.75 | 1.00 | 3.3 | W72 52%, Sb69 16%, S38 5% |
| up | 254 | 0.91 | 1.00 | 4 | W72 47%, S40 12%, S37 9% |
| up | 255 | 1.55 | 0.00 | 7.1 | W72 26%, S40 22%, S37 10% |
| up | 256 | 1.78 | 0.00 | 3.4 | W72 53%, S28 10%, Sb69 7% |
| down | 252 | 0.69 | 1.00 | 4.6 | S40 37%, S37 26%, W72 5% |
| down | 253 | 1.66 | 0.00 | 5.8 | W72 29%, Sb69 28%, S38 6% |
| down | 254 | 1.94 | 0.00 | 6.4 | W72 37%, S16 10%, S28 4% |

VASP's potentials at the atoms were these, in eV.

```
       1 -79.9817       2 -80.3040       3 -79.4577       4 -80.3951       5 -80.1092
       6 -80.3435       7 -80.0262       8 -80.4068       9 -80.2275      10 -81.2687
      11 -80.0894      12 -80.2251      13 -91.3896      14 -90.0869      15 -90.7839
      16 -91.2228      17 -90.3416      18 -90.3932      19 -90.5205      20 -91.3435
      21 -91.1571      22 -91.1280      23 -91.1177      24 -91.1576      25 -91.1077
      26 -91.1233      27 -91.5007      28 -90.9086      29 -90.3597      30 -91.4887
      31 -91.1441      32 -91.0976      33 -91.1305      34 -91.1860      35 -91.1194
      36 -91.1454      37 -91.2053      38 -90.2593      39 -90.8619      40 -89.9022
      41 -90.3041      42 -90.4212      43 -90.3988      44 -91.1954      45 -91.1444
      46 -91.1095      47 -91.1250      48 -91.1530      49 -91.1098      50 -91.1146
      51 -91.5474      52 -90.1573      53 -90.3977      54 -91.4606      55 -91.1049
      56 -91.1009      57 -91.1223      58 -91.1720      59 -91.0877      60 -91.1440
      61 -94.4348      62 -94.3178      63 -94.2853      64 -94.4761      65 -95.1109
      66 -94.8936      67 -94.4723      68 -94.3029      69 -94.0672      70 -94.5337
      71 -95.2534      72 -48.2351      73 -48.0155      74 -48.0255      75 -48.0221
      76 -48.0426      77 -48.0254      78 -48.0397      79 -48.0110      80 -48.0277
      81 -48.0126      82 -48.0197      83 -48.0212      84 -48.0091
```

S40, 5.0 Å away, lies 1.5 V from the far atoms' median. So the alignment leaves out S37.

The point-charge model gives +0.100 eV for the images. Beyond 5.45 Å the 51 remaining far atoms' potentials differ from the model's by +0.029 V, with a scatter of 0.064 V. So E_corr = 0.100 − (−1)(0.029) = +0.129 eV.

E_defect − E_perfect = −1429.3510 − (−1409.9047) = −19.446 eV.

With the second sampling of k the same atoms gave this.

```
   1 F= -.14293548E+04 E0= -.14293548E+04  d E =-.212809E-18  mag=     2.0000
```

There the difference is −1429.3548 − (−1409.8923) = −19.463 eV. The error bar is √(0.016² + 0.064² + 0.002²), which is rounded to 0.07 eV.

Against the pure elements, with E_F = 0, E_f = −19.446 + (0.129) + (−25.543) − (−51.384) + (−1)(3.355) = 3.17 ± 0.07 eV. It becomes 3.17 + (−0.71) − (−2.63) = 5.08 eV when fixed by the rival phases.

##### Its transition levels

Its lowest states cross where E_F = (0.90 − (0.44))/1 = 0.46 eV, from +2 to +1, E_F = (1.46 − (0.90))/1 = 0.56 eV, from +1 to 0 and E_F = (3.17 − (1.46))/1 = 1.71 eV, from 0 to −1. This leaves out charge +3, for which no run reached a usable energy, and which could add a level or replace one.

#### The W-on-S antisite, on site S18

##### Charge 0

VASP printed this energy after each step of the relaxation, in eV, and then these last iterations.

```
   1 F= -.14502397E+04 E0= -.14502397E+04  d E =-.309361E-33
   1 F= -.14505293E+04 E0= -.14505293E+04  d E =-.145053E+04
   2 F= -.14506556E+04 E0= -.14506556E+04  d E =-.145066E+04
   3 F= -.14506911E+04 E0= -.14506911E+04  d E =-.145069E+04
   4 F= -.14507147E+04 E0= -.14507147E+04  d E =-.145071E+04
   5 F= -.14507272E+04 E0= -.14507272E+04  d E =-.145073E+04
   6 F= -.14507357E+04 E0= -.14507357E+04  d E =-.145074E+04
   7 F= -.14507433E+04 E0= -.14507433E+04  d E =-.145074E+04
   8 F= -.14507502E+04 E0= -.14507502E+04  d E =-.145075E+04
   9 F= -.14507587E+04 E0= -.14507587E+04  d E =-.145076E+04
  10 F= -.14507639E+04 E0= -.14507639E+04  d E =-.145076E+04
  11 F= -.14507705E+04 E0= -.14507705E+04  d E =-.145077E+04
  12 F= -.14507762E+04 E0= -.14507762E+04  d E =-.145078E+04
  13 F= -.14507786E+04 E0= -.14507786E+04  d E =-.145078E+04
  14 F= -.14507807E+04 E0= -.14507807E+04  d E =-.145078E+04
  15 F= -.14507821E+04 E0= -.14507821E+04  d E =-.145078E+04
  16 F= -.14507834E+04 E0= -.14507834E+04  d E =-.145078E+04
   1 F= -.14507841E+04 E0= -.14507841E+04  d E =-.111419E-21
   1 F= -.14507318E+04 E0= -.14507318E+04  d E =-.187435E-16
   1 F= -.14507819E+04 E0= -.14507819E+04  d E =-.188897E-19

       N       E                     dE             d eps       ncg     rms          rms(c)
...
DAV:   6    -0.145085013599E+04    0.93695E-01   -0.11837E+00   624   0.242E+00    0.361E+00
DAV:   7    -0.145079670185E+04    0.53434E-01   -0.22575E-01   632   0.116E+00    0.187E+00
DAV:   8    -0.145078355675E+04    0.13145E-01   -0.92281E-02   592   0.645E-01    0.857E-01
DAV:   9    -0.145078193683E+04    0.16199E-02   -0.23993E-02   680   0.384E-01    0.397E-01
DAV:  10    -0.145078200074E+04   -0.63905E-04   -0.73514E-03   584   0.213E-01    0.244E-01
DAV:  11    -0.145078194857E+04    0.52168E-04   -0.58186E-04   392   0.636E-02
   1 F= -.14507819E+04 E0= -.14507819E+04  d E =-.188897E-19

  free  energy   TOTEN  =     -1450.78194857 eV
  energy  without entropy=    -1450.78194857  energy(sigma->0) =    -1450.78194857
```

It started from PET-MAD's structure, slightly shaken. In 20 steps F fell by 0.54 eV, E0 ended at −1450.7820 eV, and the largest force ended at 0.056 eV/Å. Its electrons are even in number, and this run had no unpaired spins. The relaxation and the second sampling of k took 31 min of wall time on 16 CPU cores.

Its atoms are F 1 to 12, S 13 to 59, Sb 60 to 71 and W 72 to 84. These are the relaxed atoms nearest to the defect, and any others that moved far.

| Atom | From the defect (Å) | Offset x, y, z (Å) | Moved (Å) |
|---|---|---|---|
| W72 (the defect's) | 0.00 | 0.00 0.00 0.00 | 1.89 |
| S50 | 2.12 | 0.52 −1.70 1.16 | 2.39 |
| S38 | 2.16 | −0.16 1.67 1.36 | 0.91 |
| S32 | 2.42 | 1.79 0.08 −1.63 | 0.29 |
| S26 | 2.51 | −1.12 −1.51 −1.66 | 0.31 |
| S46 | 2.63 | −1.14 1.66 −1.69 | 0.28 |
| W78 | 3.21 | −0.13 0.06 −3.20 | 0.29 |
| S27 | 3.54 | −2.97 −1.21 1.51 | 0.33 |
| S35 | 3.91 | 1.69 −3.10 −1.69 | 0.31 |
| S47 | 4.02 | 1.69 3.24 −1.67 | 0.25 |
| S56 | 4.20 | −3.85 0.07 −1.69 | 0.28 |
| W81 | 4.44 | 2.59 −1.53 −3.26 | 0.31 |
| W73 | 4.48 | 2.60 1.67 −3.24 | 0.26 |
| W74 | 4.48 | −0.13 −3.07 −3.27 | 0.27 |
| Sb67 | 4.82 | 0.27 3.24 3.56 | 0.67 |
| S49 | 4.97 | 4.42 −1.51 −1.69 | 0.30 |
| Sb65 | 5.08 | 0.37 −2.12 4.61 | 0.32 |
| S20 | 5.15 | 2.98 −2.49 3.39 | 0.40 |
| S45 | 5.16 | −1.05 1.61 −4.79 | 0.31 |
| S41 | 5.24 | 0.11 4.93 1.78 | 0.67 |
| S53 | 5.31 | −5.01 −0.71 1.60 | 0.30 |
| Sb64 | 5.48 | −2.47 −4.58 1.72 | 0.30 |
| Sb70 | 5.61 | 2.97 −4.36 1.91 | 0.57 |

VASP's levels round the last filled one were these, in eV.

```
 k-point     1 :       0.1880    0.1870   -0.4580
  band No.  band energies     occupation
    247       3.2176      2.00000
    248       3.2724      2.00000
    249       3.4927      2.00000
    250       3.5016      2.00000
    251       3.6354      2.00000
    252       4.3628      2.00000
    253       5.0061      0.00000
    254       5.0719      0.00000
    255       5.2962      0.00000
    256       5.4101      0.00000
    257       5.4743      0.00000
    258       5.4863      0.00000
```

The mean potential at the atoms differs from the perfect cell's so that +0.021 eV is added to each, and the perfect cell's highest filled level, 3.543 eV, is taken away. The shares are from VASP's projections on the atoms.

| Band | Level (eV) | Filling | Atoms spanned | Largest shares |
|---|---|---|---|---|
| 251 | 0.11 | 1.00 | 8.7 | S53 26%, S27 15%, S15 9% |
| 252 | 0.84 | 1.00 | 3.6 | W72 52%, W74 7%, W82 5% |
| 253 | 1.48 | 0.00 | 6.1 | W72 36%, S50 10%, W73 10% |
| 254 | 1.55 | 0.00 | 9.9 | W72 24%, W78 13%, W81 10% |
| 255 | 1.77 | 0.00 | 14.6 | W72 19%, W78 10%, W75 8% |
| 256 | 1.89 | 0.00 | 20.8 | W78 10%, W79 8%, W82 8% |
| 257 | 1.95 | 0.00 | 16.3 | W84 11%, W81 11%, W78 10% |
| 258 | 1.96 | 0.00 | 13.3 | W80 13%, W76 11%, W73 11% |

E_defect − E_perfect = −1450.7820 − (−1409.9047) = −40.877 eV.

With the second sampling of k the same atoms gave this.

```
   1 F= -.14507693E+04 E0= -.14507693E+04  d E =-.113224E-24
```

There the difference is −1450.7693 − (−1409.8923) = −40.877 eV. The error bar is √(0.000² + 0.004²), which is rounded to 0.01 eV.

Against the pure elements, with E_F = 0, E_f = −40.877 − (−51.384) + (−7.878) = 2.63 ± 0.01 eV. It becomes 2.63 − (−2.63) + (0.05) = 5.31 eV when fixed by the rival phases.

##### Its transition levels

Only charge 0 counts as a state of its own, so no level is found.

#### The S vacancy, on site S7

##### Charge +2

VASP printed this energy after each step of the relaxation, in eV, and then these last iterations.

```
   1 F= -.14073679E+04 E0= -.14073591E+04  d E =-.175909E-01
   1 F= -.14078325E+04 E0= -.14078246E+04  d E =-.140783E+04
   2 F= -.14080721E+04 E0= -.14080675E+04  d E =-.140807E+04
   3 F= -.14082664E+04 E0= -.14082664E+04  d E =-.140827E+04
   4 F= -.14078040E+04 E0= -.14077961E+04  d E =-.140780E+04
   5 F= -.14079789E+04 E0= -.14079713E+04  d E =-.140798E+04
   6 F= -.14081144E+04 E0= -.14081144E+04  d E =-.140811E+04
   7 F= -.14082076E+04 E0= -.14082065E+04  d E =-.140821E+04
   8 F= -.14081006E+04 E0= -.14080985E+04  d E =-.140810E+04
   9 F= -.14081451E+04 E0= -.14081430E+04  d E =-.140815E+04
  10 F= -.14081906E+04 E0= -.14081881E+04  d E =-.140819E+04
  11 F= -.14082326E+04 E0= -.14082308E+04  d E =-.140823E+04
  12 F= -.14081656E+04 E0= -.14081617E+04  d E =-.140817E+04
   1 F= -.14082166E+04 E0= -.14082140E+04  d E =-.523808E-02
   1 F= -.14079801E+04 E0= -.14079725E+04  d E =-.150863E-01
   1 F= -.14079800E+04 E0= -.14079722E+04  d E =-.155589E-01
   1 F= -.14080265E+04 E0= -.14080195E+04  d E =-.140803E+04
   2 F= -.14080612E+04 E0= -.14080546E+04  d E =-.140806E+04
   3 F= -.14080875E+04 E0= -.14080814E+04  d E =-.140809E+04
   4 F= -.14080722E+04 E0= -.14080669E+04  d E =-.140807E+04
   5 F= -.14080147E+04 E0= -.14080098E+04  d E =-.140801E+04
   6 F= -.14081098E+04 E0= -.14081056E+04  d E =-.140811E+04
   7 F= -.14081538E+04 E0= -.14081509E+04  d E =-.140815E+04
   8 F= -.14081862E+04 E0= -.14081842E+04  d E =-.140819E+04
   9 F= -.14082042E+04 E0= -.14082038E+04  d E =-.140820E+04
  10 F= -.14082367E+04 E0= -.14082357E+04  d E =-.140824E+04
  11 F= -.14082509E+04 E0= -.14082501E+04  d E =-.140825E+04
  12 F= -.14082606E+04 E0= -.14082599E+04  d E =-.140826E+04
  13 F= -.14082668E+04 E0= -.14082659E+04  d E =-.140827E+04
  14 F= -.14082683E+04 E0= -.14082673E+04  d E =-.140827E+04
  15 F= -.14082703E+04 E0= -.14082694E+04  d E =-.140827E+04
  16 F= -.14082724E+04 E0= -.14082714E+04  d E =-.140827E+04
  17 F= -.14082735E+04 E0= -.14082725E+04  d E =-.140827E+04
   1 F= -.14082747E+04 E0= -.14082736E+04  d E =-.215346E-02

       N       E                     dE             d eps       ncg     rms          rms(c)
...
DAV:   7    -0.140828549768E+04    0.16766E-01   -0.62980E-02   720   0.793E-01    0.609E-01
DAV:   8    -0.140827985408E+04    0.56436E-02   -0.17298E-02   544   0.338E-01    0.410E-01
DAV:   9    -0.140827662889E+04    0.32252E-02   -0.63181E-03   664   0.171E-01    0.345E-01
DAV:  10    -0.140827516711E+04    0.14618E-02   -0.23319E-03   584   0.106E-01    0.240E-01
DAV:  11    -0.140827463688E+04    0.53023E-03   -0.18347E-03   552   0.968E-02    0.159E-01
DAV:  12    -0.140827466478E+04   -0.27899E-04   -0.67212E-04   440   0.645E-02
   1 F= -.14082747E+04 E0= -.14082736E+04  d E =-.215346E-02

  free  energy   TOTEN  =     -1408.27466478 eV
  energy  without entropy=    -1408.27251132  energy(sigma->0) =    -1408.27358805
```

It started from the perfect crystal's positions, slightly shaken. In 34 steps F fell by 0.91 eV, E0 ended at −1408.2736 eV, and the largest force ended at 0.036 eV/Å. Its electrons are even in number, and this run had no unpaired spins. The last 19 of those steps, a run of their own, and the second sampling of k took 64 min of wall time on 16 CPU cores.

Its atoms are F 1 to 12, S 13 to 59, Sb 60 to 71 and W 72 to 83. These are the relaxed atoms nearest to the defect, and any others that moved far.

| Atom | From the defect (Å) | Offset x, y, z (Å) | Moved (Å) |
|---|---|---|---|
| S13 | 1.18 | −0.20 1.10 −0.37 | 0.97 |
| Sb62 | 2.22 | 0.15 −1.11 −1.92 | 0.34 |
| S16 | 2.83 | −2.06 1.90 −0.40 | 0.62 |
| S17 | 2.89 | 0.58 −2.83 −0.12 | 0.30 |
| S34 | 3.33 | −1.09 0.72 3.06 | 0.04 |
| S14 | 3.53 | −2.22 −1.80 −2.07 | 0.19 |
| S31 | 3.57 | 1.66 −0.84 3.05 | 0.04 |
| F6 | 3.79 | −0.95 1.09 −3.50 | 0.06 |
| S21 | 4.05 | −1.09 −2.41 3.07 | 0.04 |
| Sb63 | 4.06 | −2.38 −3.28 −0.14 | 0.19 |
| F10 | 4.07 | 1.88 1.10 −3.44 | 0.09 |
| S39 | 4.15 | 3.35 2.41 −0.45 | 0.19 |
| S24 | 4.17 | 1.67 2.30 3.05 | 0.03 |
| S27 | 4.56 | −2.22 3.65 −1.60 | 0.36 |
| S37 | 4.59 | 3.27 −2.27 −2.30 | 0.38 |

VASP's levels round the last filled one were these, in eV.

```
 k-point     1 :       0.1880    0.1870   -0.4580
  band No.  band energies     occupation
    243       3.0491      2.00000
    244       3.0686      2.00000
    245       3.2413      2.00000
    246       3.3443      2.00000
    247       3.3931      1.99952
    248       3.4117      1.97047
    249       3.4732      0.03001
    250       5.2020      0.00000
    251       5.5135      0.00000
    252       5.6013      0.00000
    253       5.6297      0.00000
    254       5.6744      0.00000
```

The mean potential at the atoms differs from the perfect cell's so that +0.133 eV is added to each, and the perfect cell's highest filled level, 3.543 eV, is taken away. The shares are from VASP's projections on the atoms.

| Band | Level (eV) | Filling | Atoms spanned | Largest shares |
|---|---|---|---|---|
| 248 | 0.00 | 0.99 | 28.6 | S16 8%, S13 7%, S26 7% |
| 249 | 0.06 | 0.02 | 38.8 | S39 5%, S53 5%, S36 5% |
| 250 | 1.79 | 0.00 | 8.6 | Sb69 20%, Sb62 16%, S16 13% |

The defect, or an ion beside it, has taken one or more electrons from the host, each of which leaves a hole. The orbital that holds the hole, or part of it, spans 38.8 atoms and lies near the valence band's edge, so the hole has gone to the band. From this start the defect doesn't localise that carrier, so this isn't counted as a charge state of its own. The carrier is taken as free, which leaves out any weaker binding.

##### Charge +1

VASP printed this energy after each step of the relaxation, in eV, and then these last iterations.

```
   1 F= -.14033788E+04 E0= -.14033777E+04  d E =-.216274E-02  mag=     0.9997
   1 F= -.14040710E+04 E0= -.14040710E+04  d E =-.140407E+04  mag=     1.0000
   2 F= -.14046778E+04 E0= -.14046778E+04  d E =-.140468E+04  mag=     1.0000
   3 F= -.14047782E+04 E0= -.14047782E+04  d E =-.140478E+04  mag=     1.0000
   4 F= -.14048861E+04 E0= -.14048861E+04  d E =-.140489E+04  mag=     1.0000
   5 F= -.14049432E+04 E0= -.14049432E+04  d E =-.140494E+04  mag=     1.0000
   6 F= -.14049595E+04 E0= -.14049595E+04  d E =-.140496E+04  mag=     1.0000
   7 F= -.14050182E+04 E0= -.14050182E+04  d E =-.140502E+04  mag=     1.0000
   8 F= -.14050287E+04 E0= -.14050287E+04  d E =-.140503E+04  mag=     1.0000
   9 F= -.14050488E+04 E0= -.14050488E+04  d E =-.140505E+04  mag=     1.0000
  10 F= -.14050591E+04 E0= -.14050591E+04  d E =-.140506E+04  mag=     1.0000
  11 F= -.14050673E+04 E0= -.14050673E+04  d E =-.140507E+04  mag=     1.0000
  12 F= -.14050678E+04 E0= -.14050678E+04  d E =-.140507E+04  mag=     1.0000
  13 F= -.14050696E+04 E0= -.14050696E+04  d E =-.140507E+04  mag=     1.0000
  14 F= -.14039682E+04 E0= -.14039682E+04  d E =-.140397E+04  mag=     1.0000
  15 F= -.14050531E+04 E0= -.14050531E+04  d E =-.140505E+04  mag=     1.0000
  16 F= -.14050689E+04 E0= -.14050689E+04  d E =-.140507E+04  mag=     1.0000
  17 F= -.14050695E+04 E0= -.14050695E+04  d E =-.140507E+04  mag=     1.0000
  18 F= -.14050761E+04 E0= -.14050761E+04  d E =-.140508E+04  mag=     1.0000
  19 F= -.14050799E+04 E0= -.14050799E+04  d E =-.140508E+04  mag=     1.0000
  20 F= -.14050837E+04 E0= -.14050837E+04  d E =-.140508E+04  mag=     1.0000
  21 F= -.14050849E+04 E0= -.14050849E+04  d E =-.140508E+04  mag=     1.0000
  22 F= -.14050602E+04 E0= -.14050602E+04  d E =-.140506E+04  mag=     1.0000
  23 F= -.14050865E+04 E0= -.14050865E+04  d E =-.140509E+04  mag=     1.0000
  24 F= -.14050851E+04 E0= -.14050851E+04  d E =-.140509E+04  mag=     1.0000
  25 F= -.14050861E+04 E0= -.14050861E+04  d E =-.140509E+04  mag=     1.0000
  26 F= -.14048822E+04 E0= -.14048822E+04  d E =-.140488E+04  mag=     1.0000
  27 F= -.14050593E+04 E0= -.14050593E+04  d E =-.140506E+04  mag=     1.0000
   1 F= -.14050607E+04 E0= -.14050607E+04  d E =-.147024E-23  mag=     1.0000
   1 F= -.14050870E+04 E0= -.14050870E+04  d E =-.247177E-23  mag=     1.0000

       N       E                     dE             d eps       ncg     rms          rms(c)
DAV:   1    -0.140508699117E+04   -0.14051E+04   -0.41993E-04   624   0.369E-02    0.291E-02
DAV:   2    -0.140508700105E+04   -0.98832E-05   -0.11911E-04   624   0.218E-02    0.180E-02
DAV:   3    -0.140508700453E+04   -0.34792E-05   -0.42269E-05   624   0.114E-02
   1 F= -.14050870E+04 E0= -.14050870E+04  d E =-.247177E-23  mag=     1.0000

  free  energy   TOTEN  =     -1405.08700453 eV
  energy  without entropy=    -1405.08700453  energy(sigma->0) =    -1405.08700453
```

It has 1 electron more than the nominal charges would give. It started from the perfect crystal's positions, with the bonds round one or two ions bent to hold the extra charge, slightly shaken. In 30 steps F fell by 1.71 eV, E0 ended at −1405.0870 eV, and the largest force ended at 0.066 eV/Å. The cell's moment is 1.00 μB. The relaxation and the second sampling of k took 108 min of wall time on 16 CPU cores.

Its atoms are F 1 to 12, S 13 to 59, Sb 60 to 71 and W 72 to 83. These are the relaxed atoms nearest to the defect, and any others that moved far or hold much spin, with the moments that VASP found in their spheres.

| Atom | From the defect (Å) | Offset x, y, z (Å) | Moved (Å) | Moment (μB) |
|---|---|---|---|---|
| S13 | 2.02 | −0.13 2.02 −0.11 | 0.05 | 0.35 |
| S16 | 3.10 | −2.01 2.33 −0.40 | 0.28 | 0.21 |
| S17 | 3.16 | 0.58 −3.10 −0.19 | 0.10 | 0.00 |
| Sb62 | 3.16 | 0.32 −2.05 −2.39 | 0.71 | 0.00 |
| S34 | 3.33 | −1.08 0.72 3.06 | 0.03 | 0.00 |
| S31 | 3.58 | 1.67 −0.84 3.05 | 0.03 | 0.00 |
| S14 | 3.68 | −2.17 −2.01 −2.19 | 0.16 | 0.00 |
| F6 | 3.83 | −1.04 1.20 −3.49 | 0.10 | 0.00 |
| S21 | 4.04 | −1.08 −2.41 3.06 | 0.02 | 0.00 |
| S39 | 4.11 | 3.33 2.38 −0.28 | 0.12 | 0.00 |
| F10 | 4.13 | 1.95 1.17 −3.44 | 0.08 | 0.00 |
| S24 | 4.17 | 1.68 2.30 3.05 | 0.02 | 0.00 |
| Sb63 | 4.26 | −2.42 −3.50 −0.24 | 0.15 | 0.00 |
| S37 | 4.49 | 3.30 −2.05 −2.24 | 0.17 | 0.00 |

VASP's levels round the last filled one were these, in eV.

```
 spin component 1
 k-point     1 :       0.1880    0.1870   -0.4580
  band No.  band energies     occupation
    244       3.2057      1.00000
    245       3.2527      1.00000
    246       3.2763      1.00000
    247       3.3837      1.00000
    248       3.3941      1.00000
    249       3.5340      1.00000
    250       5.3644      0.00000
    251       5.5593      0.00000
    252       5.6060      0.00000
    253       5.7014      0.00000
    254       5.7495      0.00000
    255       5.7958      0.00000
 spin component 2
 k-point     1 :       0.1880    0.1870   -0.4580
  band No.  band energies     occupation
    243       3.2058      1.00000
    244       3.2526      1.00000
    245       3.2759      1.00000
    246       3.3834      1.00000
    247       3.3932      1.00000
    248       3.5355      1.00000
    249       4.2704      0.00000
    250       5.3738      0.00000
    251       5.5680      0.00000
    252       5.6140      0.00000
    253       5.7073      0.00000
    254       5.7541      0.00000
```

The mean potential at the atoms differs from the perfect cell's so that +0.110 eV is added to each, and the perfect cell's highest filled level, 3.543 eV, is taken away. The shares are from VASP's projections on the atoms.

| Spin | Band | Level (eV) | Filling | Atoms spanned | Largest shares |
|---|---|---|---|---|---|
| up | 249 | 0.10 | 1.00 | 25 | W77 6%, W73 6%, W79 6% |
| up | 250 | 1.93 | 0.00 | 10.8 | Sb62 25%, Sb69 10%, Sb63 7% |
| down | 248 | 0.10 | 1.00 | 25.1 | W77 6%, W73 6%, W79 6% |
| down | 249 | 0.84 | 0.00 | 2.7 | S13 52%, S16 32%, Sb69 5% |
| down | 250 | 1.94 | 0.00 | 10.9 | Sb62 25%, Sb69 10%, Sb63 8% |

VASP's potentials at the atoms were these, in eV.

```
       1 -80.5388       2 -81.4459       3 -80.4530       4 -80.9396       5 -80.3743
       6 -80.4548       7 -80.4588       8 -80.3753       9 -80.5892      10 -80.4089
      11 -80.3355      12 -80.8716      13 -90.9761      14 -90.7235      15 -90.7556
      16 -92.3151      17 -90.7058      18 -90.3834      19 -91.4138      20 -90.8533
      21 -90.8290      22 -90.7698      23 -90.8060      24 -90.7970      25 -90.7741
      26 -91.4721      27 -91.3074      28 -90.4023      29 -91.4392      30 -90.8233
      31 -90.7956      32 -90.7756      33 -90.8265      34 -90.7699      35 -90.7954
      36 -91.5058      37 -90.6088      38 -90.7510      39 -91.5896      40 -90.5993
      41 -90.3814      42 -90.8353      43 -91.3191      44 -90.8662      45 -90.8287
      46 -90.7712      47 -90.7977      48 -90.7800      49 -90.7735      50 -91.5082
      51 -91.4534      52 -90.3610      53 -91.4068      54 -90.8067      55 -90.7718
      56 -90.7778      57 -90.8233      58 -90.7818      59 -90.7892      60 -95.1643
      61 -94.3925      62 -95.2358      63 -94.7337      64 -94.5009      65 -95.2729
      66 -95.6256      67 -94.3824      68 -94.6225      69 -94.8080      70 -94.5641
      71 -95.2265      72 -47.6863      73 -47.7069      74 -47.6928      75 -47.7107
      76 -47.6843      77 -47.7163      78 -47.6942      79 -47.7028      80 -47.6916
      81 -47.7136      82 -47.6958      83 -47.7154
```

The point-charge model gives +0.100 eV for the images. Beyond 5.45 Å the 54 far atoms' potentials differ from the model's by +0.173 V, with a scatter of 0.172 V. So E_corr = 0.100 − (+1)(0.173) = −0.073 eV.

E_defect − E_perfect = −1405.0870 − (−1409.9047) = 4.818 eV.

With the second sampling of k the same atoms gave this.

```
   1 F= -.14050883E+04 E0= -.14050883E+04  d E =-.202456E-37  mag=     1.0000
```

There the difference is −1405.0883 − (−1409.8923) = 4.804 eV. The error bar is √(0.014² + 0.172² + 0.003²), which is rounded to 0.17 eV.

Against the pure elements, with E_F = 0, E_f = 4.818 + (−0.073) + (−7.878) + (+1)(3.355) = 0.22 ± 0.17 eV. It becomes 0.22 + (0.05) = 0.28 eV when fixed by the rival phases.

##### Charge +1, another start, from the atoms of charge 0

VASP printed this energy after each step of the relaxation, in eV, and then these last iterations.

```
   1 F= -.14047902E+04 E0= -.14047871E+04  d E =-.619420E-02  mag=     0.9999
   1 F= -.14048082E+04 E0= -.14048057E+04  d E =-.140481E+04  mag=     1.0000
   2 F= -.14047906E+04 E0= -.14047886E+04  d E =-.140479E+04  mag=     1.0000
   3 F= -.14048145E+04 E0= -.14048127E+04  d E =-.140481E+04  mag=     1.0000
   4 F= -.14048068E+04 E0= -.14048053E+04  d E =-.140481E+04  mag=     1.0000
   5 F= -.14048235E+04 E0= -.14048222E+04  d E =-.140482E+04  mag=     1.0000
   6 F= -.14048110E+04 E0= -.14048100E+04  d E =-.140481E+04  mag=     1.0000
   7 F= -.14048294E+04 E0= -.14048284E+04  d E =-.140483E+04  mag=     1.0000
   8 F= -.14039640E+04 E0= -.14039622E+04  d E =-.140396E+04  mag=     1.0000
   9 F= -.14048250E+04 E0= -.14048241E+04  d E =-.140482E+04  mag=     1.0000
  10 F= -.14048191E+04 E0= -.14048183E+04  d E =-.140482E+04  mag=     1.0000
  11 F= -.14048204E+04 E0= -.14048197E+04  d E =-.140482E+04  mag=     1.0000
  12 F= -.14045927E+04 E0= -.14045925E+04  d E =-.140459E+04  mag=     1.0000
   1 F= -.14048214E+04 E0= -.14048209E+04  d E =-.106764E-02  mag=     1.0000

       N       E                     dE             d eps       ncg     rms          rms(c)
DAV:   1    -0.140482145508E+04   -0.14048E+04   -0.12125E-03   624   0.806E-02    0.151E-01
DAV:   2    -0.140482142931E+04    0.25777E-04   -0.45370E-04   624   0.442E-02    0.154E-01
DAV:   3    -0.140482138887E+04    0.40436E-04   -0.12921E-04   624   0.195E-02
   1 F= -.14048214E+04 E0= -.14048209E+04  d E =-.106764E-02  mag=     1.0000

  free  energy   TOTEN  =     -1404.82138887 eV
  energy  without entropy=    -1404.82032123  energy(sigma->0) =    -1404.82085505
```

It started from an earlier relaxed structure of charge 0, whose atoms had ended in other places. In 14 steps F fell by 0.03 eV, E0 ended at −1404.8209 eV, and the largest force ended at 0.107 eV/Å. The cell's moment is 1.00 μB. The relaxation and the second sampling of k took 82 min of wall time on 16 CPU cores.

Its atoms are F 1 to 12, S 13 to 59, Sb 60 to 71 and W 72 to 83. These are the relaxed atoms nearest to the defect, and any others that moved far or hold much spin, with the moments that VASP found in their spheres.

| Atom | From the defect (Å) | Offset x, y, z (Å) | Moved (Å) | Moment (μB) |
|---|---|---|---|---|
| S13 | 1.16 | −0.23 1.08 −0.36 | 0.97 | 0.01 |
| Sb62 | 2.22 | 0.14 −1.09 −1.93 | 0.36 | 0.00 |
| S16 | 2.85 | −2.08 1.90 −0.41 | 0.61 | 0.01 |
| S17 | 2.89 | 0.57 −2.83 −0.13 | 0.30 | 0.00 |
| S34 | 3.33 | −1.09 0.73 3.06 | 0.04 | 0.00 |
| S14 | 3.53 | −2.24 −1.79 −2.07 | 0.20 | 0.01 |
| S31 | 3.57 | 1.66 −0.83 3.05 | 0.04 | 0.00 |
| F6 | 3.77 | −1.01 1.01 −3.49 | 0.13 | 0.00 |
| Sb63 | 4.05 | −2.40 −3.26 −0.14 | 0.20 | 0.01 |
| S21 | 4.05 | −1.09 −2.41 3.07 | 0.03 | 0.00 |
| F10 | 4.09 | 1.87 1.08 −3.48 | 0.09 | 0.00 |
| S39 | 4.15 | 3.33 2.44 −0.45 | 0.17 | 0.08 |
| S24 | 4.17 | 1.67 2.30 3.05 | 0.04 | 0.00 |
| S37 | 4.55 | 3.25 −2.22 −2.28 | 0.32 | 0.01 |
| S27 | 4.58 | −2.24 3.64 −1.63 | 0.33 | 0.00 |

VASP's levels round the last filled one were these, in eV.

```
 spin component 1
 k-point     1 :       0.1880    0.1870   -0.4580
  band No.  band energies     occupation
    244       3.0924      1.00000
    245       3.1819      1.00000
    246       3.2727      1.00000
    247       3.3665      1.00000
    248       3.3823      1.00000
    249       3.4341      1.00000
    250       5.1950      0.00000
    251       5.5071      0.00000
    252       5.6038      0.00000
    253       5.6412      0.00000
    254       5.6885      0.00000
    255       5.7082      0.00000
 spin component 2
 k-point     1 :       0.1880    0.1870   -0.4580
  band No.  band energies     occupation
    243       3.0826      1.00000
    244       3.1004      1.00000
    245       3.2980      1.00000
    246       3.3979      1.00000
    247       3.4379      0.99999
    248       3.4686      0.98507
    249       3.5300      0.01494
    250       5.2070      0.00000
    251       5.5198      0.00000
    252       5.6151      0.00000
    253       5.6521      0.00000
    254       5.6998      0.00000
```

The mean potential at the atoms differs from the perfect cell's so that +0.111 eV is added to each, and the perfect cell's highest filled level, 3.543 eV, is taken away. The shares are from VASP's projections on the atoms.

| Spin | Band | Level (eV) | Filling | Atoms spanned | Largest shares |
|---|---|---|---|---|---|
| up | 249 | 0.00 | 1.00 | 34.6 | S29 6%, S50 6%, S16 5% |
| up | 250 | 1.76 | 0.00 | 8.6 | Sb69 20%, Sb62 15%, S16 14% |
| down | 248 | 0.04 | 0.99 | 19.9 | S29 13%, S50 9%, S53 9% |
| down | 249 | 0.10 | 0.01 | 24.2 | S36 11%, S39 11%, S53 5% |
| down | 250 | 1.77 | 0.00 | 8.7 | Sb69 20%, Sb62 15%, S16 14% |

The defect, or an ion beside it, has taken one or more electrons from the host, each of which leaves a hole. The orbital that holds the hole, or part of it, spans 24.2 atoms and lies near the valence band's edge, so the hole has gone to the band. Another start for this charge left no carrier in a band, and that one counts as the defect's own state. Its cell's energy is 0.27 eV lower than this.

##### Charge 0

VASP printed this energy after each step of the relaxation, in eV, and then these last iterations.

```
   1 F= -.13996882E+04 E0= -.13996882E+04  d E =-.829063E-26  mag=    -0.0000
   1 F= -.14011398E+04 E0= -.14011398E+04  d E =-.140114E+04  mag=    -0.0000
   2 F= -.14012973E+04 E0= -.14012973E+04  d E =-.140130E+04  mag=     0.0000
   3 F= -.14013210E+04 E0= -.14013210E+04  d E =-.140132E+04  mag=     0.0000
   4 F= -.14013418E+04 E0= -.14013418E+04  d E =-.140134E+04  mag=    -0.0000
   5 F= -.14013505E+04 E0= -.14013505E+04  d E =-.140135E+04  mag=     0.0000
   6 F= -.14013542E+04 E0= -.14013542E+04  d E =-.140135E+04  mag=     0.0000
   7 F= -.14007538E+04 E0= -.14007538E+04  d E =-.140075E+04  mag=     0.0000
   8 F= -.14013515E+04 E0= -.14013515E+04  d E =-.140135E+04  mag=    -0.0000
   9 F= -.14013512E+04 E0= -.14013512E+04  d E =-.140135E+04  mag=    -0.0000
  10 F= -.14003946E+04 E0= -.14003946E+04  d E =-.140039E+04  mag=     0.0000
  11 F= -.14013211E+04 E0= -.14013211E+04  d E =-.140132E+04  mag=     0.0000
  12 F= -.14013148E+04 E0= -.14013148E+04  d E =-.140131E+04  mag=    -0.0000
   1 F= -.14013151E+04 E0= -.14013151E+04  d E =-.160406E-24  mag=     0.0000
   1 F= -.14013569E+04 E0= -.14013569E+04  d E =-.153846E-22  mag=     0.0000

       N       E                     dE             d eps       ncg     rms          rms(c)
DAV:   1    -0.140135685690E+04   -0.14014E+04   -0.37159E-04   624   0.388E-02    0.153E-02
DAV:   2    -0.140135685807E+04   -0.11761E-05   -0.84211E-05   624   0.184E-02    0.162E-02
DAV:   3    -0.140135685885E+04   -0.78013E-06   -0.33543E-05   576   0.940E-03
   1 F= -.14013569E+04 E0= -.14013569E+04  d E =-.153846E-22  mag=     0.0000

  free  energy   TOTEN  =     -1401.35685885 eV
  energy  without entropy=    -1401.35685885  energy(sigma->0) =    -1401.35685885
```

It has 2 electrons more than the nominal charges would give. It started from PET-MAD's structure, with the bonds round one or two ions bent to hold the extra charge, slightly shaken. In 15 steps F fell by 1.67 eV, E0 ended at −1401.3569 eV, and the largest force ended at 0.040 eV/Å. The cell's moment is 0.00 μB. The relaxation and the second sampling of k took 57 min of wall time on 16 CPU cores.

Its atoms are F 1 to 12, S 13 to 59, Sb 60 to 71 and W 72 to 83. These are the relaxed atoms nearest to the defect, and any others that moved far or hold much spin, with the moments that VASP found in their spheres.

| Atom | From the defect (Å) | Offset x, y, z (Å) | Moved (Å) | Moment (μB) |
|---|---|---|---|---|
| S13 | 1.21 | −0.25 1.13 −0.36 | 0.92 | 0.00 |
| Sb62 | 2.17 | 0.15 −1.02 −1.91 | 0.44 | 0.00 |
| S17 | 2.87 | 0.58 −2.80 −0.14 | 0.33 | 0.00 |
| S16 | 2.91 | −2.12 1.93 −0.45 | 0.57 | 0.00 |
| S34 | 3.34 | −1.07 0.73 3.08 | 0.01 | 0.00 |
| S14 | 3.50 | −2.23 −1.72 −2.08 | 0.25 | 0.00 |
| S31 | 3.60 | 1.68 −0.83 3.07 | 0.02 | 0.00 |
| F6 | 3.82 | −0.97 1.07 −3.53 | 0.09 | 0.00 |
| S21 | 4.05 | −1.07 −2.41 3.08 | 0.01 | 0.00 |
| Sb63 | 4.10 | −2.39 −3.32 −0.25 | 0.11 | 0.00 |
| F10 | 4.10 | 1.88 1.15 −3.46 | 0.00 | 0.00 |
| S39 | 4.17 | 3.28 2.55 −0.32 | 0.08 | 0.00 |
| S24 | 4.19 | 1.69 2.30 3.07 | 0.01 | 0.00 |
| S37 | 4.56 | 3.27 −2.18 −2.31 | 0.29 | 0.00 |

VASP's levels round the last filled one were these, in eV. The second spin's were the same.

```
 spin component 1
 k-point     1 :       0.1880    0.1870   -0.4580
  band No.  band energies     occupation
    244       3.0576      1.00000
    245       3.2637      1.00000
    246       3.3310      1.00000
    247       3.3869      1.00000
    248       3.4057      1.00000
    249       3.4364      1.00000
    250       5.1967      0.00000
    251       5.5347      0.00000
    252       5.6056      0.00000
    253       5.6257      0.00000
    254       5.6772      0.00000
    255       5.6948      0.00000
```

The mean potential at the atoms differs from the perfect cell's so that +0.094 eV is added to each, and the perfect cell's highest filled level, 3.543 eV, is taken away. The shares are from VASP's projections on the atoms.

| Band | Level (eV) | Filling | Atoms spanned | Largest shares |
|---|---|---|---|---|
| 249 | −0.01 | 1.00 | 29.6 | S16 10%, S36 6%, S39 6% |
| 250 | 1.75 | 0.00 | 8.2 | Sb69 19%, Sb62 16%, S16 15% |

E_defect − E_perfect = −1401.3569 − (−1409.9047) = 8.548 eV.

With the second sampling of k the same atoms gave this.

```
   1 F= -.14013719E+04 E0= -.14013719E+04  d E =-.955902E-31  mag=     0.0000
```

There the difference is −1401.3719 − (−1409.8923) = 8.520 eV. The error bar is √(0.027² + 0.003²), which is rounded to 0.03 eV.

Against the pure elements, with E_F = 0, E_f = 8.548 + (−7.878) = 0.67 ± 0.03 eV. It becomes 0.67 + (0.05) = 0.72 eV when fixed by the rival phases.

Another start, from the atoms of charge +1, ended at nearly the same energy, in 36 min of wall time on 16 CPU cores.

```
1 F= -.14013557E+04 E0= -.14013557E+04  d E =-.108179E-20
```

##### Its transition levels

Its lowest states cross where E_F = (0.67 − (0.22))/1 = 0.45 eV, from +1 to 0.

#### The S interstitial, from void 2

##### Charge 0, started with one Sb oxidised by two

VASP printed this energy after each step of the relaxation, in eV, and then these last iterations.

```
   1 F= -.14083444E+04 E0= -.14083442E+04  d E =-.350817E-03
   1 F= -.14110062E+04 E0= -.14110062E+04  d E =-.141101E+04
   2 F= -.14131397E+04 E0= -.14131397E+04  d E =-.141314E+04
   3 F= -.14147633E+04 E0= -.14147633E+04  d E =-.141476E+04
   4 F= -.14159468E+04 E0= -.14159468E+04  d E =-.141595E+04
   5 F= -.14165774E+04 E0= -.14165774E+04  d E =-.141658E+04
   6 F= -.14168979E+04 E0= -.14168979E+04  d E =-.141690E+04
   7 F= -.14170099E+04 E0= -.14170099E+04  d E =-.141701E+04
   8 F= -.14171091E+04 E0= -.14171091E+04  d E =-.141711E+04
   9 F= -.14171393E+04 E0= -.14171393E+04  d E =-.141714E+04
  10 F= -.14171815E+04 E0= -.14171815E+04  d E =-.141718E+04
  11 F= -.14171915E+04 E0= -.14171915E+04  d E =-.141719E+04
  12 F= -.14172166E+04 E0= -.14172166E+04  d E =-.141722E+04
  13 F= -.14172261E+04 E0= -.14172261E+04  d E =-.141723E+04
  14 F= -.14172348E+04 E0= -.14172348E+04  d E =-.141723E+04
  15 F= -.14172386E+04 E0= -.14172386E+04  d E =-.141724E+04
  16 F= -.14172404E+04 E0= -.14172404E+04  d E =-.141724E+04
  17 F= -.14172411E+04 E0= -.14172411E+04  d E =-.141724E+04
   1 F= -.14172417E+04 E0= -.14172417E+04  d E =-.849098E-16
   1 F= -.14171836E+04 E0= -.14171836E+04  d E =-.407092E-13
   1 F= -.14172417E+04 E0= -.14172417E+04  d E =-.369155E-16

       N       E                     dE             d eps       ncg     rms          rms(c)
...
DAV:   6    -0.141728935918E+04    0.11301E+00   -0.50795E-01   640   0.183E+00    0.392E+00
DAV:   7    -0.141725494573E+04    0.34413E-01   -0.17027E-01   648   0.808E-01    0.155E+00
DAV:   8    -0.141724233624E+04    0.12609E-01   -0.49935E-02   752   0.499E-01    0.982E-01
DAV:   9    -0.141724212176E+04    0.21448E-03   -0.15026E-02   592   0.263E-01    0.684E-01
DAV:  10    -0.141724181338E+04    0.30837E-03   -0.21807E-03   688   0.114E-01    0.482E-01
DAV:  11    -0.141724170924E+04    0.10414E-03   -0.12020E-03   528   0.104E-01
   1 F= -.14172417E+04 E0= -.14172417E+04  d E =-.369155E-16

  free  energy   TOTEN  =     -1417.24170924 eV
  energy  without entropy=    -1417.24170924  energy(sigma->0) =    -1417.24170924
```

It has 2 holes more than the nominal charges would give. It started from the atoms of charge −1, with that cation's neighbours drawn in. In 21 steps F fell by 8.90 eV, E0 ended at −1417.2417 eV, and the largest force ended at 0.049 eV/Å. Its electrons are even in number, and this run had no unpaired spins. The relaxation and the second sampling of k took 36 min of wall time on 16 CPU cores.

Its atoms are F 1 to 12, S 13 to 61, Sb 62 to 73 and W 74 to 85. These are the relaxed atoms nearest to the defect, and any others that moved far.

| Atom | From the defect (Å) | Offset x, y, z (Å) | Moved (Å) |
|---|---|---|---|
| S61 (the defect's) | 0.00 | 0.00 0.00 0.00 |  |
| S19 | 1.97 | 1.93 0.25 −0.31 | 0.46 |
| Sb65 | 2.96 | −0.10 −2.91 −0.53 | 0.12 |
| S16 | 3.16 | 0.20 3.14 −0.28 | 0.32 |
| S13 | 3.30 | 2.08 2.55 −0.17 | 0.19 |
| S56 | 3.34 | −1.51 −0.42 2.95 | 0.05 |
| S43 | 3.37 | −3.35 0.37 −0.11 | 0.17 |
| S14 | 3.39 | 0.16 −1.94 −2.77 | 0.60 |
| S35 | 3.42 | 1.26 1.16 2.96 | 0.04 |
| Sb64 | 3.75 | 2.49 −1.26 −2.51 | 0.38 |
| S22 | 3.76 | 1.25 −1.98 2.94 | 0.03 |
| S41 | 3.79 | −2.63 −2.68 −0.49 | 0.09 |
| Sb70 | 3.82 | −2.95 −0.92 −2.25 | 0.09 |
| S17 | 4.02 | 2.89 −2.75 −0.53 | 0.14 |

VASP's levels round the last filled one were these, in eV.

```
 k-point     1 :       0.1880    0.1870   -0.4580
  band No.  band energies     occupation
    250       3.3150      2.00000
    251       3.4622      2.00000
    252       3.5899      2.00000
    253       3.6111      2.00000
    254       3.6755      2.00000
    255       3.7326      2.00000
    256       5.4133      0.00000
    257       5.8146      0.00000
    258       5.8698      0.00000
    259       5.8888      0.00000
    260       5.9503      0.00000
    261       5.9911      0.00000
```

The mean potential at the atoms differs from the perfect cell's so that −0.107 eV is added to each, and the perfect cell's highest filled level, 3.543 eV, is taken away. The shares are from VASP's projections on the atoms.

| Band | Level (eV) | Filling | Atoms spanned | Largest shares |
|---|---|---|---|---|
| 255 | 0.08 | 1.00 | 12.4 | S61 23%, S40 9%, S37 8% |
| 256 | 1.76 | 0.00 | 6.9 | S19 25%, S13 25%, S16 8% |

E_defect − E_perfect = −1417.2417 − (−1409.9047) = −7.337 eV.

With the second sampling of k the same atoms gave this.

```
   1 F= -.14172198E+04 E0= -.14172198E+04  d E =-.402312E-21
```

There the difference is −1417.2198 − (−1409.8923) = −7.328 eV. The error bar is √(0.010² + 0.002²), which is rounded to 0.01 eV.

Against the pure elements, with E_F = 0, E_f = −7.337 − (−7.878) = 0.54 ± 0.01 eV. It becomes 0.54 − (0.05) = 0.49 eV when fixed by the rival phases.

Another start ended at nearly the same energy, in 56 min of wall time on 16 CPU cores.

```
1 F= -.14172372E+04 E0= -.14172372E+04  d E =-.755392E-13  mag=     0.0000
```

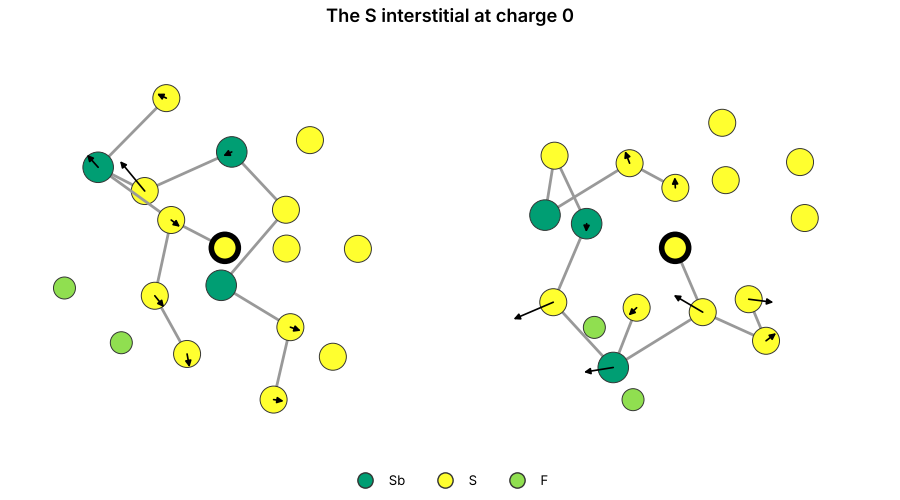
The relaxed atoms within 4.3 Å of the S interstitial at charge 0, in two views. The defect's own atom has a thick black ring. An arrow starts at an atom's new place and shows the move that brought it there, 2 times enlarged, where that is over 0.1 Å.

##### Charge −1

VASP printed this energy after each step of the relaxation, in eV, and then these last iterations.

```
   1 F= -.14113707E+04 E0= -.14113707E+04  d E =-.900166E-06  mag=     1.0000
   1 F= -.14117413E+04 E0= -.14117413E+04  d E =-.141174E+04  mag=     1.0000
   2 F= -.14119650E+04 E0= -.14119650E+04  d E =-.141196E+04  mag=     1.0000
   3 F= -.14121551E+04 E0= -.14121551E+04  d E =-.141216E+04  mag=     1.0000
   4 F= -.14122243E+04 E0= -.14122243E+04  d E =-.141222E+04  mag=     1.0000
   5 F= -.14122705E+04 E0= -.14122705E+04  d E =-.141227E+04  mag=     1.0000
   6 F= -.14122909E+04 E0= -.14122909E+04  d E =-.141229E+04  mag=     1.0000
   7 F= -.14123061E+04 E0= -.14123061E+04  d E =-.141231E+04  mag=     1.0000
   8 F= -.14123141E+04 E0= -.14123141E+04  d E =-.141231E+04  mag=     1.0000
   9 F= -.14123171E+04 E0= -.14123171E+04  d E =-.141232E+04  mag=     1.0000
  10 F= -.14123195E+04 E0= -.14123195E+04  d E =-.141232E+04  mag=     1.0000
  11 F= -.14123188E+04 E0= -.14123188E+04  d E =-.141232E+04  mag=     1.0000
  12 F= -.14115045E+04 E0= -.14115045E+04  d E =-.141150E+04  mag=     1.0000
  13 F= -.14123143E+04 E0= -.14123143E+04  d E =-.141231E+04  mag=     1.0000
  14 F= -.14123090E+04 E0= -.14123090E+04  d E =-.141231E+04  mag=     1.0000
  15 F= -.14123206E+04 E0= -.14123206E+04  d E =-.141232E+04  mag=     1.0000
  16 F= -.14123175E+04 E0= -.14123175E+04  d E =-.141232E+04  mag=     1.0000
   1 F= -.14123179E+04 E0= -.14123179E+04  d E =-.267829E-21  mag=     1.0000

       N       E                     dE             d eps       ncg     rms          rms(c)
DAV:   1    -0.141231790422E+04   -0.14123E+04   -0.49869E-05   560   0.127E-02    0.117E-02
DAV:   2    -0.141231790569E+04   -0.14755E-05   -0.16888E-05   560   0.703E-03    0.625E-03
DAV:   3    -0.141231790612E+04   -0.43106E-06   -0.72225E-06   560   0.413E-03
   1 F= -.14123179E+04 E0= -.14123179E+04  d E =-.267829E-21  mag=     1.0000

  free  energy   TOTEN  =     -1412.31790612 eV
  energy  without entropy=    -1412.31790612  energy(sigma->0) =    -1412.31790612
```

It has 1 hole more than the nominal charges would give. It started from PET-MAD's structure, with the bonds round one or two ions bent to hold the extra charge, slightly shaken. In 18 steps F fell by 0.95 eV, E0 ended at −1412.3179 eV, and the largest force ended at 0.091 eV/Å. The cell's moment is 1.00 μB. The relaxation and the second sampling of k took 67 min of wall time on 16 CPU cores.

Its atoms are F 1 to 12, S 13 to 61, Sb 62 to 73 and W 74 to 85. These are the relaxed atoms nearest to the defect, and any others that moved far or hold much spin, with the moments that VASP found in their spheres.

| Atom | From the defect (Å) | Offset x, y, z (Å) | Moved (Å) | Moment (μB) |
|---|---|---|---|---|
| S61 (the defect's) | 0.00 | 0.00 0.00 0.00 |  | 0.06 |
| S19 | 2.01 | 1.94 0.29 −0.42 | 0.38 | 0.15 |
| Sb65 | 2.75 | −0.25 −2.69 −0.54 | 0.19 | 0.02 |
| S16 | 3.31 | 0.03 3.27 −0.50 | 0.30 | 0.07 |
| S14 | 3.34 | 0.03 −1.79 −2.82 | 0.57 | 0.00 |
| S35 | 3.34 | 1.09 1.28 2.89 | 0.03 | 0.00 |
| S56 | 3.35 | −1.68 −0.31 2.88 | 0.03 | 0.00 |
| S43 | 3.51 | −3.45 0.59 −0.13 | 0.15 | 0.00 |
| S22 | 3.60 | 1.08 −1.88 2.87 | 0.02 | 0.00 |
| Sb64 | 3.61 | 2.36 −1.15 −2.47 | 0.31 | 0.00 |
| S13 | 3.74 | 1.96 3.19 −0.06 | 0.71 | 0.26 |
| S41 | 3.77 | −2.77 −2.51 −0.49 | 0.11 | 0.00 |
| Sb70 | 3.89 | −3.09 −0.76 −2.23 | 0.16 | 0.00 |
| S17 | 4.03 | 2.74 −2.89 −0.66 | 0.36 | 0.03 |

VASP's levels round the last filled one were these, in eV.

```
 spin component 1
 k-point     1 :       0.1880    0.1870   -0.4580
  band No.  band energies     occupation
    251       3.4479      1.00000
    252       3.4871      1.00000
    253       3.5247      1.00000
    254       3.7863      1.00000
    255       3.9155      1.00000
    256       4.6005      1.00000
    257       5.7108      0.00000
    258       5.7376      0.00000
    259       5.7670      0.00000
    260       5.8177      0.00000
    261       5.8459      0.00000
    262       5.8586      0.00000
 spin component 2
 k-point     1 :       0.1880    0.1870   -0.4580
  band No.  band energies     occupation
    250       3.3862      1.00000
    251       3.4599      1.00000
    252       3.5213      1.00000
    253       3.6384      1.00000
    254       3.8566      1.00000
    255       4.1772      1.00000
    256       5.2136      0.00000
    257       5.7136      0.00000
    258       5.7394      0.00000
    259       5.7699      0.00000
    260       5.8206      0.00000
    261       5.8497      0.00000
```

The mean potential at the atoms differs from the perfect cell's so that −0.109 eV is added to each, and the perfect cell's highest filled level, 3.543 eV, is taken away. The shares are from VASP's projections on the atoms.

| Spin | Band | Level (eV) | Filling | Atoms spanned | Largest shares |
|---|---|---|---|---|---|
| up | 254 | 0.13 | 1.00 | 10.2 | S61 26%, S40 9%, S19 7% |
| up | 255 | 0.26 | 1.00 | 11.3 | S40 19%, S61 12%, S37 11% |
| up | 256 | 0.95 | 1.00 | 6.8 | S19 23%, S13 22%, S61 16% |
| up | 257 | 2.06 | 0.00 | 28.7 | W79 8%, W77 7%, W82 6% |
| down | 254 | 0.20 | 1.00 | 9.8 | S40 21%, S61 15%, S52 12% |
| down | 255 | 0.52 | 1.00 | 8.1 | S61 25%, S19 15%, S13 14% |
| down | 256 | 1.56 | 0.00 | 6 | S13 33%, S19 19%, S16 11% |

VASP's potentials at the atoms were these, in eV.

```
       1 -80.0972       2 -80.1488       3 -79.8356       4 -80.0952       5 -79.9590
       6 -80.0464       7 -79.9584       8 -79.8304       9 -80.1292      10 -80.0944
      11 -79.9762      12 -80.2274      13 -89.9460      14 -89.8743      15 -90.6680
      16 -91.2840      17 -89.8844      18 -90.2981      19 -90.4027      20 -91.2298
      21 -90.9201      22 -90.8931      23 -90.8985      24 -90.9354      25 -90.8866
      26 -90.8971      27 -91.4355      28 -90.7844      29 -90.2979      30 -91.3728
      31 -90.8831      32 -90.8843      33 -90.9075      34 -90.9561      35 -90.8418
      36 -90.9274      37 -91.0521      38 -89.9489      39 -90.6953      40 -90.9543
      41 -90.0020      42 -90.3145      43 -90.4159      44 -91.1940      45 -90.9117
      46 -90.9021      47 -90.9015      48 -90.9264      49 -90.8798      50 -90.9104
      51 -91.4505      52 -90.4067      53 -90.2838      54 -91.3657      55 -90.8977
      56 -90.8615      57 -90.9034      58 -90.9640      59 -90.8902      60 -90.9241
      61 -89.9253      62 -94.6110      63 -94.3675      64 -93.9114      65 -93.9688
      66 -94.4195      67 -94.7726      68 -94.8605      69 -94.3782      70 -94.0381
      71 -94.1375      72 -94.4213      73 -94.8423      74 -47.7948      75 -47.7735
      76 -47.7792      77 -47.8241      78 -47.7961      79 -47.8114      80 -47.7981
      81 -47.8074      82 -47.7937      83 -47.8032      84 -47.7972      85 -47.8023
```

The point-charge model gives +0.100 eV for the images. Beyond 5.45 Å the 56 far atoms' potentials differ from the model's by −0.154 V, with a scatter of 0.120 V. So E_corr = 0.100 − (−1)(−0.154) = −0.054 eV.

E_defect − E_perfect = −1412.3179 − (−1409.9047) = −2.413 eV.

With the second sampling of k the same atoms gave this.

```
   1 F= -.14123111E+04 E0= -.14123111E+04  d E =-.896652E-14  mag=     1.0000
```

There the difference is −1412.3111 − (−1409.8923) = −2.419 eV. The error bar is √(0.006² + 0.120² + 0.009²), which is rounded to 0.12 eV.

Against the pure elements, with E_F = 0, E_f = −2.413 + (−0.054) − (−7.878) + (−1)(3.355) = 2.06 ± 0.12 eV. It becomes 2.06 − (0.05) = 2.00 eV when fixed by the rival phases.

##### Charge −2, started in void 2, away from the host's anions

VASP printed this energy after each step of the relaxation, in eV, and then these last iterations.

```
   1 F= -.14050254E+04 E0= -.14050254E+04  d E =-.120813E-05
   1 F= -.14062789E+04 E0= -.14062789E+04  d E =-.140628E+04
   2 F= -.14065499E+04 E0= -.14065499E+04  d E =-.140655E+04
   3 F= -.14067023E+04 E0= -.14067023E+04  d E =-.140670E+04
   4 F= -.14068758E+04 E0= -.14068758E+04  d E =-.140688E+04
   5 F= -.14069526E+04 E0= -.14069526E+04  d E =-.140695E+04
   6 F= -.14069934E+04 E0= -.14069934E+04  d E =-.140699E+04
   7 F= -.14070275E+04 E0= -.14070275E+04  d E =-.140703E+04
   8 F= -.14070490E+04 E0= -.14070490E+04  d E =-.140705E+04
   9 F= -.14070609E+04 E0= -.14070609E+04  d E =-.140706E+04
  10 F= -.14070706E+04 E0= -.14070706E+04  d E =-.140707E+04
  11 F= -.14070823E+04 E0= -.14070823E+04  d E =-.140708E+04
  12 F= -.14070944E+04 E0= -.14070944E+04  d E =-.140709E+04
  13 F= -.14070961E+04 E0= -.14070961E+04  d E =-.140710E+04
  14 F= -.14071250E+04 E0= -.14071250E+04  d E =-.140712E+04
  15 F= -.14071725E+04 E0= -.14071725E+04  d E =-.140717E+04
  16 F= -.14072111E+04 E0= -.14072111E+04  d E =-.140721E+04
  17 F= -.14072498E+04 E0= -.14072498E+04  d E =-.140725E+04
  18 F= -.14072802E+04 E0= -.14072802E+04  d E =-.140728E+04
  19 F= -.14072726E+04 E0= -.14072726E+04  d E =-.140727E+04
  20 F= -.14072876E+04 E0= -.14072876E+04  d E =-.140729E+04
  21 F= -.14072921E+04 E0= -.14072921E+04  d E =-.140729E+04
  22 F= -.14073204E+04 E0= -.14073204E+04  d E =-.140732E+04
  23 F= -.14073242E+04 E0= -.14073242E+04  d E =-.140732E+04
  24 F= -.14073302E+04 E0= -.14073302E+04  d E =-.140733E+04
  25 F= -.14073362E+04 E0= -.14073362E+04  d E =-.140734E+04
  26 F= -.14073445E+04 E0= -.14073445E+04  d E =-.140734E+04
  27 F= -.14073567E+04 E0= -.14073567E+04  d E =-.140736E+04
  28 F= -.14073715E+04 E0= -.14073715E+04  d E =-.140737E+04
  29 F= -.14073873E+04 E0= -.14073873E+04  d E =-.140739E+04
  30 F= -.14074011E+04 E0= -.14074011E+04  d E =-.140740E+04
  31 F= -.14074114E+04 E0= -.14074114E+04  d E =-.140741E+04
  32 F= -.14074280E+04 E0= -.14074280E+04  d E =-.140743E+04
  33 F= -.14074347E+04 E0= -.14074347E+04  d E =-.140743E+04
  34 F= -.14074419E+04 E0= -.14074419E+04  d E =-.140744E+04
  35 F= -.14074471E+04 E0= -.14074471E+04  d E =-.140745E+04
  36 F= -.14074538E+04 E0= -.14074538E+04  d E =-.140745E+04
  37 F= -.14074594E+04 E0= -.14074594E+04  d E =-.140746E+04
  38 F= -.14074663E+04 E0= -.14074663E+04  d E =-.140747E+04
  39 F= -.14074749E+04 E0= -.14074749E+04  d E =-.140747E+04
  40 F= -.14074833E+04 E0= -.14074833E+04  d E =-.140748E+04
  41 F= -.14074899E+04 E0= -.14074899E+04  d E =-.140749E+04
  42 F= -.14074891E+04 E0= -.14074891E+04  d E =-.140749E+04
  43 F= -.14075011E+04 E0= -.14075011E+04  d E =-.140750E+04
  44 F= -.14075047E+04 E0= -.14075047E+04  d E =-.140750E+04
  45 F= -.14075074E+04 E0= -.14075074E+04  d E =-.140751E+04
  46 F= -.14075093E+04 E0= -.14075093E+04  d E =-.140751E+04
   1 F= -.14075115E+04 E0= -.14075115E+04  d E =-.102914E-27
   1 F= -.14074774E+04 E0= -.14074774E+04  d E =-.119186E-14
   1 F= -.14075127E+04 E0= -.14075127E+04  d E =-.218753E-29

       N       E                     dE             d eps       ncg     rms          rms(c)
...
DAV:   7    -0.140751557057E+04    0.72292E-01   -0.22158E-01   608   0.104E+00    0.131E+00
DAV:   8    -0.140751338545E+04    0.21851E-02   -0.73089E-02   608   0.545E-01    0.957E-01
DAV:   9    -0.140751274939E+04    0.63606E-03   -0.11441E-02   680   0.271E-01    0.561E-01
DAV:  10    -0.140751288637E+04   -0.13697E-03   -0.21301E-03   568   0.919E-02    0.406E-01
DAV:  11    -0.140751259139E+04    0.29498E-03   -0.18555E-03   576   0.131E-01    0.257E-01
DAV:  12    -0.140751267077E+04   -0.79384E-04   -0.15755E-03   488   0.101E-01
   1 F= -.14075127E+04 E0= -.14075127E+04  d E =-.218753E-29

  free  energy   TOTEN  =     -1407.51267077 eV
  energy  without entropy=    -1407.51267077  energy(sigma->0) =    -1407.51267077
```

At this charge every ion could keep its nominal one. It started from the perfect crystal's positions, slightly shaken. In 50 steps F fell by 2.49 eV, E0 ended at −1407.5127 eV, and the largest force ended at 0.066 eV/Å. Its electrons are even in number, and this run had no unpaired spins. The relaxation and the second sampling of k took 75 min of wall time on 16 CPU cores.

Its atoms are F 1 to 12, S 13 to 61, Sb 62 to 73 and W 74 to 85. These are the relaxed atoms nearest to the defect, and any others that moved far.

| Atom | From the defect (Å) | Offset x, y, z (Å) | Moved (Å) |
|---|---|---|---|
| S61 (the defect's) | 0.00 | 0.00 0.00 0.00 |  |
| Sb65 | 2.41 | 1.18 −2.09 −0.25 | 1.18 |
| Sb70 | 2.62 | −1.51 −0.83 −1.97 | 0.54 |
| S56 | 3.23 | 0.41 −0.90 3.08 | 0.28 |
| S37 | 3.29 | −2.60 2.02 0.05 | 1.13 |
| S16 | 3.33 | 1.68 2.87 −0.14 | 0.36 |
| S41 | 3.33 | −1.06 −3.06 −0.77 | 0.55 |
| S43 | 3.50 | −3.41 0.25 −0.75 | 2.18 |
| S14 | 3.52 | 1.83 −1.56 −2.58 | 0.36 |
| F4 | 3.75 | 0.44 1.48 −3.42 | 0.16 |
| S49 | 3.80 | 0.42 2.25 3.04 | 0.27 |
| S19 | 3.88 | 3.86 0.31 −0.04 | 0.30 |
| S59 | 3.89 | −2.33 0.66 3.04 | 0.29 |
| S13 | 4.37 | 3.69 2.34 −0.06 | 0.34 |
| F12 | 4.61 | −2.38 1.64 −3.59 | 0.33 |
| S28 | 4.75 | 1.52 4.16 −1.72 | 0.30 |
| Sb64 | 4.82 | 4.17 −0.99 −2.21 | 0.30 |
| F6 | 4.89 | 3.14 1.65 −3.37 | 0.34 |
| F8 | 5.05 | −0.33 −3.41 −3.71 | 0.75 |
| S38 | 5.07 | −3.78 −2.07 −2.68 | 0.58 |
| Sb71 | 5.14 | −4.10 −3.05 −0.52 | 0.36 |
| Sb68 | 5.22 | −1.22 3.93 −3.21 | 0.45 |
| S40 | 5.29 | −3.99 3.46 −0.20 | 0.89 |
| Sb67 | 5.40 | 1.78 1.83 −4.76 | 0.47 |

VASP's levels round the last filled one were these, in eV.

```
 k-point     1 :       0.1880    0.1870   -0.4580
  band No.  band energies     occupation
    251       3.5211      2.00000
    252       3.6761      2.00000
    253       3.7552      2.00000
    254       3.9515      2.00000
    255       4.0250      2.00000
    256       4.1125      2.00000
    257       5.5317      0.00000
    258       5.5415      0.00000
    259       5.5585      0.00000
    260       5.5744      0.00000
    261       5.5826      0.00000
    262       5.5934      0.00000
```

The mean potential at the atoms differs from the perfect cell's so that −0.099 eV is added to each, and the perfect cell's highest filled level, 3.543 eV, is taken away. The shares are from VASP's projections on the atoms.

| Band | Level (eV) | Filling | Atoms spanned | Largest shares |
|---|---|---|---|---|
| 253 | 0.11 | 1.00 | 14.3 | S43 15%, S37 10%, S52 8% |
| 254 | 0.31 | 1.00 | 10.4 | S61 23%, S14 11%, S19 9% |
| 255 | 0.38 | 1.00 | 10.6 | S52 18%, S40 12%, S61 12% |
| 256 | 0.47 | 1.00 | 9.5 | S61 22%, S16 15%, S38 10% |
| 257 | 1.89 | 0.00 | 20 | W82 9%, W80 9%, W77 8% |
| 258 | 1.90 | 0.00 | 21.2 | W80 9%, W79 8%, W76 7% |
| 259 | 1.92 | 0.00 | 16.6 | W76 13%, W75 10%, W84 10% |
| 260 | 1.93 | 0.00 | 17.7 | W78 12%, W85 11%, W75 9% |
| 261 | 1.94 | 0.00 | 14.9 | W79 14%, W81 10%, W75 8% |
| 262 | 1.95 | 0.00 | 13.9 | W77 11%, W83 10%, W81 10% |

VASP's potentials at the atoms were these, in eV.

```
       1 -79.7308       2 -79.7453       3 -79.4191       4 -79.8708       5 -79.8072
       6 -79.9133       7 -79.8516       8 -79.6356       9 -79.9150      10 -79.7661
      11 -79.7627      12 -80.0729      13 -90.8774      14 -89.3357      15 -90.6899
      16 -90.8568      17 -89.5828      18 -90.2303      19 -90.1448      20 -91.1677
      21 -91.1749      22 -91.1539      23 -91.1694      24 -91.2087      25 -91.1585
      26 -91.1866      27 -91.4618      28 -90.4957      29 -90.2462      30 -91.3759
      31 -91.1607      32 -91.1482      33 -91.1822      34 -91.2222      35 -91.1435
      36 -91.2187      37 -90.8777      38 -89.2798      39 -90.6580      40 -90.9220
      41 -89.5741      42 -90.1408      43 -90.0147      44 -91.1303      45 -91.1954
      46 -91.1604      47 -91.1757      48 -91.1785      49 -91.1514      50 -91.1893
      51 -91.4706      52 -89.8704      53 -90.2790      54 -91.3693      55 -91.1642
      56 -91.1579      57 -91.1938      58 -91.2188      59 -91.1214      60 -91.2140
      61 -88.8957      62 -94.3885      63 -94.3486      64 -93.6592      65 -93.5537
      66 -94.3712      67 -94.6702      68 -94.5399      69 -94.3593      70 -93.6382
      71 -93.6742      72 -94.3834      73 -94.6421      74 -48.0269      75 -48.0701
      76 -48.0679      77 -48.0831      78 -48.0606      79 -48.0780      80 -48.0658
      81 -48.0721      82 -48.0781      83 -48.0597      84 -48.0641      85 -48.0744
```

The point-charge model gives +0.400 eV for the images. Beyond 5.45 Å the 51 far atoms' potentials differ from the model's by −0.238 V, with a scatter of 0.351 V. So E_corr = 0.400 − (−2)(−0.238) = −0.075 eV.

E_defect − E_perfect = −1407.5127 − (−1409.9047) = 2.392 eV.

With the second sampling of k the same atoms gave this.

```
   1 F= -.14074927E+04 E0= -.14074927E+04  d E =-.231790E-26
```

There the difference is −1407.4927 − (−1409.8923) = 2.400 eV. The error bar is √(0.008² + 0.701² + 0.003²), which is rounded to 0.70 eV.

Against the pure elements, with E_F = 0, E_f = 2.392 + (−0.075) − (−7.878) + (−2)(3.355) = 3.49 ± 0.70 eV. It becomes 3.49 − (0.05) = 3.43 eV when fixed by the rival phases.

##### Charge −2, another start

VASP printed this energy after each step of the relaxation, in eV, and then these last iterations.

```
   1 F= -.14055309E+04 E0= -.14055296E+04  d E =-.270352E-02
   1 F= -.14059734E+04 E0= -.14059734E+04  d E =-.140597E+04
   2 F= -.14064655E+04 E0= -.14064655E+04  d E =-.140647E+04
   3 F= -.14067396E+04 E0= -.14067396E+04  d E =-.140674E+04
   4 F= -.14070054E+04 E0= -.14070054E+04  d E =-.140701E+04
   5 F= -.14071451E+04 E0= -.14071451E+04  d E =-.140715E+04
   6 F= -.14072273E+04 E0= -.14072273E+04  d E =-.140723E+04
   7 F= -.14072932E+04 E0= -.14072932E+04  d E =-.140729E+04
   8 F= -.14073298E+04 E0= -.14073298E+04  d E =-.140733E+04
   9 F= -.14073467E+04 E0= -.14073467E+04  d E =-.140735E+04
  10 F= -.14073586E+04 E0= -.14073586E+04  d E =-.140736E+04
  11 F= -.14073663E+04 E0= -.14073663E+04  d E =-.140737E+04
  12 F= -.14073711E+04 E0= -.14073711E+04  d E =-.140737E+04
  13 F= -.14073754E+04 E0= -.14073754E+04  d E =-.140738E+04
  14 F= -.14073789E+04 E0= -.14073789E+04  d E =-.140738E+04
  15 F= -.14073814E+04 E0= -.14073814E+04  d E =-.140738E+04
  16 F= -.14073813E+04 E0= -.14073813E+04  d E =-.140738E+04
  17 F= -.14073834E+04 E0= -.14073834E+04  d E =-.140738E+04
   1 F= -.14073851E+04 E0= -.14073851E+04  d E =-.128550E-22
   1 F= -.14073132E+04 E0= -.14073132E+04  d E =-.408921E-12
   1 F= -.14073832E+04 E0= -.14073832E+04  d E =-.267278E-28

       N       E                     dE             d eps       ncg     rms          rms(c)
...
DAV:   7    -0.140741210115E+04    0.79867E-02   -0.34924E-01   592   0.121E+00    0.170E+00
DAV:   8    -0.140738182481E+04    0.30276E-01   -0.10706E-01   736   0.100E+00    0.842E-01
DAV:   9    -0.140738376358E+04   -0.19388E-02   -0.62696E-02   584   0.545E-01    0.633E-01
DAV:  10    -0.140738349800E+04    0.26559E-03   -0.39205E-03   616   0.167E-01    0.445E-01
DAV:  11    -0.140738332594E+04    0.17206E-03   -0.25721E-03   520   0.130E-01    0.256E-01
DAV:  12    -0.140738323624E+04    0.89698E-04   -0.66514E-04   424   0.674E-02
   1 F= -.14073832E+04 E0= -.14073832E+04  d E =-.267278E-28

  free  energy   TOTEN  =     -1407.38323624 eV
  energy  without entropy=    -1407.38323624  energy(sigma->0) =    -1407.38323624
```

At this charge every ion could keep its nominal one. It started from PET-MAD's structure, slightly shaken. In 21 steps F fell by 1.85 eV, E0 ended at −1407.3832 eV, and the largest force ended at 0.071 eV/Å. Its electrons are even in number, and this run had no unpaired spins. The relaxation and the second sampling of k took 35 min of wall time on 16 CPU cores.

Its atoms are F 1 to 12, S 13 to 61, Sb 62 to 73 and W 74 to 85. These are the relaxed atoms nearest to the defect, and any others that moved far.

| Atom | From the defect (Å) | Offset x, y, z (Å) | Moved (Å) |
|---|---|---|---|
| S61 (the defect's) | 0.00 | 0.00 0.00 0.00 |  |
| S19 | 2.04 | 1.90 0.57 −0.43 | 0.58 |
| Sb65 | 2.61 | 0.02 −2.58 −0.45 | 0.17 |
| S14 | 3.32 | 0.39 −1.78 −2.77 | 0.85 |
| S56 | 3.37 | −1.58 −0.03 2.98 | 0.10 |
| Sb70 | 3.41 | −2.73 −0.44 −2.01 | 0.36 |
| S41 | 3.42 | −2.49 −2.30 −0.40 | 0.18 |
| S43 | 3.42 | −3.32 0.82 0.08 | 0.23 |
| S35 | 3.56 | 1.19 1.55 2.97 | 0.09 |
| S16 | 3.57 | 0.56 3.51 −0.35 | 0.52 |
| S22 | 3.58 | 1.19 −1.60 2.97 | 0.09 |
| Sb64 | 3.59 | 2.61 −0.89 −2.30 | 0.29 |
| S17 | 4.07 | 3.03 −2.66 −0.53 | 0.42 |
| F4 | 4.08 | −1.05 1.97 −3.42 | 0.29 |
| F6 | 4.31 | 1.57 1.66 −3.66 | 0.33 |
| S13 | 4.56 | 2.48 3.82 0.18 | 1.15 |
| S38 | 5.79 | −5.16 −1.05 −2.41 | 0.32 |
| F2 | 5.85 | 3.31 −3.21 −3.59 | 0.54 |

VASP's levels round the last filled one were these, in eV.

```
 k-point     1 :       0.1880    0.1870   -0.4580
  band No.  band energies     occupation
    251       3.4493      2.00000
    252       3.5892      2.00000
    253       3.8499      2.00000
    254       3.9878      2.00000
    255       4.4764      2.00000
    256       4.7884      2.00000
    257       5.6162      0.00000
    258       5.6317      0.00000
    259       5.6682      0.00000
    260       5.7124      0.00000
    261       5.7355      0.00000
    262       5.7487      0.00000
```

The mean potential at the atoms differs from the perfect cell's so that −0.116 eV is added to each, and the perfect cell's highest filled level, 3.543 eV, is taken away. The shares are from VASP's projections on the atoms.

| Band | Level (eV) | Filling | Atoms spanned | Largest shares |
|---|---|---|---|---|
| 253 | 0.19 | 1.00 | 5.2 | S13 41%, S61 10%, S28 7% |
| 254 | 0.33 | 1.00 | 8.1 | S40 27%, S37 14%, S52 12% |
| 255 | 0.82 | 1.00 | 4.9 | S19 35%, S61 26%, S52 8% |
| 256 | 1.13 | 1.00 | 3.5 | S13 46%, S16 26%, W76 3% |
| 257 | 1.96 | 0.00 | 26 | W77 9%, W79 8%, W81 7% |
| 258 | 1.97 | 0.00 | 26.8 | W83 7%, W84 7%, W85 7% |
| 259 | 2.01 | 0.00 | 24.1 | W80 10%, W77 8%, W81 7% |
| 260 | 2.05 | 0.00 | 20 | W75 10%, W85 9%, W78 8% |

VASP's potentials at the atoms were these, in eV.

```
       1 -80.1211       2 -80.0704       3 -79.6180       4 -80.0721       5 -79.8906
       6 -80.0085       7 -79.8139       8 -79.6612       9 -80.0719      10 -80.0376
      11 -79.9627      12 -80.2453      13 -88.9440      14 -89.6432      15 -90.7939
      16 -90.5597      17 -89.6110      18 -90.4042      19 -89.7655      20 -91.3079
      21 -91.0001      22 -91.0079      23 -91.0417      24 -91.0673      25 -90.9679
      26 -91.0189      27 -91.5776      28 -90.5406      29 -90.4187      30 -91.4933
      31 -90.9296      32 -90.9992      33 -91.0329      34 -91.0924      35 -90.9591
      36 -91.0488      37 -90.8215      38 -89.6278      39 -90.8135      40 -90.7412
      41 -89.8261      42 -90.4392      43 -90.2656      44 -91.2681      45 -91.0048
      46 -91.0130      47 -91.0334      48 -91.0571      49 -90.9739      50 -91.0397
      51 -91.5782      52 -90.1454      53 -90.4049      54 -91.4943      55 -91.0084
      56 -90.9642      57 -91.0288      58 -91.0953      59 -91.0077      60 -91.0442
      61 -89.7805      62 -94.4562      63 -94.5041      64 -93.6321      65 -93.7318
      66 -94.5368      67 -94.7617      68 -94.8903      69 -94.5257      70 -93.7790
      71 -93.8668      72 -94.5444      73 -94.8570      74 -47.8907      75 -47.8840
      76 -47.8450      77 -47.9426      78 -47.9085      79 -47.9127      80 -47.9080
      81 -47.9177      82 -47.9046      83 -47.9083      84 -47.8866      85 -47.9109
```

The point-charge model gives +0.400 eV for the images. Beyond 5.45 Å the 57 far atoms' potentials differ from the model's by −0.184 V, with a scatter of 0.211 V. So E_corr = 0.400 − (−2)(−0.184) = +0.032 eV.

E_defect − E_perfect = −1407.3832 − (−1409.9047) = 2.521 eV.

With the second sampling of k the same atoms gave this.

```
   1 F= -.14073753E+04 E0= -.14073753E+04  d E =-.166516E-34
```

There the difference is −1407.3753 − (−1409.8923) = 2.517 eV. The error bar is √(0.004² + 0.422² + 0.004²), which is rounded to 0.42 eV.

Against the pure elements, with E_F = 0, E_f = 2.521 + (0.032) − (−7.878) + (−2)(3.355) = 3.72 ± 0.42 eV. It becomes 3.72 − (0.05) = 3.67 eV when fixed by the rival phases. The first start shown for this charge has a formation energy lower by 0.236 eV, and that one counts.

##### Its transition levels

Its lowest states cross where E_F = (3.49 − (0.54))/2 = 1.47 eV, from 0 to −2.

#### The S-on-Sb antisite, on site Sb4

##### Charge +3

VASP printed this energy after each step of the relaxation, in eV, and then these last iterations.

```
   1 F= -.13996757E+04 E0= -.13996704E+04  d E =-.105793E-01
   1 F= -.14006433E+04 E0= -.14006392E+04  d E =-.140064E+04
   2 F= -.14011364E+04 E0= -.14011343E+04  d E =-.140114E+04
   3 F= -.14014060E+04 E0= -.14014042E+04  d E =-.140141E+04
   4 F= -.14014595E+04 E0= -.14014580E+04  d E =-.140146E+04
   5 F= -.14015274E+04 E0= -.14015262E+04  d E =-.140153E+04
   6 F= -.14015432E+04 E0= -.14015419E+04  d E =-.140154E+04
   7 F= -.14015556E+04 E0= -.14015548E+04  d E =-.140156E+04
   8 F= -.14015638E+04 E0= -.14015631E+04  d E =-.140156E+04
   9 F= -.14015665E+04 E0= -.14015660E+04  d E =-.140157E+04
  10 F= -.14015691E+04 E0= -.14015686E+04  d E =-.140157E+04
  11 F= -.14015705E+04 E0= -.14015700E+04  d E =-.140157E+04
   1 F= -.14015711E+04 E0= -.14015707E+04  d E =-.840267E-03
   1 F= -.14014226E+04 E0= -.14014225E+04  d E =-.153417E-03
   1 F= -.14015710E+04 E0= -.14015706E+04  d E =-.874887E-03

       N       E                     dE             d eps       ncg     rms          rms(c)
...
DAV:  12    -0.140156999215E+04    0.12857E-01   -0.13685E-01   728   0.340E-01    0.525E-01
DAV:  13    -0.140157274104E+04   -0.27489E-02   -0.24608E-02   576   0.198E-01    0.406E-01
DAV:  14    -0.140157162107E+04    0.11200E-02   -0.42644E-02   712   0.167E-01    0.279E-01
DAV:  15    -0.140157116193E+04    0.45914E-03   -0.11100E-02   576   0.110E-01    0.130E-01
DAV:  16    -0.140157103455E+04    0.12738E-03   -0.26132E-03   392   0.626E-02    0.774E-02
DAV:  17    -0.140157104491E+04   -0.10357E-04   -0.32927E-04   320   0.277E-02
   1 F= -.14015710E+04 E0= -.14015706E+04  d E =-.874887E-03

  free  energy   TOTEN  =     -1401.57104491 eV
  energy  without entropy=    -1401.57017002  energy(sigma->0) =    -1401.57060746
```

It started from the perfect crystal's positions, slightly shaken. In 15 steps F fell by 1.90 eV, E0 ended at −1401.5706 eV, and the largest force ended at 0.039 eV/Å. Its electrons are even in number, and this run had no unpaired spins. The relaxation and the second sampling of k took 35 min of wall time on 16 CPU cores.

Its atoms are F 1 to 12, S 13 to 61, Sb 62 to 72 and W 73 to 84. These are the relaxed atoms nearest to the defect, and any others that moved far.

| Atom | From the defect (Å) | Offset x, y, z (Å) | Moved (Å) |
|---|---|---|---|
| S37 (the defect's) | 0.00 | 0.00 0.00 0.00 | 0.41 |
| S14 | 2.04 | 0.38 1.08 −1.68 | 0.13 |
| S42 | 2.04 | −2.02 0.16 0.22 | 0.31 |
| S53 | 2.51 | 0.40 −2.19 −1.15 | 0.20 |
| S17 | 3.22 | 3.21 −0.03 0.24 | 0.04 |
| Sb69 | 3.66 | −2.67 1.86 −1.68 | 0.20 |
| Sb64 | 3.75 | 2.96 1.68 −1.56 | 0.05 |
| F8 | 3.81 | −2.37 −0.86 −2.86 | 0.06 |
| S21 | 3.84 | −1.10 −0.88 3.57 | 0.02 |
| S41 | 3.85 | 0.46 −3.82 −0.07 | 0.29 |
| S22 | 4.00 | 1.66 0.71 3.57 | 0.01 |
| S19 | 4.13 | 2.70 3.08 0.52 | 0.04 |
| S44 | 4.32 | −2.88 3.18 0.49 | 0.11 |
| S57 | 4.36 | −1.09 2.27 3.56 | 0.01 |

VASP's levels round the last filled one were these, in eV.

```
 k-point     1 :       0.1880    0.1870   -0.4580
  band No.  band energies     occupation
    246       3.0731      2.00000
    247       3.1370      2.00000
    248       3.1549      2.00000
    249       3.3149      2.00000
    250       3.3978      2.00000
    251       3.4624      1.98921
    252       3.5345      0.01079
    253       4.4824      0.00000
    254       5.4142      0.00000
    255       5.5310      0.00000
    256       5.6894      0.00000
    257       5.7183      0.00000
```

The mean potential at the atoms differs from the perfect cell's so that +0.146 eV is added to each, and the perfect cell's highest filled level, 3.543 eV, is taken away. The shares are from VASP's projections on the atoms.

| Band | Level (eV) | Filling | Atoms spanned | Largest shares |
|---|---|---|---|---|
| 251 | 0.07 | 0.99 | 13.5 | S55 18%, S27 14%, S15 6% |
| 252 | 0.14 | 0.01 | 32.5 | S30 6%, S52 6%, S27 5% |
| 253 | 1.09 | 0.00 | 5 | S53 30%, S37 28%, S41 15% |
| 254 | 2.02 | 0.00 | 9.7 | S37 18%, Sb64 15%, S42 14% |

The orbital that holds the hole, or part of it, spans 32.5 atoms and lies near the valence band's edge, so the hole has gone to the band. From this start the defect doesn't localise that carrier, so this isn't counted as a charge state of its own. The carrier is taken as free, which leaves out any weaker binding.

##### Charge +2

VASP printed this energy after each step of the relaxation, in eV, and then these last iterations.

```
   1 F= -.13962625E+04 E0= -.13962610E+04  d E =-.315035E-02  mag=     1.0000
   1 F= -.13971637E+04 E0= -.13971630E+04  d E =-.139716E+04  mag=     1.0000
   2 F= -.13976881E+04 E0= -.13976876E+04  d E =-.139769E+04  mag=     1.0000
   3 F= -.13978595E+04 E0= -.13978592E+04  d E =-.139786E+04  mag=     1.0000
   4 F= -.13979735E+04 E0= -.13979732E+04  d E =-.139797E+04  mag=     1.0000
   5 F= -.13980110E+04 E0= -.13980107E+04  d E =-.139801E+04  mag=     1.0000
   6 F= -.13979203E+04 E0= -.13979201E+04  d E =-.139792E+04  mag=     1.0000
   7 F= -.13980383E+04 E0= -.13980381E+04  d E =-.139804E+04  mag=     1.0000
   8 F= -.13980429E+04 E0= -.13980426E+04  d E =-.139804E+04  mag=     1.0000
   9 F= -.13980313E+04 E0= -.13980311E+04  d E =-.139803E+04  mag=     1.0000
  10 F= -.13980485E+04 E0= -.13980483E+04  d E =-.139805E+04  mag=     1.0000
  11 F= -.13979382E+04 E0= -.13979380E+04  d E =-.139794E+04  mag=     1.0000
  12 F= -.13980505E+04 E0= -.13980503E+04  d E =-.139805E+04  mag=     1.0000
  13 F= -.13980524E+04 E0= -.13980523E+04  d E =-.139805E+04  mag=     1.0000
  14 F= -.13980060E+04 E0= -.13980059E+04  d E =-.139801E+04  mag=     1.0000
  15 F= -.13980512E+04 E0= -.13980511E+04  d E =-.139805E+04  mag=     1.0000
  16 F= -.13980274E+04 E0= -.13980273E+04  d E =-.139803E+04  mag=     1.0000
  17 F= -.13980494E+04 E0= -.13980492E+04  d E =-.139805E+04  mag=     1.0000
   1 F= -.13980525E+04 E0= -.13980524E+04  d E =-.193630E-03  mag=     1.0000

       N       E                     dE             d eps       ncg     rms          rms(c)
DAV:   1    -0.139805251403E+04   -0.13981E+04   -0.16931E-03   624   0.544E-02    0.818E-02
DAV:   2    -0.139805252263E+04   -0.86033E-05   -0.26188E-04   576   0.303E-02    0.823E-02
DAV:   3    -0.139805252058E+04    0.20520E-05   -0.91492E-05   576   0.149E-02
   1 F= -.13980525E+04 E0= -.13980524E+04  d E =-.193630E-03  mag=     1.0000

  free  energy   TOTEN  =     -1398.05252058 eV
  energy  without entropy=    -1398.05232695  energy(sigma->0) =    -1398.05242376
```

It started from the perfect crystal's positions, slightly shaken. In 19 steps F fell by 1.79 eV, E0 ended at −1398.0524 eV, and the largest force ended at 0.059 eV/Å. The cell's moment is 1.00 μB. The relaxation and the second sampling of k took 107 min of wall time on 16 CPU cores.

Its atoms are F 1 to 12, S 13 to 61, Sb 62 to 72 and W 73 to 84. These are the relaxed atoms nearest to the defect, and any others that moved far or hold much spin, with the moments that VASP found in their spheres.

| Atom | From the defect (Å) | Offset x, y, z (Å) | Moved (Å) | Moment (μB) |
|---|---|---|---|---|
| S37 (the defect's) | 0.00 | 0.00 0.00 0.00 | 0.43 | 0.00 |
| S14 | 2.04 | 0.37 1.07 −1.69 | 0.13 | 0.00 |
| S42 | 2.04 | −2.03 0.17 0.22 | 0.32 | 0.00 |
| S53 | 2.53 | 0.39 −2.22 −1.14 | 0.22 | 0.00 |
| S17 | 3.23 | 3.23 −0.02 0.23 | 0.02 | 0.00 |
| Sb69 | 3.67 | −2.67 1.85 −1.70 | 0.22 | 0.00 |
| Sb64 | 3.76 | 2.97 1.67 −1.59 | 0.05 | 0.00 |
| S21 | 3.79 | −1.09 −0.91 3.52 | 0.03 | 0.00 |
| F8 | 3.82 | −2.42 −0.90 −2.81 | 0.12 | 0.00 |
| S41 | 3.88 | 0.47 −3.85 −0.06 | 0.25 | 0.00 |
| S22 | 3.95 | 1.66 0.68 3.52 | 0.03 | 0.00 |
| S19 | 4.11 | 2.70 3.06 0.49 | 0.03 | 0.00 |
| S44 | 4.30 | −2.86 3.17 0.47 | 0.12 | 0.00 |
| S57 | 4.31 | −1.09 2.25 3.52 | 0.03 | 0.00 |

VASP's levels round the last filled one were these, in eV.

```
 spin component 1
 k-point     1 :       0.1880    0.1870   -0.4580
  band No.  band energies     occupation
    247       3.1939      1.00000
    248       3.2358      1.00000
    249       3.2673      1.00000
    250       3.3155      1.00000
    251       3.4368      1.00000
    252       3.5213      0.99999
    253       4.3399      0.00000
    254       5.3061      0.00000
    255       5.4541      0.00000
    256       5.6736      0.00000
    257       5.7443      0.00000
    258       5.8071      0.00000
 spin component 2
 k-point     1 :       0.1880    0.1870   -0.4580
  band No.  band energies     occupation
    246       3.0300      1.00000
    247       3.2322      1.00000
    248       3.2529      1.00000
    249       3.2879      1.00000
    250       3.4674      1.00000
    251       3.5411      0.99784
    252       3.6217      0.00217
    253       4.3414      0.00000
    254       5.3083      0.00000
    255       5.4575      0.00000
    256       5.6829      0.00000
    257       5.7634      0.00000
```

The mean potential at the atoms differs from the perfect cell's so that +0.117 eV is added to each, and the perfect cell's highest filled level, 3.543 eV, is taken away. The shares are from VASP's projections on the atoms.

| Spin | Band | Level (eV) | Filling | Atoms spanned | Largest shares |
|---|---|---|---|---|---|
| up | 252 | 0.10 | 1.00 | 28.2 | W74 5%, S27 5%, W75 5% |
| up | 253 | 0.91 | 0.00 | 5.1 | S53 30%, S37 27%, S41 15% |
| up | 254 | 1.88 | 0.00 | 8.9 | S37 18%, Sb64 17%, S42 15% |
| up | 255 | 2.03 | 0.00 | 8 | Sb69 29%, S14 13%, S42 11% |
| down | 251 | 0.12 | 1.00 | 12.7 | S55 17%, S27 15%, S30 9% |
| down | 252 | 0.20 | 0.00 | 24.3 | S30 11%, S52 9%, W81 4% |
| down | 253 | 0.92 | 0.00 | 5.1 | S53 30%, S37 27%, S41 15% |
| down | 254 | 1.88 | 0.00 | 8.8 | S37 18%, Sb64 17%, S42 16% |
| down | 255 | 2.03 | 0.00 | 7.9 | Sb69 29%, S14 14%, S42 12% |

The orbital that holds the hole, or part of it, spans 24.3 atoms and lies near the valence band's edge, so the hole has gone to the band. From this start the defect doesn't localise that carrier, so this isn't counted as a charge state of its own. The carrier is taken as free, which leaves out any weaker binding.

##### Charge +1

VASP printed this energy after each step of the relaxation, in eV, and then these last iterations.

```
   1 F= -.13926923E+04 E0= -.13926923E+04  d E =-.508054E-06
   1 F= -.13936003E+04 E0= -.13936003E+04  d E =-.139360E+04
   2 F= -.13940612E+04 E0= -.13940612E+04  d E =-.139406E+04
   3 F= -.13943094E+04 E0= -.13943094E+04  d E =-.139431E+04
   4 F= -.13943549E+04 E0= -.13943549E+04  d E =-.139435E+04
   5 F= -.13944098E+04 E0= -.13944098E+04  d E =-.139441E+04
   6 F= -.13944217E+04 E0= -.13944217E+04  d E =-.139442E+04
   7 F= -.13944305E+04 E0= -.13944305E+04  d E =-.139443E+04
   8 F= -.13944369E+04 E0= -.13944369E+04  d E =-.139444E+04
   9 F= -.13944405E+04 E0= -.13944405E+04  d E =-.139444E+04
  10 F= -.13944435E+04 E0= -.13944435E+04  d E =-.139444E+04
  11 F= -.13944459E+04 E0= -.13944459E+04  d E =-.139445E+04
  12 F= -.13944470E+04 E0= -.13944470E+04  d E =-.139445E+04
  13 F= -.13944476E+04 E0= -.13944476E+04  d E =-.139445E+04
   1 F= -.13944479E+04 E0= -.13944479E+04  d E =-.424913E-23
   1 F= -.13942687E+04 E0= -.13942687E+04  d E =-.606247E-27
   1 F= -.13944466E+04 E0= -.13944466E+04  d E =-.214025E-27

       N       E                     dE             d eps       ncg     rms          rms(c)
...
DAV:   8    -0.139445699363E+04    0.76498E-01   -0.28884E-01   616   0.107E+00    0.226E+00
DAV:   9    -0.139444579462E+04    0.11199E-01   -0.12467E-01   728   0.790E-01    0.102E+00
DAV:  10    -0.139444695018E+04   -0.11556E-02   -0.36593E-02   608   0.439E-01    0.720E-01
DAV:  11    -0.139444711695E+04   -0.16678E-03   -0.62340E-03   728   0.189E-01    0.454E-01
DAV:  12    -0.139444657500E+04    0.54195E-03   -0.55045E-03   688   0.192E-01    0.206E-01
DAV:  13    -0.139444656504E+04    0.99623E-05   -0.15362E-03   584   0.923E-02
   1 F= -.13944466E+04 E0= -.13944466E+04  d E =-.214025E-27

  free  energy   TOTEN  =     -1394.44656504 eV
  energy  without entropy=    -1394.44656504  energy(sigma->0) =    -1394.44656504
```

It started from the perfect crystal's positions, slightly shaken. In 17 steps F fell by 1.75 eV, E0 ended at −1394.4466 eV, and the largest force ended at 0.039 eV/Å. Its electrons are even in number, and this run had no unpaired spins. The relaxation and the second sampling of k took 50 min of wall time on 16 CPU cores.

Its atoms are F 1 to 12, S 13 to 61, Sb 62 to 72 and W 73 to 84. These are the relaxed atoms nearest to the defect, and any others that moved far.

| Atom | From the defect (Å) | Offset x, y, z (Å) | Moved (Å) |
|---|---|---|---|
| S37 (the defect's) | 0.00 | 0.00 0.00 0.00 | 0.48 |
| S42 | 2.04 | −2.02 0.18 0.23 | 0.36 |
| S14 | 2.04 | 0.37 1.04 −1.71 | 0.11 |
| S53 | 2.54 | 0.38 −2.25 −1.12 | 0.22 |
| S17 | 3.22 | 3.21 0.01 0.25 | 0.07 |
| Sb69 | 3.69 | −2.69 1.85 −1.71 | 0.29 |
| Sb64 | 3.75 | 2.95 1.67 −1.60 | 0.05 |
| F8 | 3.78 | −2.42 −0.94 −2.74 | 0.14 |
| S21 | 3.84 | −1.10 −0.94 3.56 | 0.04 |
| S41 | 3.88 | 0.45 −3.86 −0.01 | 0.25 |
| S22 | 3.98 | 1.65 0.65 3.56 | 0.03 |
| S19 | 4.07 | 2.65 3.05 0.48 | 0.08 |
| S44 | 4.29 | −2.86 3.16 0.49 | 0.14 |
| S57 | 4.34 | −1.09 2.22 3.56 | 0.03 |

VASP's levels round the last filled one were these, in eV.

```
 k-point     1 :       0.1880    0.1870   -0.4580
  band No.  band energies     occupation
    247       3.1439      2.00000
    248       3.3001      2.00000
    249       3.3387      2.00000
    250       3.4786      2.00000
    251       3.5100      2.00000
    252       3.6105      2.00000
    253       4.1943      0.00000
    254       5.2109      0.00000
    255       5.3529      0.00000
    256       5.5876      0.00000
    257       5.7752      0.00000
    258       5.8219      0.00000
```

The mean potential at the atoms differs from the perfect cell's so that +0.090 eV is added to each, and the perfect cell's highest filled level, 3.543 eV, is taken away. The shares are from VASP's projections on the atoms.

| Band | Level (eV) | Filling | Atoms spanned | Largest shares |
|---|---|---|---|---|
| 252 | 0.16 | 1.00 | 26.8 | W75 6%, W81 6%, W80 6% |
| 253 | 0.74 | 0.00 | 5.1 | S53 29%, S37 27%, S41 15% |
| 254 | 1.76 | 0.00 | 8.8 | Sb64 18%, S37 17%, S42 15% |
| 255 | 1.90 | 0.00 | 7.2 | Sb69 31%, S14 14%, S42 12% |

VASP's potentials at the atoms were these, in eV.

```
       1 -80.5915       2 -80.4236       3 -80.5597       4 -80.5750       5 -80.4870
       6 -80.5254       7 -80.4879       8 -80.3485       9 -80.5004      10 -80.4905
      11 -80.3837      12 -80.6168      13 -91.6151      14 -91.5988      15 -90.6670
      16 -91.6958      17 -90.7131      18 -90.2825      19 -91.0266      20 -91.2884
      21 -90.7420      22 -90.7059      23 -90.6910      24 -90.7250      25 -90.7150
      26 -90.6918      27 -91.3636      28 -91.5324      29 -90.2271      30 -91.3068
      31 -90.7323      32 -90.7124      33 -90.6905      34 -90.7397      35 -90.7112
      36 -90.7076      37 -93.3677      38 -91.9479      39 -90.7943      40 -90.6419
      41 -92.4508      42 -91.6671      43 -90.2773      44 -91.3132      45 -91.2493
      46 -90.8013      47 -90.7674      48 -90.6913      49 -90.7184      50 -90.7205
      51 -90.6911      52 -91.3860      53 -91.9520      54 -90.2586      55 -91.3191
      56 -90.7287      57 -90.7031      58 -90.6964      59 -90.7434      60 -90.7294
      61 -90.7115      62 -95.1893      63 -94.2680      64 -94.8314      65 -94.4091
      66 -95.2462      67 -95.2323      68 -94.2649      69 -95.0473      70 -94.8108
      71 -94.4141      72 -95.2048      73 -47.6051      74 -47.6261      75 -47.6218
      76 -47.6327      77 -47.6111      78 -47.6343      79 -47.6244      80 -47.6245
      81 -47.6113      82 -47.6339      83 -47.6130      84 -47.6319
```

The point-charge model gives +0.100 eV for the images. Beyond 5.45 Å the 56 far atoms' potentials differ from the model's by +0.075 V, with a scatter of 0.142 V. So E_corr = 0.100 − (+1)(0.075) = +0.025 eV.

E_defect − E_perfect = −1394.4466 − (−1409.9047) = 15.458 eV.

With the second sampling of k the same atoms gave this.

```
   1 F= -.13944055E+04 E0= -.13944055E+04  d E =-.238313E-32
```

There the difference is −1394.4055 − (−1409.8923) = 15.487 eV. The error bar is √(0.029² + 0.142² + 0.002²), which is rounded to 0.15 eV.

Against the pure elements, with E_F = 0, E_f = 15.458 + (0.025) + (−25.543) − (−7.878) + (+1)(3.355) = 1.17 ± 0.15 eV. It becomes 1.17 + (−0.71) − (0.05) = 0.41 eV when fixed by the rival phases.

##### Charge 0

VASP printed this energy after each step of the relaxation, in eV, and then these last iterations.

```
   1 F= -.13901177E+04 E0= -.13901177E+04  d E =-.104453E-09  mag=     1.0000
   1 F= -.13903153E+04 E0= -.13903153E+04  d E =-.139032E+04  mag=     1.0000
   2 F= -.13903726E+04 E0= -.13903726E+04  d E =-.139037E+04  mag=     1.0000
   3 F= -.13904067E+04 E0= -.13904067E+04  d E =-.139041E+04  mag=     1.0000
   4 F= -.13904216E+04 E0= -.13904216E+04  d E =-.139042E+04  mag=     1.0000
   5 F= -.13904342E+04 E0= -.13904342E+04  d E =-.139043E+04  mag=     1.0000
   6 F= -.13904405E+04 E0= -.13904405E+04  d E =-.139044E+04  mag=     1.0000
   7 F= -.13904467E+04 E0= -.13904467E+04  d E =-.139045E+04  mag=     1.0000
   8 F= -.13904512E+04 E0= -.13904512E+04  d E =-.139045E+04  mag=     1.0000
   9 F= -.13904547E+04 E0= -.13904547E+04  d E =-.139045E+04  mag=     1.0000
  10 F= -.13904531E+04 E0= -.13904531E+04  d E =-.139045E+04  mag=     1.0000
  11 F= -.13904570E+04 E0= -.13904570E+04  d E =-.139046E+04  mag=     1.0000
  12 F= -.13904574E+04 E0= -.13904574E+04  d E =-.139046E+04  mag=     1.0000
  13 F= -.13904586E+04 E0= -.13904586E+04  d E =-.139046E+04  mag=     1.0000
  14 F= -.13902100E+04 E0= -.13902100E+04  d E =-.139021E+04  mag=     1.0000
  15 F= -.13904395E+04 E0= -.13904395E+04  d E =-.139044E+04  mag=     1.0000
  16 F= -.13904487E+04 E0= -.13904487E+04  d E =-.139045E+04  mag=     1.0000
   1 F= -.13904492E+04 E0= -.13904492E+04  d E =-.478617E-29  mag=     1.0000

       N       E                     dE             d eps       ncg     rms          rms(c)
DAV:   1    -0.139044919148E+04   -0.13904E+04   -0.27230E-05   608   0.879E-03    0.897E-03
DAV:   2    -0.139044919217E+04   -0.69485E-06   -0.76619E-06   560   0.538E-03    0.455E-03
DAV:   3    -0.139044919254E+04   -0.37130E-06   -0.28769E-06   560   0.281E-03
   1 F= -.13904492E+04 E0= -.13904492E+04  d E =-.478617E-29  mag=     1.0000

  free  energy   TOTEN  =     -1390.44919254 eV
  energy  without entropy=    -1390.44919254  energy(sigma->0) =    -1390.44919254
```

It started from PET-MAD's structure, slightly shaken. In 18 steps F fell by 0.33 eV, E0 ended at −1390.4492 eV, and the largest force ended at 0.116 eV/Å. The cell's moment is 1.00 μB. The relaxation and the second sampling of k took 123 min of wall time on 16 CPU cores.

Its atoms are F 1 to 12, S 13 to 61, Sb 62 to 72 and W 73 to 84. These are the relaxed atoms nearest to the defect, and any others that moved far or hold much spin, with the moments that VASP found in their spheres.

| Atom | From the defect (Å) | Offset x, y, z (Å) | Moved (Å) | Moment (μB) |
|---|---|---|---|---|
| S37 (the defect's) | 0.00 | 0.00 0.00 0.00 | 0.83 | 0.07 |
| S42 | 2.05 | −1.97 −0.50 −0.27 | 0.29 | 0.01 |
| S14 | 2.10 | 0.47 0.56 −1.97 | 0.18 | 0.01 |
| S53 | 3.23 | 0.58 −2.82 −1.46 | 0.18 | 0.23 |
| S17 | 3.32 | 3.28 −0.51 −0.07 | 0.05 | 0.00 |
| Sb69 | 3.50 | −2.58 1.27 −1.99 | 0.12 | 0.01 |
| S21 | 3.64 | −1.02 −1.36 3.21 | 0.02 | 0.00 |
| Sb64 | 3.65 | 2.90 1.18 −1.89 | 0.13 | 0.00 |
| S22 | 3.66 | 1.73 0.22 3.21 | 0.02 | 0.00 |
| S44 | 3.77 | −2.79 2.52 0.19 | 0.13 | 0.00 |
| S19 | 3.78 | 2.75 2.59 0.20 | 0.07 | 0.00 |
| S57 | 3.81 | −1.02 1.78 3.21 | 0.01 | 0.00 |
| F8 | 4.19 | −2.28 −1.34 −3.25 | 0.08 | 0.00 |
| S41 | 4.57 | 0.56 −4.52 −0.46 | 0.38 | 0.21 |

VASP's levels round the last filled one were these, in eV.

```
 spin component 1
 k-point     1 :       0.1880    0.1870   -0.4580
  band No.  band energies     occupation
    248       3.2596      1.00000
    249       3.3288      1.00000
    250       3.3659      1.00000
    251       3.4164      1.00000
    252       3.4615      1.00000
    253       3.7763      1.00000
    254       5.6027      0.00000
    255       5.6550      0.00000
    256       5.6652      0.00000
    257       5.7212      0.00000
    258       5.7383      0.00000
    259       5.7905      0.00000
 spin component 2
 k-point     1 :       0.1880    0.1870   -0.4580
  band No.  band energies     occupation
    247       3.1055      1.00000
    248       3.2896      1.00000
    249       3.3683      1.00000
    250       3.3886      1.00000
    251       3.4596      1.00000
    252       3.6627      1.00000
    253       4.4156      0.00000
    254       5.6108      0.00000
    255       5.6577      0.00000
    256       5.6679      0.00000
    257       5.7228      0.00000
    258       5.7428      0.00000
```

The mean potential at the atoms differs from the perfect cell's so that +0.104 eV is added to each, and the perfect cell's highest filled level, 3.543 eV, is taken away. The shares are from VASP's projections on the atoms.

| Spin | Band | Level (eV) | Filling | Atoms spanned | Largest shares |
|---|---|---|---|---|---|
| up | 253 | 0.34 | 1.00 | 7.4 | S37 28%, S53 12%, S14 11% |
| up | 254 | 2.16 | 0.00 | 30.2 | W73 7%, W82 6%, W84 5% |
| down | 252 | 0.22 | 1.00 | 7 | S37 29%, S14 17%, S42 13% |
| down | 253 | 0.98 | 0.00 | 4.5 | S53 33%, S41 31%, S37 10% |

E_defect − E_perfect = −1390.4492 − (−1409.9047) = 19.455 eV.

With the second sampling of k the same atoms gave this.

```
   1 F= -.13904259E+04 E0= -.13904259E+04  d E =-.402823E-27  mag=     1.0000
```

There the difference is −1390.4259 − (−1409.8923) = 19.466 eV. The error bar is √(0.011² + 0.015²), which is rounded to 0.02 eV.

Against the pure elements, with E_F = 0, E_f = 19.455 + (−25.543) − (−7.878) = 1.79 ± 0.02 eV. It becomes 1.79 + (−0.71) − (0.05) = 1.03 eV when fixed by the rival phases.

##### Charge −1

VASP printed this energy after each step of the relaxation, in eV, and then these last iterations.

```
   1 F= -.13837889E+04 E0= -.13837885E+04  d E =-.775211E-03
   1 F= -.13849454E+04 E0= -.13849454E+04  d E =-.138495E+04
   2 F= -.13851424E+04 E0= -.13851424E+04  d E =-.138514E+04
   3 F= -.13854765E+04 E0= -.13854765E+04  d E =-.138548E+04
   4 F= -.13857027E+04 E0= -.13857027E+04  d E =-.138570E+04
   5 F= -.13858390E+04 E0= -.13858390E+04  d E =-.138584E+04
   6 F= -.13859249E+04 E0= -.13859249E+04  d E =-.138592E+04
   7 F= -.13859800E+04 E0= -.13859800E+04  d E =-.138598E+04
   8 F= -.13860484E+04 E0= -.13860484E+04  d E =-.138605E+04
   9 F= -.13861004E+04 E0= -.13861004E+04  d E =-.138610E+04
  10 F= -.13861398E+04 E0= -.13861398E+04  d E =-.138614E+04
  11 F= -.13861746E+04 E0= -.13861746E+04  d E =-.138617E+04
  12 F= -.13861984E+04 E0= -.13861984E+04  d E =-.138620E+04
  13 F= -.13862115E+04 E0= -.13862115E+04  d E =-.138621E+04
  14 F= -.13862301E+04 E0= -.13862301E+04  d E =-.138623E+04
  15 F= -.13862368E+04 E0= -.13862368E+04  d E =-.138624E+04
  16 F= -.13862465E+04 E0= -.13862465E+04  d E =-.138625E+04
  17 F= -.13862541E+04 E0= -.13862541E+04  d E =-.138625E+04
  18 F= -.13862612E+04 E0= -.13862612E+04  d E =-.138626E+04
  19 F= -.13862679E+04 E0= -.13862679E+04  d E =-.138627E+04
  20 F= -.13862705E+04 E0= -.13862705E+04  d E =-.138627E+04
  21 F= -.13862732E+04 E0= -.13862732E+04  d E =-.138627E+04
  22 F= -.13862758E+04 E0= -.13862758E+04  d E =-.138628E+04
  23 F= -.13862789E+04 E0= -.13862789E+04  d E =-.138628E+04
  24 F= -.13862828E+04 E0= -.13862828E+04  d E =-.138628E+04
  25 F= -.13862850E+04 E0= -.13862850E+04  d E =-.138629E+04
  26 F= -.13862871E+04 E0= -.13862871E+04  d E =-.138629E+04
   1 F= -.13862880E+04 E0= -.13862880E+04  d E =-.152039E-26
   1 F= -.13861816E+04 E0= -.13861816E+04  d E =-.332350E-11
   1 F= -.13862878E+04 E0= -.13862878E+04  d E =-.676589E-28

       N       E                     dE             d eps       ncg     rms          rms(c)
...
DAV:   9    -0.138629715952E+04    0.89791E-02   -0.65142E-02   624   0.536E-01    0.178E+00
DAV:  10    -0.138629269523E+04    0.44643E-02   -0.19491E-02   608   0.298E-01    0.139E+00
DAV:  11    -0.138629014627E+04    0.25490E-02   -0.11495E-02   672   0.198E-01    0.100E+00
DAV:  12    -0.138628798614E+04    0.21601E-02   -0.12557E-02   640   0.315E-01    0.477E-01
DAV:  13    -0.138628775970E+04    0.22644E-03   -0.49799E-03   632   0.169E-01    0.371E-01
DAV:  14    -0.138628782171E+04   -0.62002E-04   -0.10098E-03   568   0.638E-02
   1 F= -.13862878E+04 E0= -.13862878E+04  d E =-.676589E-28

  free  energy   TOTEN  =     -1386.28782171 eV
  energy  without entropy=    -1386.28782171  energy(sigma->0) =    -1386.28782171
```

It started from the perfect crystal's positions, slightly shaken. In 30 steps F fell by 2.50 eV, E0 ended at −1386.2878 eV, and the largest force ended at 0.060 eV/Å. Its electrons are even in number, and this run had no unpaired spins. The relaxation and the second sampling of k took 53 min of wall time on 16 CPU cores.

Its atoms are F 1 to 12, S 13 to 61, Sb 62 to 72 and W 73 to 84. These are the relaxed atoms nearest to the defect, and any others that moved far.

| Atom | From the defect (Å) | Offset x, y, z (Å) | Moved (Å) |
|---|---|---|---|
| S37 (the defect's) | 0.00 | 0.00 0.00 0.00 | 0.72 |
| S42 | 2.05 | −1.95 −0.55 −0.32 | 0.39 |
| S14 | 2.11 | 0.50 0.65 −1.94 | 0.20 |
| S17 | 3.32 | 3.28 −0.48 −0.08 | 0.13 |
| Sb69 | 3.52 | −2.59 1.33 −1.97 | 0.11 |
| S21 | 3.60 | −1.01 −1.24 3.23 | 0.04 |
| Sb64 | 3.67 | 2.91 1.24 −1.87 | 0.15 |
| S22 | 3.68 | 1.74 0.34 3.23 | 0.03 |
| S57 | 3.88 | −1.01 1.91 3.23 | 0.03 |
| S19 | 3.89 | 2.82 2.66 0.23 | 0.10 |
| S44 | 3.96 | −2.96 2.62 0.14 | 0.29 |
| S53 | 4.00 | 0.57 −3.24 −2.27 | 0.90 |
| S41 | 4.04 | 0.68 −3.97 −0.34 | 0.36 |
| F8 | 4.15 | −2.16 −1.20 −3.34 | 0.20 |
| S39 | 5.43 | −4.96 0.53 −2.13 | 0.30 |
| F12 | 5.83 | −3.68 3.40 −2.99 | 0.54 |
| F10 | 6.57 | 4.48 3.63 −3.13 | 0.36 |
| Sb72 | 6.98 | 0.45 −5.47 −4.31 | 0.40 |

VASP's levels round the last filled one were these, in eV.

```
 k-point     1 :       0.1880    0.1870   -0.4580
  band No.  band energies     occupation
    248       3.1649      2.00000
    249       3.3111      2.00000
    250       3.3979      2.00000
    251       3.4911      2.00000
    252       3.6014      2.00000
    253       4.0174      2.00000
    254       5.5074      0.00000
    255       5.5147      0.00000
    256       5.5225      0.00000
    257       5.5439      0.00000
    258       5.5848      0.00000
    259       5.5936      0.00000
```

The mean potential at the atoms differs from the perfect cell's so that +0.108 eV is added to each, and the perfect cell's highest filled level, 3.543 eV, is taken away. The shares are from VASP's projections on the atoms.

| Band | Level (eV) | Filling | Atoms spanned | Largest shares |
|---|---|---|---|---|
| 252 | 0.17 | 1.00 | 9.8 | S53 20%, S41 20%, S13 10% |
| 253 | 0.58 | 1.00 | 4.8 | S37 37%, S14 21%, S42 15% |
| 254 | 2.07 | 0.00 | 22.7 | W75 11%, W73 7%, W84 7% |

VASP's potentials at the atoms were these, in eV.

```
       1 -80.0276       2 -80.2315       3 -79.9697       4 -80.2107       5 -80.1544
       6 -80.2820       7 -80.1969       8 -80.1265       9 -80.1314      10 -80.1539
      11 -79.8129      12 -80.4073      13 -91.2876      14 -90.5635      15 -90.7951
      16 -91.3662      17 -90.2670      18 -90.3931      19 -90.6746      20 -91.2378
      21 -91.1602      22 -91.1415      23 -91.1660      24 -91.1921      25 -91.1530
      26 -91.1691      27 -91.4833      28 -91.1573      29 -90.3585      30 -91.4377
      31 -91.1784      32 -91.1565      33 -91.1659      34 -91.2148      35 -91.1525
      36 -91.1860      37 -91.1563      38 -91.2624      39 -90.2812      40 -90.7606
      41 -91.1483      42 -90.6020      43 -90.3906      44 -90.5081      45 -91.2509
      46 -91.2236      47 -91.1802      48 -91.1620      49 -91.1905      50 -91.1573
      51 -91.1652      52 -91.5089      53 -90.2300      54 -90.3792      55 -91.4137
      56 -91.1528      57 -91.1301      58 -91.1698      59 -91.2113      60 -91.1518
      61 -91.1870      62 -94.8420      63 -94.4591      64 -94.2655      65 -94.4978
      66 -94.9970      67 -94.8204      68 -94.4557      69 -94.2549      70 -94.3776
      71 -94.4977      72 -94.8295      73 -48.0515      74 -48.0777      75 -48.0700
      76 -48.0829      77 -48.0637      78 -48.0855      79 -48.0697      80 -48.0658
      81 -48.0619      82 -48.0750      83 -48.0650      84 -48.0829
```

The point-charge model gives +0.100 eV for the images. Beyond 5.45 Å the 56 far atoms' potentials differ from the model's by +0.032 V, with a scatter of 0.195 V. So E_corr = 0.100 − (−1)(0.032) = +0.132 eV.

E_defect − E_perfect = −1386.2878 − (−1409.9047) = 23.617 eV.

With the second sampling of k the same atoms gave this.

```
   1 F= -.13862831E+04 E0= -.13862831E+04  d E =-.666277E-37
```

There the difference is −1386.2831 − (−1409.8923) = 23.609 eV. The error bar is √(0.008² + 0.195² + 0.001²), which is rounded to 0.20 eV.

Against the pure elements, with E_F = 0, E_f = 23.617 + (0.132) + (−25.543) − (−7.878) + (−1)(3.355) = 2.73 ± 0.20 eV. It becomes 2.73 + (−0.71) − (0.05) = 1.96 eV when fixed by the rival phases.

##### Its transition levels

Its lowest states cross where E_F = (1.79 − (1.17))/1 = 0.62 eV, from +1 to 0 and E_F = (2.73 − (1.79))/1 = 0.94 eV, from 0 to −1.

#### The S-on-W antisite, on site W6

##### Charge 0

VASP printed this energy after each step of the relaxation, in eV, and then these last iterations.

```
   1 F= -.13598640E+04 E0= -.13598640E+04  d E =-.216307E-29
   1 F= -.13599987E+04 E0= -.13599987E+04  d E =-.136000E+04
   2 F= -.13601460E+04 E0= -.13601460E+04  d E =-.136015E+04
   3 F= -.13601640E+04 E0= -.13601640E+04  d E =-.136016E+04
   4 F= -.13601823E+04 E0= -.13601823E+04  d E =-.136018E+04
   5 F= -.13601873E+04 E0= -.13601873E+04  d E =-.136019E+04
   6 F= -.13601903E+04 E0= -.13601903E+04  d E =-.136019E+04
   7 F= -.13601908E+04 E0= -.13601908E+04  d E =-.136019E+04
   1 F= -.13601912E+04 E0= -.13601912E+04  d E =-.907956E-31

       N       E                     dE             d eps       ncg     rms          rms(c)
...
DAV:   2    -0.136021189248E+04    0.35610E-01   -0.20333E-01   552   0.103E+00    0.940E-01
DAV:   3    -0.136019131742E+04    0.20575E-01   -0.78351E-02   672   0.696E-01    0.370E-01
DAV:   4    -0.136019195457E+04   -0.63715E-03   -0.38775E-02   616   0.406E-01    0.303E-01
DAV:   5    -0.136019142506E+04    0.52950E-03   -0.42284E-03   648   0.143E-01    0.210E-01
DAV:   6    -0.136019121253E+04    0.21253E-03   -0.26356E-03   560   0.124E-01    0.106E-01
DAV:   7    -0.136019122073E+04   -0.81965E-05   -0.29326E-04   328   0.416E-02
   1 F= -.13601912E+04 E0= -.13601912E+04  d E =-.907956E-31

  free  energy   TOTEN  =     -1360.19122073 eV
  energy  without entropy=    -1360.19122073  energy(sigma->0) =    -1360.19122073
```

It started from PET-MAD's structure, slightly shaken. In 9 steps F fell by 0.33 eV, E0 ended at −1360.1912 eV, and the largest force ended at 0.022 eV/Å. Its electrons are even in number, and this run had no unpaired spins. The relaxation and the second sampling of k took 10 min of wall time on 16 CPU cores.

Its atoms are F 1 to 12, S 13 to 61, Sb 62 to 73 and W 74 to 84. These are the relaxed atoms nearest to the defect, and any others that moved far.

| Atom | From the defect (Å) | Offset x, y, z (Å) | Moved (Å) |
|---|---|---|---|
| S37 (the defect's) | 0.00 | 0.00 0.00 0.00 | 0.79 |
| S26 | 2.28 | −0.16 −1.66 1.56 | 0.10 |
| S31 | 2.29 | −0.15 −1.66 −1.57 | 0.09 |
| S48 | 2.30 | −0.16 1.68 1.56 | 0.11 |
| S47 | 2.31 | −0.14 1.68 −1.58 | 0.10 |
| W79 | 2.57 | −1.99 1.63 −0.02 | 0.07 |
| W76 | 2.58 | −2.00 −1.64 −0.01 | 0.07 |
| S33 | 3.07 | 2.69 0.01 1.48 | 0.09 |
| S21 | 3.14 | 2.72 0.00 −1.58 | 0.09 |
| S58 | 3.26 | −2.87 0.00 1.55 | 0.00 |
| S46 | 3.28 | −2.87 −0.01 −1.59 | 0.02 |
| W75 | 3.29 | 0.77 −3.20 0.00 | 0.07 |
| W82 | 3.31 | 0.79 3.21 −0.01 | 0.07 |
| W81 | 3.91 | 3.60 −1.54 −0.02 | 0.07 |

VASP's levels round the last filled one were these, in eV.

```
 k-point     1 :       0.1880    0.1870   -0.4580
  band No.  band energies     occupation
    247       3.3924      2.00000
    248       3.4269      2.00000
    249       3.4658      2.00000
    250       3.4940      2.00000
    251       3.5398      2.00000
    252       3.8075      2.00000
    253       4.5347      0.00000
    254       5.3413      0.00000
    255       5.5513      0.00000
    256       5.6725      0.00000
    257       5.7462      0.00000
    258       5.8035      0.00000
```

The mean potential at the atoms differs from the perfect cell's so that 0.000 eV is added to each, and the perfect cell's highest filled level, 3.543 eV, is taken away. The shares are from VASP's projections on the atoms.

| Band | Level (eV) | Filling | Atoms spanned | Largest shares |
|---|---|---|---|---|
| 252 | 0.26 | 1.00 | 10.2 | W81 17%, W74 17%, W75 13% |
| 253 | 0.99 | 0.00 | 8.5 | W82 22%, W75 22%, S33 8% |
| 254 | 1.80 | 0.00 | 10.5 | W79 20%, W76 19%, W74 7% |
| 255 | 2.01 | 0.00 | 13.1 | W76 16%, W84 15%, W79 11% |

E_defect − E_perfect = −1360.1912 − (−1409.9047) = 49.713 eV.

With the second sampling of k the same atoms gave this.

```
   1 F= -.13601695E+04 E0= -.13601695E+04  d E =-.136922E-36
```

There the difference is −1360.1695 − (−1409.8923) = 49.723 eV. The error bar is √(0.009² + 0.002²), which is rounded to 0.01 eV.

Against the pure elements, with E_F = 0, E_f = 49.713 + (−51.384) − (−7.878) = 6.21 ± 0.01 eV. It becomes 6.21 + (−2.63) − (0.05) = 3.53 eV when fixed by the rival phases.

##### Its transition levels

Only charge 0 counts as a state of its own, so no level is found.

#### The S-on-F antisite, on site F6

##### Charge +1, started with one Sb oxidised by two

VASP printed this energy after each step of the relaxation, in eV, and then these last iterations.

```
   1 F= -.14010919E+04 E0= -.14010919E+04  d E =-.152675E-07
   1 F= -.14078043E+04 E0= -.14078043E+04  d E =-.140780E+04
   2 F= -.14102084E+04 E0= -.14102084E+04  d E =-.141021E+04
   3 F= -.14118204E+04 E0= -.14118204E+04  d E =-.141182E+04
   4 F= -.14125094E+04 E0= -.14125094E+04  d E =-.141251E+04
   5 F= -.14127763E+04 E0= -.14127763E+04  d E =-.141278E+04
   6 F= -.14128893E+04 E0= -.14128893E+04  d E =-.141289E+04
   7 F= -.14128314E+04 E0= -.14128314E+04  d E =-.141283E+04
   8 F= -.14130882E+04 E0= -.14130882E+04  d E =-.141309E+04
   9 F= -.14131682E+04 E0= -.14131682E+04  d E =-.141317E+04
  10 F= -.14131978E+04 E0= -.14131978E+04  d E =-.141320E+04
  11 F= -.14132240E+04 E0= -.14132240E+04  d E =-.141322E+04
  12 F= -.14132509E+04 E0= -.14132509E+04  d E =-.141325E+04
  13 F= -.14132708E+04 E0= -.14132708E+04  d E =-.141327E+04
  14 F= -.14133001E+04 E0= -.14133001E+04  d E =-.141330E+04
  15 F= -.14133317E+04 E0= -.14133317E+04  d E =-.141333E+04
  16 F= -.14133675E+04 E0= -.14133675E+04  d E =-.141337E+04
  17 F= -.14134150E+04 E0= -.14134150E+04  d E =-.141342E+04
  18 F= -.14134657E+04 E0= -.14134657E+04  d E =-.141347E+04
  19 F= -.14135097E+04 E0= -.14135097E+04  d E =-.141351E+04
  20 F= -.14135451E+04 E0= -.14135451E+04  d E =-.141355E+04
  21 F= -.14135848E+04 E0= -.14135848E+04  d E =-.141358E+04
  22 F= -.14136075E+04 E0= -.14136075E+04  d E =-.141361E+04
  23 F= -.14136358E+04 E0= -.14136358E+04  d E =-.141364E+04
  24 F= -.14136508E+04 E0= -.14136508E+04  d E =-.141365E+04
  25 F= -.14136623E+04 E0= -.14136623E+04  d E =-.141366E+04
  26 F= -.14136709E+04 E0= -.14136709E+04  d E =-.141367E+04
  27 F= -.14136773E+04 E0= -.14136773E+04  d E =-.141368E+04
  28 F= -.14136818E+04 E0= -.14136818E+04  d E =-.141368E+04
  29 F= -.14136856E+04 E0= -.14136856E+04  d E =-.141369E+04
  30 F= -.14136913E+04 E0= -.14136913E+04  d E =-.141369E+04
  31 F= -.14136982E+04 E0= -.14136982E+04  d E =-.141370E+04
  32 F= -.14136919E+04 E0= -.14136919E+04  d E =-.141369E+04
  33 F= -.14137073E+04 E0= -.14137073E+04  d E =-.141371E+04
  34 F= -.14137047E+04 E0= -.14137047E+04  d E =-.141370E+04
  35 F= -.14137193E+04 E0= -.14137193E+04  d E =-.141372E+04
  36 F= -.14137220E+04 E0= -.14137220E+04  d E =-.141372E+04
  37 F= -.14137252E+04 E0= -.14137252E+04  d E =-.141373E+04
  38 F= -.14137205E+04 E0= -.14137205E+04  d E =-.141372E+04
  39 F= -.14137313E+04 E0= -.14137313E+04  d E =-.141373E+04
   1 F= -.14137333E+04 E0= -.14137333E+04  d E =-.831907E-33
   1 F= -.14136878E+04 E0= -.14136878E+04  d E =-.193030E-36
   1 F= -.14137369E+04 E0= -.14137369E+04  d E =-.852680E-36

       N       E                     dE             d eps       ncg     rms          rms(c)
...
DAV:   8    -0.141373749851E+04    0.12785E-01   -0.91483E-02   664   0.632E-01    0.105E+00
DAV:   9    -0.141373745698E+04    0.41527E-04   -0.12851E-02   616   0.229E-01    0.761E-01
DAV:  10    -0.141373724698E+04    0.21000E-03   -0.26875E-03   640   0.129E-01    0.472E-01
DAV:  11    -0.141373688600E+04    0.36098E-03   -0.19401E-03   704   0.153E-01    0.190E-01
DAV:  12    -0.141373692047E+04   -0.34467E-04   -0.16822E-03   512   0.968E-02    0.109E-01
DAV:  13    -0.141373689030E+04    0.30166E-04   -0.14693E-04   312   0.291E-02
   1 F= -.14137369E+04 E0= -.14137369E+04  d E =-.852680E-36

  free  energy   TOTEN  =     -1413.73689030 eV
  energy  without entropy=    -1413.73689030  energy(sigma->0) =    -1413.73689030
```

It has 2 holes more than the nominal charges would give. It started from the atoms of charge 0, with that cation's neighbours drawn in. In 43 steps F fell by 12.65 eV, E0 ended at −1413.7369 eV, and the largest force ended at 0.062 eV/Å. Its electrons are even in number, and this run had no unpaired spins. The relaxation and the second sampling of k took 97 min of wall time on 16 CPU cores.

Its atoms are F 1 to 11, S 12 to 60, Sb 61 to 72 and W 73 to 84. These are the relaxed atoms nearest to the defect, and any others that moved far.

| Atom | From the defect (Å) | Offset x, y, z (Å) | Moved (Å) |
|---|---|---|---|
| S12 (the defect's) | 0.00 | 0.00 0.00 0.00 | 0.39 |
| Sb66 | 2.36 | −1.85 −0.06 −1.47 | 0.89 |
| Sb61 | 2.47 | 1.19 2.16 −0.02 | 0.68 |
| F9 | 2.89 | 2.89 0.14 −0.03 | 0.32 |
| F5 | 3.02 | −1.51 −1.93 −1.75 | 0.56 |
| F4 | 3.08 | −3.05 −0.46 0.01 | 0.98 |
| F3 | 3.22 | −0.99 0.69 −2.99 | 2.80 |
| F7 | 3.23 | −0.15 3.01 −1.16 | 2.63 |
| Sb63 | 3.29 | 1.42 −2.72 1.20 | 0.35 |
| S13 | 3.35 | 1.20 0.78 3.03 | 0.30 |
| S28 | 3.42 | −1.32 2.59 1.80 | 0.53 |
| F6 | 3.47 | 2.24 2.03 −1.69 | 1.01 |
| F1 | 3.48 | −2.70 1.79 −1.28 | 0.84 |
| S14 | 3.56 | −1.11 −3.22 1.03 | 0.36 |
| S16 | 3.62 | −0.84 1.25 3.29 | 0.41 |
| Sb72 | 4.40 | 4.11 0.16 −1.58 | 0.39 |
| Sb67 | 4.80 | −4.24 2.24 0.27 | 0.65 |
| S44 | 4.92 | −3.83 −0.48 −3.06 | 0.32 |
| Sb69 | 5.13 | −4.15 −2.80 1.15 | 0.44 |
| S51 | 5.26 | 1.98 0.91 −4.79 | 0.46 |
| S52 | 5.36 | 4.36 2.63 1.67 | 0.38 |
| S37 | 5.40 | −4.34 0.65 3.14 | 0.40 |
| S30 | 5.47 | 0.09 1.63 −5.22 | 0.63 |
| F11 | 5.48 | 5.48 0.24 −0.10 | 0.36 |

VASP's levels round the last filled one were these, in eV.

```
 k-point     1 :       0.1880    0.1870   -0.4580
  band No.  band energies     occupation
    246       3.3374      2.00000
    247       3.4302      2.00000
    248       3.4553      2.00000
    249       3.5034      2.00000
    250       3.5826      2.00000
    251       3.7688      2.00000
    252       4.9210      0.00000
    253       5.5482      0.00000
    254       5.7385      0.00000
    255       5.8166      0.00000
    256       5.8445      0.00000
    257       5.9158      0.00000
```

The mean potential at the atoms differs from the perfect cell's so that −0.055 eV is added to each, and the perfect cell's highest filled level, 3.543 eV, is taken away. The shares are from VASP's projections on the atoms.

| Band | Level (eV) | Filling | Atoms spanned | Largest shares |
|---|---|---|---|---|
| 251 | 0.17 | 1.00 | 22 | W73 7%, W75 6%, W78 6% |
| 252 | 1.32 | 0.00 | 8 | Sb66 29%, S12 10%, S44 9% |
| 253 | 1.95 | 0.00 | 6 | Sb65 36%, S44 16%, S53 3% |

VASP's potentials at the atoms were these, in eV.

```
       1 -81.3939       2 -80.2437       3 -80.5084       4 -80.7256       5 -80.5890
       6 -80.3236       7 -80.4766       8 -80.5807       9 -80.5317      10 -80.1510
      11 -80.3881      12 -90.6180      13 -91.4115      14 -90.3066      15 -90.7503
      16 -91.3662      17 -90.2859      18 -90.4244      19 -90.6177      20 -90.9764
      21 -90.6092      22 -90.5713      23 -90.5615      24 -90.5796      25 -90.5496
      26 -90.5655      27 -91.7795      28 -91.1732      29 -90.2850      30 -91.1262
      31 -90.5816      32 -90.5443      33 -90.5390      34 -90.6019      35 -90.5742
      36 -90.5611      37 -91.4935      38 -90.2482      39 -90.5465      40 -91.4897
      41 -90.3475      42 -90.1694      43 -90.7697      44 -91.9915      45 -90.6296
      46 -90.5803      47 -90.5550      48 -90.5766      49 -90.5623      50 -90.5626
      51 -91.2222      52 -91.4954      53 -90.3879      54 -91.5707      55 -90.5915
      56 -90.5447      57 -90.5548      58 -90.5972      59 -90.5674      60 -90.5608
      61 -95.1041      62 -94.3351      63 -94.3349      64 -94.5352      65 -94.7376
      66 -96.0745      67 -95.3246      68 -94.2487      69 -94.3236      70 -94.3746
      71 -94.3504      72 -95.0469      73 -47.4408      74 -47.4801      75 -47.4645
      76 -47.4814      77 -47.4622      78 -47.4781      79 -47.4657      80 -47.4812
      81 -47.4647      82 -47.4847      83 -47.4506      84 -47.4832
```

The point-charge model gives +0.100 eV for the images. Beyond 5.45 Å the 57 far atoms' potentials differ from the model's by −0.044 V, with a scatter of 0.126 V. So E_corr = 0.100 − (+1)(−0.044) = +0.144 eV.

E_defect − E_perfect = −1413.7369 − (−1409.9047) = −3.832 eV.

With the second sampling of k the same atoms gave this.

```
   1 F= -.14137109E+04 E0= -.14137109E+04  d E =-.621398E-14
```

There the difference is −1413.7108 − (−1409.8923) = −3.819 eV. The error bar is √(0.014² + 0.126² + 0.002²), which is rounded to 0.13 eV.

Against the pure elements, with E_F = 0, E_f = −3.832 + (0.144) − (−7.878) + (−2.857) + (+1)(3.355) = 4.69 ± 0.13 eV. It becomes 4.69 − (0.05) + (−3.02) = 1.62 eV when fixed by the rival phases.

##### Charge +1, another start

VASP printed this energy after each step of the relaxation, in eV, and then these last iterations.

```
   1 F= -.14127634E+04 E0= -.14127627E+04  d E =-.149393E-02  mag=     2.0000
   1 F= -.14139613E+04 E0= -.14139585E+04  d E =-.141396E+04  mag=     2.0000
   2 F= -.14140893E+04 E0= -.14140864E+04  d E =-.141409E+04  mag=     2.0000
   3 F= -.14142128E+04 E0= -.14142106E+04  d E =-.141421E+04  mag=     2.0000
   4 F= -.14142729E+04 E0= -.14142717E+04  d E =-.141427E+04  mag=     2.0000
   5 F= -.14143425E+04 E0= -.14143417E+04  d E =-.141434E+04  mag=     2.0000
   6 F= -.14143764E+04 E0= -.14143759E+04  d E =-.141438E+04  mag=     2.0000
   7 F= -.14143937E+04 E0= -.14143936E+04  d E =-.141439E+04  mag=     2.0000
   8 F= -.14144274E+04 E0= -.14144272E+04  d E =-.141443E+04  mag=     2.0000
   9 F= -.14144111E+04 E0= -.14144108E+04  d E =-.141441E+04  mag=     2.0000
  10 F= -.14144482E+04 E0= -.14144479E+04  d E =-.141445E+04  mag=     2.0000
  11 F= -.14142733E+04 E0= -.14142732E+04  d E =-.141427E+04  mag=     2.0000
  12 F= -.14144730E+04 E0= -.14144729E+04  d E =-.141447E+04  mag=     2.0000
  13 F= -.14144792E+04 E0= -.14144791E+04  d E =-.141448E+04  mag=     2.0000
  14 F= -.14144820E+04 E0= -.14144819E+04  d E =-.141448E+04  mag=     2.0000
  15 F= -.14145156E+04 E0= -.14145154E+04  d E =-.141452E+04  mag=     2.0000
  16 F= -.14145100E+04 E0= -.14145099E+04  d E =-.141451E+04  mag=     2.0000
  17 F= -.14145443E+04 E0= -.14145442E+04  d E =-.141454E+04  mag=     2.0000
  18 F= -.14145471E+04 E0= -.14145468E+04  d E =-.141455E+04  mag=     2.0000
  19 F= -.14145579E+04 E0= -.14145576E+04  d E =-.141456E+04  mag=     2.0000
  20 F= -.14144976E+04 E0= -.14144974E+04  d E =-.141450E+04  mag=     2.0000
  21 F= -.14145694E+04 E0= -.14145691E+04  d E =-.141457E+04  mag=     2.0000
  22 F= -.14145747E+04 E0= -.14145745E+04  d E =-.141457E+04  mag=     2.0000
  23 F= -.14145809E+04 E0= -.14145807E+04  d E =-.141458E+04  mag=     2.0000
  24 F= -.14131724E+04 E0= -.14131717E+04  d E =-.141317E+04  mag=     1.9997
  25 F= -.14145640E+04 E0= -.14145636E+04  d E =-.141456E+04  mag=     2.0000
  26 F= -.14145749E+04 E0= -.14145746E+04  d E =-.141457E+04  mag=     2.0000
  27 F= -.14138850E+04 E0= -.14138826E+04  d E =-.141389E+04  mag=     1.8322
  28 F= -.14145683E+04 E0= -.14145677E+04  d E =-.141457E+04  mag=     1.9999
  29 F= -.14145794E+04 E0= -.14145789E+04  d E =-.141458E+04  mag=     2.0000
  30 F= -.14143614E+04 E0= -.14143610E+04  d E =-.141436E+04  mag=     2.0000
   1 F= -.14145811E+04 E0= -.14145806E+04  d E =-.904465E-03  mag=     2.0000

       N       E                     dE             d eps       ncg     rms          rms(c)
DAV:   1    -0.141458108295E+04   -0.14146E+04   -0.17176E-03   624   0.619E-02    0.884E-02
DAV:   2    -0.141458107721E+04    0.57465E-05   -0.25030E-04   624   0.324E-02    0.916E-02
DAV:   3    -0.141458106805E+04    0.91592E-05   -0.92834E-05   624   0.155E-02
   1 F= -.14145811E+04 E0= -.14145806E+04  d E =-.904465E-03  mag=     2.0000

  free  energy   TOTEN  =     -1414.58106805 eV
  energy  without entropy=    -1414.58016358  energy(sigma->0) =    -1414.58061582
```

It started from the perfect crystal's positions, with the bonds round one or two ions bent to hold the extra charge, slightly shaken. In 32 steps F fell by 1.82 eV, E0 ended at −1414.5806 eV, and the largest force ended at 0.185 eV/Å. The cell's moment is 2.00 μB. The relaxation and the second sampling of k took 111 min of wall time on 16 CPU cores.

Its atoms are F 1 to 11, S 12 to 60, Sb 61 to 72 and W 73 to 84. These are the relaxed atoms nearest to the defect, and any others that moved far or hold much spin, with the moments that VASP found in their spheres.

| Atom | From the defect (Å) | Offset x, y, z (Å) | Moved (Å) | Moment (μB) |
|---|---|---|---|---|
| S12 (the defect's) | 0.00 | 0.00 0.00 0.00 | 0.35 | 0.02 |
| Sb66 | 2.40 | −1.76 0.01 −1.63 | 0.14 | 0.01 |
| Sb61 | 2.53 | 0.96 2.34 0.08 | 0.19 | 0.00 |
| F9 | 2.88 | 2.86 0.29 0.25 | 0.56 | 0.00 |
| Sb63 | 3.03 | 1.00 −2.56 1.27 | 0.15 | 0.01 |
| F4 | 3.09 | −3.08 −0.02 −0.19 | 0.13 | 0.00 |
| F5 | 3.12 | −1.82 −1.97 −1.60 | 0.21 | 0.01 |
| F3 | 3.15 | −0.37 2.86 −1.26 | 0.49 | 0.00 |
| S13 | 3.39 | 0.62 0.84 3.23 | 0.15 | 0.01 |
| F6 | 3.47 | 2.20 2.26 −1.45 | 0.29 | 0.00 |
| S20 | 3.55 | 1.10 −0.32 −3.36 | 0.21 | 0.01 |
| S28 | 3.62 | −1.70 2.71 1.70 | 0.15 | 0.00 |
| S14 | 3.66 | −1.47 −3.15 1.14 | 0.21 | 0.00 |
| S19 | 3.66 | 0.78 −1.17 3.38 | 0.16 | 0.00 |
| F7 | 4.87 | 1.17 4.73 0.03 | 0.41 | 0.02 |
| Sb69 | 5.46 | −4.46 −2.97 1.08 | 0.51 | 0.03 |
| S37 | 5.80 | −4.84 0.81 3.10 | 0.23 | 0.23 |
| S43 | 5.85 | −4.64 −1.09 3.38 | 0.22 | 0.20 |
| S54 | 6.56 | 4.38 1.73 −4.57 | 0.26 | 0.11 |

VASP's levels round the last filled one were these, in eV.

```
 spin component 1
 k-point     1 :       0.1880    0.1870   -0.4580
  band No.  band energies     occupation
    247       3.2540      1.00000
    248       3.3441      1.00000
    249       3.4142      1.00000
    250       3.5133      1.00000
    251       3.5556      1.00000
    252       3.6361      0.99999
    253       5.7302      0.00000
    254       5.7774      0.00000
    255       5.7910      0.00000
    256       5.8420      0.00000
    257       5.8822      0.00000
    258       5.9429      0.00000
 spin component 2
 k-point     1 :       0.1880    0.1870   -0.4580
  band No.  band energies     occupation
    245       3.1758      1.00000
    246       3.2556      1.00000
    247       3.2655      1.00000
    248       3.4677      1.00000
    249       3.5679      1.00000
    250       3.6659      0.98768
    251       3.7295      0.01233
    252       4.2998      0.00000
    253       5.7542      0.00000
    254       5.7913      0.00000
    255       5.8034      0.00000
    256       5.8596      0.00000
```

The mean potential at the atoms differs from the perfect cell's so that −0.055 eV is added to each, and the perfect cell's highest filled level, 3.543 eV, is taken away. The shares are from VASP's projections on the atoms.

| Spin | Band | Level (eV) | Filling | Atoms spanned | Largest shares |
|---|---|---|---|---|---|
| up | 252 | 0.04 | 1.00 | 34.1 | S43 5%, S37 5%, S40 5% |
| up | 253 | 2.13 | 0.00 | 30.8 | Sb65 11%, W77 5%, S53 4% |
| down | 250 | 0.07 | 0.99 | 20.4 | S51 13%, S30 10%, S54 9% |
| down | 251 | 0.13 | 0.01 | 16.5 | S54 15%, S27 12%, S30 9% |
| down | 252 | 0.70 | 0.00 | 5 | S37 32%, S43 28%, S40 12% |

The orbital that holds the hole, or part of it, spans 16.5 atoms and lies near the valence band's edge, so the hole has gone to the band. Another start for this charge left no carrier in a band, and that one counts as the defect's own state. Its cell's energy is 0.84 eV higher than this, so in this functional it is only metastable.

##### Charge 0

VASP printed this energy after each step of the relaxation, in eV, and then these last iterations.

```
   1 F= -.14101541E+04 E0= -.14101539E+04  d E =-.355685E-03  mag=     1.0000
   1 F= -.14105198E+04 E0= -.14105161E+04  d E =-.141052E+04  mag=     1.0000
   2 F= -.14086656E+04 E0= -.14086643E+04  d E =-.140867E+04  mag=     1.0000
   3 F= -.14105061E+04 E0= -.14105038E+04  d E =-.141051E+04  mag=     1.0000
   4 F= -.14106279E+04 E0= -.14106260E+04  d E =-.141063E+04  mag=     1.0000
   5 F= -.14106641E+04 E0= -.14106620E+04  d E =-.141066E+04  mag=     1.0000
   6 F= -.14106816E+04 E0= -.14106797E+04  d E =-.141068E+04  mag=     1.0000
   7 F= -.14106843E+04 E0= -.14106828E+04  d E =-.141068E+04  mag=     1.0000
   8 F= -.14106982E+04 E0= -.14106969E+04  d E =-.141070E+04  mag=     1.0000
   9 F= -.14105771E+04 E0= -.14105760E+04  d E =-.141058E+04  mag=     1.0000
  10 F= -.14107061E+04 E0= -.14107049E+04  d E =-.141071E+04  mag=     1.0000
  11 F= -.14107048E+04 E0= -.14107037E+04  d E =-.141070E+04  mag=     1.0000
  12 F= -.14107205E+04 E0= -.14107194E+04  d E =-.141072E+04  mag=     1.0000
  13 F= -.14104931E+04 E0= -.14104921E+04  d E =-.141049E+04  mag=     1.0000
  14 F= -.14107221E+04 E0= -.14107211E+04  d E =-.141072E+04  mag=     1.0000
  15 F= -.14106756E+04 E0= -.14106745E+04  d E =-.141068E+04  mag=     1.0000
  16 F= -.14107216E+04 E0= -.14107206E+04  d E =-.141072E+04  mag=     1.0000
  17 F= -.14107254E+04 E0= -.14107244E+04  d E =-.141073E+04  mag=     1.0000
  18 F= -.14106361E+04 E0= -.14106350E+04  d E =-.141064E+04  mag=     1.0000
  19 F= -.14107166E+04 E0= -.14107154E+04  d E =-.141072E+04  mag=     1.0000
   1 F= -.14107190E+04 E0= -.14107178E+04  d E =-.240691E-02  mag=     1.0000

       N       E                     dE             d eps       ncg     rms          rms(c)
DAV:   1    -0.141071899564E+04   -0.14107E+04   -0.96408E-04   624   0.451E-02    0.788E-02
DAV:   2    -0.141071901017E+04   -0.14525E-04   -0.23362E-04   584   0.319E-02    0.396E-02
DAV:   3    -0.141071901788E+04   -0.77119E-05   -0.87802E-05   576   0.151E-02
   1 F= -.14107190E+04 E0= -.14107178E+04  d E =-.240691E-02  mag=     1.0000

  free  energy   TOTEN  =     -1410.71901788 eV
  energy  without entropy=    -1410.71661097  energy(sigma->0) =    -1410.71781443
```

It has 1 hole more than the nominal charges would give. It started from PET-MAD's structure, with the bonds round one or two ions bent to hold the extra charge, slightly shaken. In 21 steps F fell by 0.56 eV, E0 ended at −1410.7178 eV, and the largest force ended at 0.130 eV/Å. The cell's moment is 1.00 μB. The relaxation and the second sampling of k took 123 min of wall time on 16 CPU cores.

Its atoms are F 1 to 11, S 12 to 60, Sb 61 to 72 and W 73 to 84. These are the relaxed atoms nearest to the defect, and any others that moved far or hold much spin, with the moments that VASP found in their spheres.

| Atom | From the defect (Å) | Offset x, y, z (Å) | Moved (Å) | Moment (μB) |
|---|---|---|---|---|
| S12 (the defect's) | 0.00 | 0.00 0.00 0.00 | 0.33 | 0.01 |
| Sb66 | 2.38 | −1.49 −0.05 −1.85 | 0.17 | 0.00 |
| Sb63 | 2.73 | 1.02 −2.34 0.99 | 0.19 | 0.00 |
| Sb61 | 2.81 | 1.26 2.51 −0.15 | 0.14 | 0.00 |
| F9 | 2.91 | 2.90 0.20 −0.15 | 0.28 | 0.00 |
| F4 | 3.06 | −3.00 −0.02 −0.58 | 0.34 | 0.00 |
| F5 | 3.14 | −1.62 −2.01 −1.79 | 0.24 | 0.00 |
| F3 | 3.17 | −0.07 2.75 −1.57 | 0.30 | 0.00 |
| S13 | 3.33 | 0.74 0.94 3.10 | 0.11 | 0.00 |
| S19 | 3.48 | 0.88 −1.09 3.19 | 0.06 | 0.00 |
| S28 | 3.51 | −1.51 2.79 1.50 | 0.10 | 0.00 |
| S14 | 3.54 | −1.39 −3.12 0.94 | 0.12 | 0.01 |
| S16 | 3.61 | −1.29 1.46 3.05 | 0.23 | 0.00 |
| S20 | 3.71 | 1.36 −0.35 −3.43 | 0.08 | 0.00 |
| S40 | 5.25 | 4.28 1.21 2.78 | 0.25 | 0.10 |
| S37 | 5.53 | −4.67 0.76 2.85 | 0.27 | 0.15 |

VASP's levels round the last filled one were these, in eV.

```
 spin component 1
 k-point     1 :       0.1880    0.1870   -0.4580
  band No.  band energies     occupation
    247       3.2786      1.00000
    248       3.3113      1.00000
    249       3.4316      1.00000
    250       3.5055      1.00000
    251       3.6313      1.00000
    252       3.6513      1.00000
    253       5.7252      0.00000
    254       5.7482      0.00000
    255       5.7619      0.00000
    256       5.7896      0.00000
    257       5.8458      0.00000
    258       5.8610      0.00000
 spin component 2
 k-point     1 :       0.1880    0.1870   -0.4580
  band No.  band energies     occupation
    246       3.1954      1.00000
    247       3.2939      1.00000
    248       3.4010      1.00000
    249       3.4958      1.00000
    250       3.6471      1.00000
    251       3.7278      0.96061
    252       3.7775      0.03939
    253       5.7336      0.00000
    254       5.7545      0.00000
    255       5.7674      0.00000
    256       5.7953      0.00000
    257       5.8542      0.00000
```

The mean potential at the atoms differs from the perfect cell's so that −0.069 eV is added to each, and the perfect cell's highest filled level, 3.543 eV, is taken away. The shares are from VASP's projections on the atoms.

| Spin | Band | Level (eV) | Filling | Atoms spanned | Largest shares |
|---|---|---|---|---|---|
| up | 252 | 0.04 | 1.00 | 15.8 | S54 16%, S27 12%, S30 9% |
| up | 253 | 2.11 | 0.00 | 32 | W78 7%, W84 6%, W76 5% |
| down | 251 | 0.12 | 0.96 | 9.6 | S54 24%, S27 18%, S15 6% |
| down | 252 | 0.17 | 0.04 | 11.5 | S37 21%, S40 15%, S43 10% |

E_defect − E_perfect = −1410.7178 − (−1409.9047) = −0.813 eV.

With the second sampling of k the same atoms gave this.

```
   1 F= -.14107001E+04 E0= -.14106999E+04  d E =-.349803E-03  mag=     1.0000
```

There the difference is −1410.6999 − (−1409.8923) = −0.808 eV. The error bar is √(0.005² + 0.012²), which is rounded to 0.02 eV.

Against the pure elements, with E_F = 0, E_f = −0.813 − (−7.878) + (−2.857) = 4.21 ± 0.02 eV. It becomes 4.21 − (0.05) + (−3.02) = 1.14 eV when fixed by the rival phases.

##### Charge −1

VASP printed this energy after each step of the relaxation, in eV, and then these last iterations.

```
   1 F= -.14046741E+04 E0= -.14046741E+04  d E =-.675110E-20
   1 F= -.14065780E+04 E0= -.14065780E+04  d E =-.140658E+04
   2 F= -.14068636E+04 E0= -.14068636E+04  d E =-.140686E+04
   3 F= -.14069323E+04 E0= -.14069323E+04  d E =-.140693E+04
   4 F= -.14069712E+04 E0= -.14069712E+04  d E =-.140697E+04
   5 F= -.14069817E+04 E0= -.14069817E+04  d E =-.140698E+04
   6 F= -.14069889E+04 E0= -.14069889E+04  d E =-.140699E+04
   7 F= -.14069918E+04 E0= -.14069918E+04  d E =-.140699E+04
   8 F= -.14069936E+04 E0= -.14069936E+04  d E =-.140699E+04
   9 F= -.14069944E+04 E0= -.14069944E+04  d E =-.140699E+04
   1 F= -.14069948E+04 E0= -.14069948E+04  d E =-.562845E-11
   1 F= -.14067789E+04 E0= -.14067789E+04  d E =-.802518E-17
   1 F= -.14069940E+04 E0= -.14069940E+04  d E =-.121934E-14

       N       E                     dE             d eps       ncg     rms          rms(c)
...
DAV:   8    -0.140700369524E+04    0.36914E-01   -0.16472E-01   624   0.937E-01    0.152E+00
DAV:   9    -0.140699366638E+04    0.10029E-01   -0.77668E-02   752   0.760E-01    0.910E-01
DAV:  10    -0.140699462719E+04   -0.96081E-03   -0.38483E-02   568   0.447E-01    0.653E-01
DAV:  11    -0.140699427276E+04    0.35443E-03   -0.39617E-03   664   0.176E-01    0.402E-01
DAV:  12    -0.140699396794E+04    0.30482E-03   -0.57667E-03   632   0.232E-01    0.146E-01
DAV:  13    -0.140699401342E+04   -0.45472E-04   -0.16002E-03   544   0.949E-02
   1 F= -.14069940E+04 E0= -.14069940E+04  d E =-.121934E-14

  free  energy   TOTEN  =     -1406.99401342 eV
  energy  without entropy=    -1406.99401342  energy(sigma->0) =    -1406.99401342
```

At this charge every ion could keep its nominal one. It started from the perfect crystal's positions, slightly shaken. In 13 steps F fell by 2.32 eV, E0 ended at −1406.9940 eV, and the largest force ended at 0.091 eV/Å. Its electrons are even in number, and this run had no unpaired spins. The relaxation and the second sampling of k took 31 min of wall time on 16 CPU cores.

Its atoms are F 1 to 11, S 12 to 60, Sb 61 to 72 and W 73 to 84. These are the relaxed atoms nearest to the defect, and any others that moved far.

| Atom | From the defect (Å) | Offset x, y, z (Å) | Moved (Å) |
|---|---|---|---|
| S12 (the defect's) | 0.00 | 0.00 0.00 0.00 | 0.33 |
| Sb66 | 2.36 | −1.53 0.02 −1.80 | 0.12 |
| Sb63 | 2.73 | 1.00 −2.33 1.01 | 0.17 |
| Sb61 | 2.84 | 1.24 2.55 −0.14 | 0.16 |
| F9 | 2.90 | 2.89 0.20 −0.11 | 0.30 |
| F4 | 3.07 | −3.03 0.03 −0.49 | 0.28 |
| F3 | 3.15 | −0.09 2.72 −1.59 | 0.24 |
| F5 | 3.15 | −1.70 −1.95 −1.80 | 0.26 |
| S13 | 3.33 | 0.72 0.97 3.11 | 0.10 |
| S14 | 3.45 | −1.43 −3.00 0.94 | 0.03 |
| S19 | 3.48 | 0.86 −1.06 3.20 | 0.06 |
| S28 | 3.57 | −1.53 2.85 1.51 | 0.08 |
| S16 | 3.62 | −1.33 1.48 3.03 | 0.19 |
| S20 | 3.68 | 1.35 −0.31 −3.40 | 0.07 |

VASP's levels round the last filled one were these, in eV.

```
 k-point     1 :       0.1880    0.1870   -0.4580
  band No.  band energies     occupation
    247       3.3328      2.00000
    248       3.3765      2.00000
    249       3.5490      2.00000
    250       3.5684      2.00000
    251       3.6426      2.00000
    252       3.6916      2.00000
    253       5.6647      0.00000
    254       5.6720      0.00000
    255       5.6833      0.00000
    256       5.6990      0.00000
    257       5.7495      0.00000
    258       5.7615      0.00000
```

The mean potential at the atoms differs from the perfect cell's so that −0.077 eV is added to each, and the perfect cell's highest filled level, 3.543 eV, is taken away. The shares are from VASP's projections on the atoms.

| Band | Level (eV) | Filling | Atoms spanned | Largest shares |
|---|---|---|---|---|
| 252 | 0.07 | 1.00 | 9.7 | S37 22%, S40 17%, S43 9% |
| 253 | 2.05 | 0.00 | 22.3 | W73 10%, W82 8%, W83 7% |
| 254 | 2.05 | 0.00 | 20.7 | W79 11%, W77 9%, W82 7% |

VASP's potentials at the atoms were these, in eV.

```
       1 -79.9754       2 -79.7392       3 -79.8963       4 -79.8508       5 -79.8550
       6 -79.9800       7 -79.6229       8 -80.0981       9 -79.9361      10 -79.8937
      11 -80.0130      12 -89.2839      13 -91.1676      14 -90.0700      15 -90.5869
      16 -91.2420      17 -89.6550      18 -90.2110      19 -90.4823      20 -91.0885
      21 -91.0372      22 -91.0126      23 -91.0025      24 -91.0317      25 -90.9964
      26 -91.0022      27 -91.3256      28 -90.9920      29 -90.2056      30 -91.2627
      31 -91.0115      32 -90.9900      33 -91.0087      34 -91.0586      35 -91.0015
      36 -91.0265      37 -91.1416      38 -89.9338      39 -90.6220      40 -91.2249
      41 -89.9551      42 -90.2174      43 -90.4017      44 -91.0740      45 -91.0282
      46 -91.0180      47 -91.0016      48 -91.0407      49 -90.9987      50 -91.0054
      51 -91.3619      52 -90.9692      53 -90.2076      54 -91.2509      55 -91.0124
      56 -90.9898      57 -91.0051      58 -91.0572      59 -90.9974      60 -91.0294
      61 -94.5462      62 -94.2932      63 -93.9995      64 -94.1573      65 -94.3134
      66 -94.2463      67 -94.6940      68 -94.2969      69 -94.0500      70 -94.0813
      71 -94.3421      72 -94.7101      73 -47.8940      74 -47.9115      75 -47.8956
      76 -47.9223      77 -47.8989      78 -47.9220      79 -47.8948      80 -47.9121
      81 -47.9001      82 -47.9200      83 -47.8977      84 -47.9224
```

The point-charge model gives +0.100 eV for the images. Beyond 5.45 Å the 53 far atoms' potentials differ from the model's by −0.107 V, with a scatter of 0.064 V. So E_corr = 0.100 − (−1)(−0.107) = −0.007 eV.

E_defect − E_perfect = −1406.9940 − (−1409.9047) = 2.911 eV.

With the second sampling of k the same atoms gave this.

```
   1 F= -.14069774E+04 E0= -.14069774E+04  d E =-.125682E-22
```

There the difference is −1406.9775 − (−1409.8923) = 2.915 eV. The error bar is √(0.004² + 0.064² + 0.002²), which is rounded to 0.07 eV.

Against the pure elements, with E_F = 0, E_f = 2.911 + (−0.007) − (−7.878) + (−2.857) + (−1)(3.355) = 4.57 ± 0.07 eV. It becomes 4.57 − (0.05) + (−3.02) = 1.50 eV when fixed by the rival phases.

##### Its transition levels

Its lowest states cross where E_F = (4.57 − (4.21))/1 = 0.36 eV, from 0 to −1.

#### The F vacancy, on site F2

##### Charge +1

VASP printed this energy after each step of the relaxation, in eV, and then these last iterations.

```
   1 F= -.14064220E+04 E0= -.14064220E+04  d E =-.123361E-09
   1 F= -.14068061E+04 E0= -.14068061E+04  d E =-.140681E+04
   2 F= -.14069889E+04 E0= -.14069889E+04  d E =-.140699E+04
   3 F= -.14071645E+04 E0= -.14071645E+04  d E =-.140716E+04
   4 F= -.14072291E+04 E0= -.14072291E+04  d E =-.140723E+04
   5 F= -.14073040E+04 E0= -.14073040E+04  d E =-.140730E+04
   6 F= -.14073571E+04 E0= -.14073571E+04  d E =-.140736E+04
   7 F= -.14073783E+04 E0= -.14073783E+04  d E =-.140738E+04
   8 F= -.14073888E+04 E0= -.14073888E+04  d E =-.140739E+04
   9 F= -.14073943E+04 E0= -.14073943E+04  d E =-.140739E+04
  10 F= -.14073983E+04 E0= -.14073983E+04  d E =-.140740E+04
  11 F= -.14074012E+04 E0= -.14074012E+04  d E =-.140740E+04
  12 F= -.14074041E+04 E0= -.14074041E+04  d E =-.140740E+04
  13 F= -.14074064E+04 E0= -.14074064E+04  d E =-.140741E+04
  14 F= -.14074099E+04 E0= -.14074099E+04  d E =-.140741E+04
  15 F= -.14074153E+04 E0= -.14074153E+04  d E =-.140742E+04
  16 F= -.14074199E+04 E0= -.14074199E+04  d E =-.140742E+04
  17 F= -.14073995E+04 E0= -.14073995E+04  d E =-.140740E+04
  18 F= -.14074275E+04 E0= -.14074275E+04  d E =-.140743E+04
  19 F= -.14074250E+04 E0= -.14074250E+04  d E =-.140742E+04
  20 F= -.14074333E+04 E0= -.14074333E+04  d E =-.140743E+04
  21 F= -.14074362E+04 E0= -.14074362E+04  d E =-.140744E+04
  22 F= -.14074251E+04 E0= -.14074251E+04  d E =-.140743E+04
  23 F= -.14074370E+04 E0= -.14074370E+04  d E =-.140744E+04
   1 F= -.14074379E+04 E0= -.14074379E+04  d E =-.271754E-12
   1 F= -.14072317E+04 E0= -.14072317E+04  d E =-.230344E-17
   1 F= -.14074377E+04 E0= -.14074377E+04  d E =-.110938E-12

       N       E                     dE             d eps       ncg     rms          rms(c)
...
DAV:   7    -0.140748110717E+04    0.52354E-01   -0.69602E-01   632   0.162E+00    0.226E+00
DAV:   8    -0.140743487619E+04    0.46231E-01   -0.34381E-01   648   0.157E+00    0.135E+00
DAV:   9    -0.140743784286E+04   -0.29667E-02   -0.60158E-02   568   0.496E-01    0.935E-01
DAV:  10    -0.140743774005E+04    0.10281E-03   -0.61268E-03   656   0.192E-01    0.620E-01
DAV:  11    -0.140743776640E+04   -0.26348E-04   -0.32414E-03   608   0.175E-01    0.189E-01
DAV:  12    -0.140743772286E+04    0.43548E-04   -0.10708E-03   536   0.858E-02
   1 F= -.14074377E+04 E0= -.14074377E+04  d E =-.110938E-12

  free  energy   TOTEN  =     -1407.43772286 eV
  energy  without entropy=    -1407.43772286  energy(sigma->0) =    -1407.43772286
```

At this charge every ion could keep its nominal one. It started from the perfect crystal's positions, slightly shaken. In 27 steps F fell by 1.02 eV, E0 ended at −1407.4377 eV, and the largest force ended at 0.092 eV/Å. Its electrons are even in number, and this run had no unpaired spins. The relaxation and the second sampling of k took 34 min of wall time on 16 CPU cores.

Its atoms are F 1 to 11, S 12 to 59, Sb 60 to 71 and W 72 to 83. These are the relaxed atoms nearest to the defect, and any others that moved far.

| Atom | From the defect (Å) | Offset x, y, z (Å) | Moved (Å) |
|---|---|---|---|
| Sb66 | 2.17 | −0.15 −2.16 0.02 | 0.28 |
| F8 | 2.49 | −1.50 −1.52 −1.28 | 0.41 |
| S28 | 2.69 | −0.02 1.08 −2.46 | 0.21 |
| F1 | 2.81 | 1.00 −2.10 −1.58 | 0.42 |
| Sb62 | 2.89 | −0.28 2.61 1.22 | 0.07 |
| S16 | 2.97 | 0.04 0.75 2.87 | 0.27 |
| S13 | 3.55 | −2.74 1.98 1.08 | 0.12 |
| S27 | 3.55 | 2.75 −1.52 1.65 | 0.07 |
| S37 | 3.61 | 2.77 2.05 1.08 | 0.07 |
| S51 | 3.71 | −2.93 −1.57 1.66 | 0.15 |
| Sb61 | 3.76 | −2.53 0.64 −2.71 | 0.07 |
| Sb69 | 4.03 | 2.59 0.60 3.03 | 0.05 |
| F11 | 4.07 | −1.25 −3.86 −0.27 | 0.52 |
| Sb67 | 4.14 | 3.07 0.59 −2.72 | 0.11 |
| F3 | 4.19 | 1.30 −3.99 0.03 | 0.32 |
| F4 | 4.76 | −3.12 3.32 −1.40 | 0.39 |

VASP's levels round the last filled one were these, in eV.

```
 k-point     1 :       0.1880    0.1870   -0.4580
  band No.  band energies     occupation
    243       3.3018      2.00000
    244       3.3274      2.00000
    245       3.3940      2.00000
    246       3.4092      2.00000
    247       3.4465      2.00000
    248       3.6598      2.00000
    249       5.6109      0.00000
    250       5.6604      0.00000
    251       5.7379      0.00000
    252       5.7627      0.00000
    253       5.8171      0.00000
    254       5.8354      0.00000
```

The mean potential at the atoms differs from the perfect cell's so that +0.031 eV is added to each, and the perfect cell's highest filled level, 3.543 eV, is taken away. The shares are from VASP's projections on the atoms.

| Band | Level (eV) | Filling | Atoms spanned | Largest shares |
|---|---|---|---|---|
| 248 | 0.15 | 1.00 | 22.3 | W73 6%, W79 6%, W80 6% |
| 249 | 2.10 | 0.00 | 20.2 | Sb70 18%, S19 6%, S29 4% |

VASP's potentials at the atoms were these, in eV.

```
       1 -80.6579       2 -80.5604       3 -81.1791       4 -80.4035       5 -80.5079
       6 -80.5805       7 -80.4131       8 -80.5526       9 -80.5860      10 -80.3911
      11 -81.5198      12 -91.4428      13 -90.3707      14 -90.7533      15 -91.4539
      16 -90.4220      17 -90.3558      18 -90.8284      19 -91.6904      20 -90.7031
      21 -90.6745      22 -90.6391      23 -90.6656      24 -90.6363      25 -90.6420
      26 -91.4863      27 -91.2749      28 -90.4277      29 -91.5583      30 -90.6613
      31 -90.6381      32 -90.6460      33 -90.6935      34 -90.6462      35 -90.6552
      36 -91.5206      37 -90.3421      38 -90.7967      39 -91.4929      40 -90.4155
      41 -90.4696      42 -90.7506      43 -91.3178      44 -90.6929      45 -90.6673
      46 -90.6404      47 -90.6715      48 -90.6363      49 -90.6465      50 -91.6719
      51 -91.3338      52 -90.3935      53 -91.4595      54 -90.6625      55 -90.6346
      56 -90.6420      57 -90.6937      58 -90.6469      59 -90.6594      60 -95.1987
      61 -94.3917      62 -94.3936      63 -94.5000      64 -94.5141      65 -95.3860
      66 -95.7646      67 -94.4182      68 -94.3901      69 -94.5040      70 -94.6984
      71 -95.4476      72 -47.5559      73 -47.5619      74 -47.5591      75 -47.5756
      76 -47.5512      77 -47.5739      78 -47.5489      79 -47.5671      80 -47.5540
      81 -47.5757      82 -47.5523      83 -47.5749
```

The point-charge model gives +0.100 eV for the images. Beyond 5.45 Å the 53 far atoms' potentials differ from the model's by +0.041 V, with a scatter of 0.102 V. So E_corr = 0.100 − (+1)(0.041) = +0.058 eV.

E_defect − E_perfect = −1407.4377 − (−1409.9047) = 2.467 eV.

With the second sampling of k the same atoms gave this.

```
   1 F= -.14074287E+04 E0= -.14074287E+04  d E =-.374682E-19
```

There the difference is −1407.4287 − (−1409.8923) = 2.464 eV. The error bar is √(0.003² + 0.102² + 0.001²), which is rounded to 0.10 eV.

Against the pure elements, with E_F = 0, E_f = 2.467 + (0.058) + (−2.857) + (+1)(3.355) = 3.02 ± 0.10 eV. It becomes 3.02 + (−3.02) = 0.01 eV when fixed by the rival phases.

##### Charge 0, from the atoms of charge −1

VASP printed this energy after each step of the relaxation, in eV, and then these last iterations.

```
   1 F= -.14022586E+04 E0= -.14022586E+04  d E =-.142265E-24  mag=     1.0000
   1 F= -.14024055E+04 E0= -.14024055E+04  d E =-.140241E+04  mag=     1.0000
   2 F= -.14024911E+04 E0= -.14024911E+04  d E =-.140249E+04  mag=     1.0000
   3 F= -.14025391E+04 E0= -.14025391E+04  d E =-.140254E+04  mag=     1.0000
   4 F= -.14025872E+04 E0= -.14025872E+04  d E =-.140259E+04  mag=     1.0000
   5 F= -.14026166E+04 E0= -.14026166E+04  d E =-.140262E+04  mag=     1.0000
   6 F= -.14026409E+04 E0= -.14026409E+04  d E =-.140264E+04  mag=     1.0000
   7 F= -.14026770E+04 E0= -.14026770E+04  d E =-.140268E+04  mag=     1.0000
   8 F= -.14026865E+04 E0= -.14026865E+04  d E =-.140269E+04  mag=     1.0000
   9 F= -.14027037E+04 E0= -.14027037E+04  d E =-.140270E+04  mag=     1.0000
  10 F= -.14027132E+04 E0= -.14027132E+04  d E =-.140271E+04  mag=     1.0000
  11 F= -.14027232E+04 E0= -.14027232E+04  d E =-.140272E+04  mag=     1.0000
  12 F= -.14027185E+04 E0= -.14027185E+04  d E =-.140272E+04  mag=     1.0000
  13 F= -.14027261E+04 E0= -.14027261E+04  d E =-.140273E+04  mag=     1.0000
  14 F= -.14027239E+04 E0= -.14027239E+04  d E =-.140272E+04  mag=     1.0000
  15 F= -.14027270E+04 E0= -.14027270E+04  d E =-.140273E+04  mag=     1.0000
  16 F= -.14024059E+04 E0= -.14024059E+04  d E =-.140241E+04  mag=     1.0000
  17 F= -.14027249E+04 E0= -.14027249E+04  d E =-.140272E+04  mag=     1.0000
  18 F= -.14027123E+04 E0= -.14027123E+04  d E =-.140271E+04  mag=     1.0000
   1 F= -.14027126E+04 E0= -.14027126E+04  d E =-.655715E-13  mag=     1.0000

       N       E                     dE             d eps       ncg     rms          rms(c)
DAV:   1    -0.140271261582E+04   -0.14027E+04   -0.17187E-05   576   0.839E-03    0.454E-03
DAV:   2    -0.140271261613E+04   -0.30749E-06   -0.46567E-06   576   0.385E-03    0.385E-03
DAV:   3    -0.140271261595E+04    0.17523E-06   -0.18271E-06   576   0.226E-03
   1 F= -.14027126E+04 E0= -.14027126E+04  d E =-.655715E-13  mag=     1.0000

  free  energy   TOTEN  =     -1402.71261595 eV
  energy  without entropy=    -1402.71261595  energy(sigma->0) =    -1402.71261595
```

It has 1 electron more than the nominal charges would give. It started from an earlier relaxed structure of charge −1, whose atoms had ended in other places. In 20 steps F fell by 0.45 eV, E0 ended at −1402.7126 eV, and the largest force ended at 0.281 eV/Å. The cell's moment is 1.00 μB. The relaxation and the second sampling of k took 59 min of wall time on 16 CPU cores.

Its atoms are F 1 to 11, S 12 to 59, Sb 60 to 71 and W 72 to 83. These are the relaxed atoms nearest to the defect, and any others that moved far or hold much spin, with the moments that VASP found in their spheres.

| Atom | From the defect (Å) | Offset x, y, z (Å) | Moved (Å) | Moment (μB) |
|---|---|---|---|---|
| Sb66 | 1.39 | −0.01 −1.39 −0.02 | 0.57 | 0.34 |
| F8 | 2.67 | −1.38 −1.79 −1.42 | 0.10 | 0.03 |
| F1 | 2.71 | 1.30 −1.90 −1.42 | 0.04 | 0.03 |
| S28 | 2.74 | −0.06 1.09 −2.52 | 0.15 | 0.00 |
| Sb62 | 2.98 | −0.25 2.71 1.23 | 0.13 | 0.00 |
| S16 | 3.06 | 0.06 0.87 2.94 | 0.16 | 0.00 |
| S27 | 3.48 | 2.70 −1.48 1.61 | 0.04 | 0.00 |
| S51 | 3.54 | −2.83 −1.45 1.57 | 0.09 | 0.00 |
| S13 | 3.58 | −2.73 2.08 1.04 | 0.08 | 0.00 |
| S37 | 3.65 | 2.78 2.10 1.08 | 0.06 | 0.00 |
| Sb61 | 3.82 | −2.58 0.62 −2.74 | 0.07 | 0.00 |
| Sb69 | 4.04 | 2.61 0.65 3.00 | 0.07 | 0.00 |
| Sb67 | 4.11 | 2.98 0.61 −2.76 | 0.05 | 0.00 |
| Sb63 | 4.26 | −2.94 0.66 3.02 | 0.06 | 0.00 |

VASP's levels round the last filled one were these, in eV.

```
 spin component 1
 k-point     1 :       0.1880    0.1870   -0.4580
  band No.  band energies     occupation
    244       3.2624      1.00000
    245       3.3248      1.00000
    246       3.3830      1.00000
    247       3.4519      1.00000
    248       3.5008      1.00000
    249       4.0075      1.00000
    250       5.6563      0.00000
    251       5.6913      0.00000
    252       5.7097      0.00000
    253       5.7395      0.00000
    254       5.7630      0.00000
    255       5.8381      0.00000
 spin component 2
 k-point     1 :       0.1880    0.1870   -0.4580
  band No.  band energies     occupation
    243       3.1478      1.00000
    244       3.2726      1.00000
    245       3.3449      1.00000
    246       3.4080      1.00000
    247       3.4608      1.00000
    248       3.5076      1.00000
    249       5.2340      0.00000
    250       5.6741      0.00000
    251       5.7007      0.00000
    252       5.7174      0.00000
    253       5.7542      0.00000
    254       5.7723      0.00000
```

The mean potential at the atoms differs from the perfect cell's so that +0.014 eV is added to each, and the perfect cell's highest filled level, 3.543 eV, is taken away. The shares are from VASP's projections on the atoms.

| Spin | Band | Level (eV) | Filling | Atoms spanned | Largest shares |
|---|---|---|---|---|---|
| up | 249 | 0.48 | 1.00 | 3.2 | Sb66 54%, S36 9%, F8 6% |
| up | 250 | 2.13 | 0.00 | 41.1 | W82 5%, W83 5%, W72 5% |
| down | 248 | −0.02 | 1.00 | 18.5 | S53 14%, S26 13%, S14 5% |
| down | 249 | 1.70 | 0.00 | 4.5 | Sb66 45%, Sb70 8%, F8 5% |

E_defect − E_perfect = −1402.7126 − (−1409.9047) = 7.192 eV.

With the second sampling of k the same atoms gave this.

```
   1 F= -.14027031E+04 E0= -.14027031E+04  d E =-.135154E-11  mag=     1.0000
```

There the difference is −1402.7031 − (−1409.8923) = 7.189 eV. The error bar is √(0.003² + 0.020²), which is rounded to 0.02 eV.

Against the pure elements, with E_F = 0, E_f = 7.192 + (−2.857) = 4.34 ± 0.02 eV. It becomes 4.34 + (−3.02) = 1.32 eV when fixed by the rival phases.

##### Charge 0, another start

VASP printed this energy after each step of the relaxation, in eV, and then these last iterations.

```
   1 F= -.14008448E+04 E0= -.14008422E+04  d E =-.530596E-02  mag=     1.0000
   1 F= -.14013023E+04 E0= -.14013003E+04  d E =-.140130E+04  mag=     0.9999
   2 F= -.14017693E+04 E0= -.14017693E+04  d E =-.140177E+04  mag=     1.0000
   3 F= -.14018697E+04 E0= -.14018697E+04  d E =-.140187E+04  mag=     1.0000
   4 F= -.14019492E+04 E0= -.14019492E+04  d E =-.140195E+04  mag=     1.0000
   5 F= -.14020297E+04 E0= -.14020297E+04  d E =-.140203E+04  mag=     1.0000
   6 F= -.14020828E+04 E0= -.14020828E+04  d E =-.140208E+04  mag=     1.0000
   7 F= -.14021590E+04 E0= -.14021590E+04  d E =-.140216E+04  mag=     1.0000
   8 F= -.14021969E+04 E0= -.14021969E+04  d E =-.140220E+04  mag=     1.0000
   9 F= -.14022265E+04 E0= -.14022265E+04  d E =-.140223E+04  mag=     1.0000
  10 F= -.14022436E+04 E0= -.14022436E+04  d E =-.140224E+04  mag=     1.0000
  11 F= -.14022406E+04 E0= -.14022406E+04  d E =-.140224E+04  mag=     1.0000
  12 F= -.14022617E+04 E0= -.14022617E+04  d E =-.140226E+04  mag=     1.0000
  13 F= -.14022707E+04 E0= -.14022707E+04  d E =-.140227E+04  mag=     1.0000
  14 F= -.14022784E+04 E0= -.14022784E+04  d E =-.140228E+04  mag=     1.0000
  15 F= -.14022821E+04 E0= -.14022821E+04  d E =-.140228E+04  mag=     1.0000
  16 F= -.14022893E+04 E0= -.14022893E+04  d E =-.140229E+04  mag=     1.0000
  17 F= -.14013838E+04 E0= -.14013838E+04  d E =-.140138E+04  mag=     1.0000
  18 F= -.14022914E+04 E0= -.14022914E+04  d E =-.140229E+04  mag=     1.0000
  19 F= -.14023013E+04 E0= -.14023013E+04  d E =-.140230E+04  mag=     1.0000
  20 F= -.14023138E+04 E0= -.14023138E+04  d E =-.140231E+04  mag=     1.0000
  21 F= -.14022923E+04 E0= -.14022923E+04  d E =-.140229E+04  mag=     1.0000
  22 F= -.14023237E+04 E0= -.14023237E+04  d E =-.140232E+04  mag=     1.0000
  23 F= -.14023229E+04 E0= -.14023229E+04  d E =-.140232E+04  mag=     1.0000
  24 F= -.14023344E+04 E0= -.14023344E+04  d E =-.140233E+04  mag=     1.0000
  25 F= -.14023361E+04 E0= -.14023361E+04  d E =-.140234E+04  mag=     1.0000
  26 F= -.14023376E+04 E0= -.14023376E+04  d E =-.140234E+04  mag=     1.0000
  27 F= -.14021240E+04 E0= -.14021240E+04  d E =-.140212E+04  mag=     1.0000
  28 F= -.14023415E+04 E0= -.14023415E+04  d E =-.140234E+04  mag=     1.0000
  29 F= -.14023466E+04 E0= -.14023466E+04  d E =-.140235E+04  mag=     1.0000
  30 F= -.14023491E+04 E0= -.14023491E+04  d E =-.140235E+04  mag=     1.0000
  31 F= -.14023555E+04 E0= -.14023555E+04  d E =-.140236E+04  mag=     1.0000
  32 F= -.14023502E+04 E0= -.14023502E+04  d E =-.140235E+04  mag=     1.0000
  33 F= -.14023579E+04 E0= -.14023579E+04  d E =-.140236E+04  mag=     1.0000
  34 F= -.14023579E+04 E0= -.14023579E+04  d E =-.140236E+04  mag=     1.0000
  35 F= -.14023578E+04 E0= -.14023578E+04  d E =-.140236E+04  mag=     1.0000
  36 F= -.14017746E+04 E0= -.14017746E+04  d E =-.140177E+04  mag=     1.0000
  37 F= -.14023352E+04 E0= -.14023352E+04  d E =-.140234E+04  mag=     1.0000
  38 F= -.14023567E+04 E0= -.14023567E+04  d E =-.140236E+04  mag=     1.0000
   1 F= -.14023584E+04 E0= -.14023584E+04  d E =-.219397E-19  mag=     1.0000

       N       E                     dE             d eps       ncg     rms          rms(c)
DAV:   1    -0.140235836693E+04   -0.14024E+04   -0.50953E-04   624   0.366E-02    0.164E-02
DAV:   2    -0.140235837948E+04   -0.12547E-04   -0.13737E-04   576   0.206E-02    0.172E-02
DAV:   3    -0.140235838350E+04   -0.40148E-05   -0.57692E-05   576   0.106E-02
   1 F= -.14023584E+04 E0= -.14023584E+04  d E =-.219397E-19  mag=     1.0000

  free  energy   TOTEN  =     -1402.35838350 eV
  energy  without entropy=    -1402.35838350  energy(sigma->0) =    -1402.35838350
```

It has 1 electron more than the nominal charges would give. It started from PET-MAD's structure, with the bonds round one or two ions bent to hold the extra charge, slightly shaken. In 40 steps F fell by 1.51 eV, E0 ended at −1402.3584 eV, and the largest force ended at 0.096 eV/Å. The cell's moment is 1.00 μB. The relaxation and the second sampling of k took 111 min of wall time on 16 CPU cores.

Its atoms are F 1 to 11, S 12 to 59, Sb 60 to 71 and W 72 to 83. These are the relaxed atoms nearest to the defect, and any others that moved far or hold much spin, with the moments that VASP found in their spheres.

| Atom | From the defect (Å) | Offset x, y, z (Å) | Moved (Å) | Moment (μB) |
|---|---|---|---|---|
| Sb66 | 2.21 | −0.17 −2.20 −0.04 | 0.33 | 0.00 |
| F8 | 2.50 | −1.57 −1.51 −1.23 | 0.45 | 0.00 |
| S28 | 2.76 | 0.03 0.98 −2.58 | 0.23 | 0.02 |
| F1 | 2.89 | 0.91 −2.17 −1.67 | 0.56 | 0.00 |
| Sb62 | 2.96 | −0.29 2.71 1.15 | 0.14 | 0.00 |
| S16 | 3.00 | 0.03 0.90 2.87 | 0.22 | 0.00 |
| S27 | 3.51 | 2.72 −1.41 1.71 | 0.09 | 0.00 |
| S13 | 3.61 | −2.75 2.08 1.05 | 0.07 | 0.00 |
| S37 | 3.65 | 2.76 2.14 1.06 | 0.07 | 0.00 |
| S51 | 3.69 | −2.94 −1.45 1.68 | 0.13 | 0.00 |
| Sb61 | 3.74 | −2.45 0.62 −2.76 | 0.10 | 0.00 |
| Sb69 | 4.05 | 2.58 0.74 3.04 | 0.09 | 0.00 |
| F11 | 4.06 | −1.15 −3.89 −0.23 | 0.52 | 0.00 |
| Sb67 | 4.21 | 3.12 0.72 −2.74 | 0.14 | 0.00 |
| Sb70 | 5.22 | 0.29 2.08 −4.78 | 0.62 | 0.33 |
| Sb71 | 5.51 | −3.28 −4.04 −1.81 | 0.58 | 0.00 |
| S19 | 5.54 | 0.00 4.76 −2.84 | 0.33 | 0.03 |
| S50 | 7.47 | −0.12 5.89 −4.58 | 0.34 | 0.00 |

VASP's levels round the last filled one were these, in eV.

```
 spin component 1
 k-point     1 :       0.1880    0.1870   -0.4580
  band No.  band energies     occupation
    244       3.2313      1.00000
    245       3.2757      1.00000
    246       3.3692      1.00000
    247       3.4407      1.00000
    248       3.5688      1.00000
    249       4.5920      1.00000
    250       5.6470      0.00000
    251       5.6576      0.00000
    252       5.6924      0.00000
    253       5.7370      0.00000
    254       5.7734      0.00000
    255       5.8330      0.00000
 spin component 2
 k-point     1 :       0.1880    0.1870   -0.4580
  band No.  band energies     occupation
    243       3.1642      1.00000
    244       3.2353      1.00000
    245       3.2823      1.00000
    246       3.3939      1.00000
    247       3.4499      1.00000
    248       3.5879      1.00000
    249       5.5607      0.00000
    250       5.6569      0.00000
    251       5.6796      0.00000
    252       5.7074      0.00000
    253       5.7563      0.00000
    254       5.8162      0.00000
```

The mean potential at the atoms differs from the perfect cell's so that +0.029 eV is added to each, and the perfect cell's highest filled level, 3.543 eV, is taken away. The shares are from VASP's projections on the atoms.

| Spin | Band | Level (eV) | Filling | Atoms spanned | Largest shares |
|---|---|---|---|---|---|
| up | 249 | 1.08 | 1.00 | 3.3 | Sb70 53%, S28 9%, S41 7% |
| up | 250 | 2.13 | 0.00 | 35.9 | Sb69 6%, Sb62 5%, W82 5% |
| down | 248 | 0.07 | 1.00 | 10.2 | S53 21%, S26 18%, S14 8% |
| down | 249 | 2.05 | 0.00 | 16.8 | Sb70 20%, W78 7%, W77 6% |

E_defect − E_perfect = −1402.3584 − (−1409.9047) = 7.546 eV.

With the second sampling of k the same atoms gave this.

```
   1 F= -.14023513E+04 E0= -.14023513E+04  d E =-.265450E-14  mag=     1.0000
```

There the difference is −1402.3513 − (−1409.8923) = 7.541 eV. The error bar is √(0.005² + 0.004²), which is rounded to 0.01 eV.

Against the pure elements, with E_F = 0, E_f = 7.546 + (−2.857) = 4.69 ± 0.01 eV. It becomes 4.69 + (−3.02) = 1.67 eV when fixed by the rival phases. The first start shown for this charge has a formation energy lower by 0.354 eV, and that one counts.

##### Charge −1, from the atoms of charge 0

VASP printed this energy after each step of the relaxation, in eV, and then these last iterations.

```
   1 F= -.13968010E+04 E0= -.13968010E+04  d E =-.647627E-09
   1 F= -.13968839E+04 E0= -.13968839E+04  d E =-.139688E+04
   2 F= -.13969149E+04 E0= -.13969149E+04  d E =-.139691E+04
   3 F= -.13969426E+04 E0= -.13969426E+04  d E =-.139694E+04
   4 F= -.13969788E+04 E0= -.13969788E+04  d E =-.139698E+04
   5 F= -.13970183E+04 E0= -.13970183E+04  d E =-.139702E+04
   6 F= -.13970488E+04 E0= -.13970488E+04  d E =-.139705E+04
   7 F= -.13970478E+04 E0= -.13970478E+04  d E =-.139705E+04
   8 F= -.13970803E+04 E0= -.13970803E+04  d E =-.139708E+04
   9 F= -.13971084E+04 E0= -.13971084E+04  d E =-.139711E+04
  10 F= -.13971654E+04 E0= -.13971654E+04  d E =-.139717E+04
  11 F= -.13972282E+04 E0= -.13972282E+04  d E =-.139723E+04
  12 F= -.13973031E+04 E0= -.13973031E+04  d E =-.139730E+04
  13 F= -.13973715E+04 E0= -.13973715E+04  d E =-.139737E+04
  14 F= -.13974857E+04 E0= -.13974857E+04  d E =-.139749E+04
  15 F= -.13975558E+04 E0= -.13975558E+04  d E =-.139756E+04
  16 F= -.13976128E+04 E0= -.13976128E+04  d E =-.139761E+04
  17 F= -.13976551E+04 E0= -.13976551E+04  d E =-.139766E+04
  18 F= -.13976855E+04 E0= -.13976855E+04  d E =-.139769E+04
  19 F= -.13976966E+04 E0= -.13976966E+04  d E =-.139770E+04
  20 F= -.13977127E+04 E0= -.13977127E+04  d E =-.139771E+04
  21 F= -.13977275E+04 E0= -.13977275E+04  d E =-.139773E+04
  22 F= -.13977409E+04 E0= -.13977409E+04  d E =-.139774E+04
  23 F= -.13977544E+04 E0= -.13977544E+04  d E =-.139775E+04
  24 F= -.13977633E+04 E0= -.13977633E+04  d E =-.139776E+04
  25 F= -.13977718E+04 E0= -.13977718E+04  d E =-.139777E+04
  26 F= -.13977770E+04 E0= -.13977770E+04  d E =-.139778E+04
  27 F= -.13977829E+04 E0= -.13977829E+04  d E =-.139778E+04
  28 F= -.13977887E+04 E0= -.13977887E+04  d E =-.139779E+04
  29 F= -.13977924E+04 E0= -.13977924E+04  d E =-.139779E+04
  30 F= -.13977937E+04 E0= -.13977937E+04  d E =-.139779E+04
  31 F= -.13977964E+04 E0= -.13977964E+04  d E =-.139780E+04
  32 F= -.13977991E+04 E0= -.13977991E+04  d E =-.139780E+04
  33 F= -.13978025E+04 E0= -.13978025E+04  d E =-.139780E+04
  34 F= -.13978080E+04 E0= -.13978080E+04  d E =-.139781E+04
  35 F= -.13978142E+04 E0= -.13978142E+04  d E =-.139781E+04
  36 F= -.13978227E+04 E0= -.13978227E+04  d E =-.139782E+04
  37 F= -.13978298E+04 E0= -.13978298E+04  d E =-.139783E+04
  38 F= -.13978366E+04 E0= -.13978366E+04  d E =-.139784E+04
  39 F= -.13978466E+04 E0= -.13978466E+04  d E =-.139785E+04
  40 F= -.13978588E+04 E0= -.13978588E+04  d E =-.139786E+04
  41 F= -.13978770E+04 E0= -.13978770E+04  d E =-.139788E+04
  42 F= -.13978912E+04 E0= -.13978912E+04  d E =-.139789E+04
  43 F= -.13979073E+04 E0= -.13979073E+04  d E =-.139791E+04
  44 F= -.13979283E+04 E0= -.13979283E+04  d E =-.139793E+04
  45 F= -.13979623E+04 E0= -.13979623E+04  d E =-.139796E+04
  46 F= -.13980064E+04 E0= -.13980064E+04  d E =-.139801E+04
  47 F= -.13980373E+04 E0= -.13980373E+04  d E =-.139804E+04
  48 F= -.13980646E+04 E0= -.13980646E+04  d E =-.139806E+04
  49 F= -.13980920E+04 E0= -.13980920E+04  d E =-.139809E+04
  50 F= -.13981006E+04 E0= -.13981006E+04  d E =-.139810E+04
  51 F= -.13981139E+04 E0= -.13981139E+04  d E =-.139811E+04
  52 F= -.13981230E+04 E0= -.13981230E+04  d E =-.139812E+04
  53 F= -.13981311E+04 E0= -.13981311E+04  d E =-.139813E+04
  54 F= -.13981400E+04 E0= -.13981400E+04  d E =-.139814E+04
  55 F= -.13981466E+04 E0= -.13981466E+04  d E =-.139815E+04
  56 F= -.13981525E+04 E0= -.13981525E+04  d E =-.139815E+04
  57 F= -.13981567E+04 E0= -.13981567E+04  d E =-.139816E+04
  58 F= -.13981596E+04 E0= -.13981596E+04  d E =-.139816E+04
  59 F= -.13981623E+04 E0= -.13981623E+04  d E =-.139816E+04
   1 F= -.13981643E+04 E0= -.13981643E+04  d E =-.360450E-33

       N       E                     dE             d eps       ncg     rms          rms(c)
...
DAV:   5    -0.139817145391E+04    0.11898E-01   -0.21623E-01   624   0.111E+00    0.133E+00
DAV:   6    -0.139816680932E+04    0.46446E-02   -0.10776E-01   600   0.769E-01    0.644E-01
DAV:   7    -0.139816521188E+04    0.15974E-02   -0.10312E-02   608   0.269E-01    0.440E-01
DAV:   8    -0.139816467641E+04    0.53547E-03   -0.10553E-02   712   0.264E-01    0.184E-01
DAV:   9    -0.139816426067E+04    0.41574E-03   -0.21332E-03   704   0.139E-01    0.116E-01
DAV:  10    -0.139816427662E+04   -0.15952E-04   -0.13843E-03   504   0.877E-02
   1 F= -.13981643E+04 E0= -.13981643E+04  d E =-.360450E-33

  free  energy   TOTEN  =     -1398.16427662 eV
  energy  without entropy=    -1398.16427662  energy(sigma->0) =    -1398.16427662
```

It has 2 electrons more than the nominal charges would give. It started from an earlier relaxed structure of charge 0, whose atoms had ended in other places. In 61 steps F fell by 1.36 eV, E0 ended at −1398.1643 eV, and the largest force ended at 0.072 eV/Å. Its electrons are even in number, and this run had no unpaired spins. The relaxation and the second sampling of k took 68 min of wall time on 16 CPU cores.

Its atoms are F 1 to 11, S 12 to 59, Sb 60 to 71 and W 72 to 83. These are the relaxed atoms nearest to the defect, and any others that moved far.

| Atom | From the defect (Å) | Offset x, y, z (Å) | Moved (Å) |
|---|---|---|---|
| Sb66 | 2.11 | −0.01 −2.10 −0.08 | 0.20 |
| F1 | 2.52 | 1.42 −1.59 −1.34 | 0.36 |
| S28 | 2.79 | 0.02 1.13 −2.55 | 0.12 |
| F8 | 2.87 | −1.09 −2.00 −1.74 | 0.44 |
| S16 | 3.06 | −0.06 0.96 2.90 | 0.23 |
| Sb62 | 3.24 | −0.43 3.05 0.99 | 0.57 |
| S27 | 3.46 | 2.68 −1.43 1.66 | 0.07 |
| S37 | 3.56 | 2.68 2.12 1.01 | 0.15 |
| S51 | 3.68 | −3.02 −1.28 1.68 | 0.28 |
| S13 | 3.76 | −2.85 2.28 0.90 | 0.32 |
| Sb61 | 3.81 | −2.48 0.63 −2.82 | 0.09 |
| Sb69 | 3.91 | 2.40 0.76 2.99 | 0.22 |
| F3 | 3.92 | 0.93 −3.81 −0.03 | 0.65 |
| F11 | 4.10 | −1.55 −3.79 −0.05 | 0.53 |
| Sb63 | 4.27 | −2.98 0.95 2.91 | 0.36 |
| F10 | 4.78 | 2.98 3.45 −1.42 | 0.34 |
| F2 | 4.86 | 4.35 −1.63 −1.45 | 0.32 |
| S39 | 4.96 | −2.74 −2.64 3.18 | 0.34 |
| F5 | 5.00 | −1.21 4.84 0.29 | 0.54 |
| F4 | 5.02 | −2.87 3.58 −2.04 | 0.63 |
| Sb70 | 5.20 | 0.31 2.02 −4.79 | 0.66 |
| S19 | 5.21 | 0.00 4.64 −2.37 | 0.79 |
| Sb65 | 5.36 | 3.06 −3.92 −2.00 | 0.67 |
| S38 | 5.55 | 2.86 −1.18 −4.61 | 0.57 |

VASP's levels round the last filled one were these, in eV.

```
 k-point     1 :       0.1880    0.1870   -0.4580
  band No.  band energies     occupation
    244       3.2144      2.00000
    245       3.2960      2.00000
    246       3.3409      2.00000
    247       3.4310      2.00000
    248       3.6376      2.00000
    249       3.9296      2.00000
    250       5.5039      0.00000
    251       5.5478      0.00000
    252       5.5652      0.00000
    253       5.5798      0.00000
    254       5.6198      0.00000
    255       5.6337      0.00000
```

The mean potential at the atoms differs from the perfect cell's so that +0.022 eV is added to each, and the perfect cell's highest filled level, 3.543 eV, is taken away. The shares are from VASP's projections on the atoms.

| Band | Level (eV) | Filling | Atoms spanned | Largest shares |
|---|---|---|---|---|
| 248 | 0.12 | 1.00 | 9.8 | S53 23%, S26 17%, S14 8% |
| 249 | 0.41 | 1.00 | 3.8 | S29 37%, S38 34%, S50 6% |
| 250 | 1.98 | 0.00 | 22.8 | W82 11%, W81 7%, W75 7% |
| 251 | 2.03 | 0.00 | 20.5 | W81 10%, W73 9%, W76 8% |
| 252 | 2.04 | 0.00 | 23.3 | W78 8%, W77 8%, W75 7% |

VASP's potentials at the atoms were these, in eV.

```
       1 -79.9356       2 -80.4517       3 -80.1259       4 -79.7044       5 -79.6487
       6 -80.5072       7 -80.3026       8 -80.1090       9 -80.1928      10 -80.0281
      11 -80.5627      12 -91.3774      13 -90.2543      14 -90.5552      15 -91.4358
      16 -89.6764      17 -90.1378      18 -90.7441      19 -90.7033      20 -91.1712
      21 -91.1395      22 -91.1134      23 -91.1549      24 -91.1319      25 -91.1183
      26 -91.1756      27 -91.0941      28 -90.0879      29 -90.2220      30 -91.1383
      31 -91.1217      32 -91.1016      33 -91.1646      34 -91.1249      35 -91.1253
      36 -91.4638      37 -90.1625      38 -90.3482      39 -91.5392      40 -90.2235
      41 -90.1297      42 -90.6940      43 -90.8516      44 -91.1560      45 -91.1422
      46 -91.1318      47 -91.1402      48 -91.1242      49 -91.1162      50 -90.5495
      51 -91.2785      52 -90.1046      53 -91.1101      54 -91.1373      55 -91.1252
      56 -91.1188      57 -91.2120      58 -91.1357      59 -91.1296      60 -95.1512
      61 -94.1983      62 -94.3337      63 -94.4354      64 -94.2740      65 -94.3744
      66 -95.0390      67 -94.2200      68 -94.2783      69 -94.2124      70 -94.1566
      71 -94.9649      72 -48.0251      73 -48.0374      74 -48.0298      75 -48.0378
      76 -48.0196      77 -48.0416      78 -48.0254      79 -48.0398      80 -48.0243
      81 -48.0592      82 -48.0340      83 -48.0462
```

The point-charge model gives +0.100 eV for the images. Beyond 5.45 Å the 54 far atoms' potentials differ from the model's by −0.036 V, with a scatter of 0.250 V. So E_corr = 0.100 − (−1)(−0.036) = +0.064 eV.

E_defect − E_perfect = −1398.1643 − (−1409.9047) = 11.740 eV.

With the second sampling of k the same atoms gave this.

```
   1 F= -.13981435E+04 E0= -.13981435E+04  d E =-.320432E-23
```

There the difference is −1398.1436 − (−1409.8923) = 11.749 eV. The error bar is √(0.008² + 0.250² + 0.003²), which is rounded to 0.25 eV.

Against the pure elements, with E_F = 0, E_f = 11.740 + (0.064) + (−2.857) + (−1)(3.355) = 5.59 ± 0.25 eV. It becomes 5.59 + (−3.02) = 2.58 eV when fixed by the rival phases.

##### Charge −1, another start

VASP printed this energy after each step of the relaxation, in eV, and then these last iterations.

```
   1 F= -.13953664E+04 E0= -.13953663E+04  d E =-.316891E-03  mag=    -0.0000
   1 F= -.13966699E+04 E0= -.13966699E+04  d E =-.139667E+04  mag=    -0.0000
   2 F= -.13972869E+04 E0= -.13972869E+04  d E =-.139729E+04  mag=    -0.0000
   3 F= -.13974691E+04 E0= -.13974691E+04  d E =-.139747E+04  mag=    -0.0000
   4 F= -.13975525E+04 E0= -.13975525E+04  d E =-.139755E+04  mag=    -0.0000
   5 F= -.13975972E+04 E0= -.13975972E+04  d E =-.139760E+04  mag=    -0.0000
   6 F= -.13976274E+04 E0= -.13976274E+04  d E =-.139763E+04  mag=    -0.0000
   7 F= -.13976482E+04 E0= -.13976482E+04  d E =-.139765E+04  mag=    -0.0000
   8 F= -.13976596E+04 E0= -.13976596E+04  d E =-.139766E+04  mag=    -0.0000
   9 F= -.13976649E+04 E0= -.13976649E+04  d E =-.139766E+04  mag=    -0.0000
  10 F= -.13976687E+04 E0= -.13976687E+04  d E =-.139767E+04  mag=     0.0000
  11 F= -.13976783E+04 E0= -.13976783E+04  d E =-.139768E+04  mag=     0.0000
  12 F= -.13976748E+04 E0= -.13976748E+04  d E =-.139767E+04  mag=     0.0000
  13 F= -.13976883E+04 E0= -.13976883E+04  d E =-.139769E+04  mag=    -0.0000
  14 F= -.13976794E+04 E0= -.13976794E+04  d E =-.139768E+04  mag=     0.0000
  15 F= -.13976986E+04 E0= -.13976986E+04  d E =-.139770E+04  mag=    -0.0000
  16 F= -.13977037E+04 E0= -.13977037E+04  d E =-.139770E+04  mag=    -0.0000
  17 F= -.13977149E+04 E0= -.13977149E+04  d E =-.139771E+04  mag=     0.0000
  18 F= -.13977253E+04 E0= -.13977253E+04  d E =-.139773E+04  mag=     0.0000
  19 F= -.13977303E+04 E0= -.13977303E+04  d E =-.139773E+04  mag=    -0.0000
  20 F= -.13977352E+04 E0= -.13977352E+04  d E =-.139774E+04  mag=     0.0000
  21 F= -.13977376E+04 E0= -.13977376E+04  d E =-.139774E+04  mag=     0.0000
  22 F= -.13969484E+04 E0= -.13969484E+04  d E =-.139695E+04  mag=    -0.0000
  23 F= -.13977373E+04 E0= -.13977373E+04  d E =-.139774E+04  mag=    -0.0000
  24 F= -.13977202E+04 E0= -.13977202E+04  d E =-.139772E+04  mag=     0.0000
  25 F= -.13977411E+04 E0= -.13977411E+04  d E =-.139774E+04  mag=     0.0000
  26 F= -.13977331E+04 E0= -.13977331E+04  d E =-.139773E+04  mag=     0.0000
  27 F= -.13977417E+04 E0= -.13977417E+04  d E =-.139774E+04  mag=    -0.0000
  28 F= -.13977437E+04 E0= -.13977437E+04  d E =-.139774E+04  mag=     0.0000
  29 F= -.13977451E+04 E0= -.13977451E+04  d E =-.139775E+04  mag=     0.0000
  30 F= -.13977441E+04 E0= -.13977441E+04  d E =-.139774E+04  mag=     0.0000
  31 F= -.13977331E+04 E0= -.13977331E+04  d E =-.139773E+04  mag=     0.0000
  32 F= -.13977493E+04 E0= -.13977493E+04  d E =-.139775E+04  mag=    -0.0000
  33 F= -.13977499E+04 E0= -.13977499E+04  d E =-.139775E+04  mag=     0.0000
  34 F= -.13977459E+04 E0= -.13977459E+04  d E =-.139775E+04  mag=     0.0000
  35 F= -.13977460E+04 E0= -.13977460E+04  d E =-.139775E+04  mag=    -0.0000
  36 F= -.13977484E+04 E0= -.13977484E+04  d E =-.139775E+04  mag=    -0.0000
   1 F= -.13977521E+04 E0= -.13977521E+04  d E =-.289795E-30  mag=    -0.0000

       N       E                     dE             d eps       ncg     rms          rms(c)
DAV:   1    -0.139775212641E+04   -0.13978E+04   -0.43585E-04   624   0.336E-02    0.272E-02
DAV:   2    -0.139775213695E+04   -0.10537E-04   -0.10479E-04   576   0.193E-02    0.151E-02
DAV:   3    -0.139775213927E+04   -0.23180E-05   -0.39701E-05   576   0.959E-03
   1 F= -.13977521E+04 E0= -.13977521E+04  d E =-.289795E-30  mag=    -0.0000

  free  energy   TOTEN  =     -1397.75213927 eV
  energy  without entropy=    -1397.75213927  energy(sigma->0) =    -1397.75213927
```

It has 2 electrons more than the nominal charges would give. It started from the perfect crystal's positions, with the bonds round one or two ions bent to hold the extra charge, slightly shaken. In 38 steps F fell by 2.39 eV, E0 ended at −1397.7521 eV, and the largest force ended at 0.078 eV/Å. The cell's moment is 0.00 μB. The relaxation and the second sampling of k took 100 min of wall time on 16 CPU cores.

Its atoms are F 1 to 11, S 12 to 59, Sb 60 to 71 and W 72 to 83. These are the relaxed atoms nearest to the defect, and any others that moved far or hold much spin, with the moments that VASP found in their spheres.

| Atom | From the defect (Å) | Offset x, y, z (Å) | Moved (Å) | Moment (μB) |
|---|---|---|---|---|
| Sb66 | 1.22 | −0.08 −1.21 0.14 | 0.74 | 0.00 |
| Sb62 | 2.13 | −0.15 1.94 0.89 | 0.76 | 0.00 |
| F1 | 2.35 | 1.29 −1.48 −1.29 | 0.45 | 0.00 |
| F8 | 2.40 | −1.42 −1.37 −1.37 | 0.50 | 0.00 |
| S28 | 2.84 | −0.07 1.21 −2.57 | 0.11 | 0.00 |
| S16 | 3.16 | 0.12 0.68 3.09 | 0.24 | 0.00 |
| S13 | 3.38 | −2.72 1.81 0.90 | 0.36 | 0.00 |
| S27 | 3.53 | 2.70 −1.60 1.62 | 0.12 | 0.00 |
| S37 | 3.56 | 2.84 1.89 1.02 | 0.25 | 0.00 |
| S51 | 3.64 | −2.84 −1.57 1.65 | 0.08 | 0.00 |
| Sb61 | 3.79 | −2.56 0.67 −2.71 | 0.07 | 0.00 |
| Sb69 | 4.04 | 2.66 0.50 3.01 | 0.16 | 0.00 |
| Sb67 | 4.07 | 2.95 0.67 −2.73 | 0.06 | 0.00 |
| Sb63 | 4.19 | −2.88 0.60 2.98 | 0.09 | 0.00 |
| F11 | 4.80 | −1.45 −4.58 0.09 | 0.33 | 0.00 |

VASP's levels round the last filled one were these, in eV. The second spin's were the same.

```
 spin component 1
 k-point     1 :       0.1880    0.1870   -0.4580
  band No.  band energies     occupation
    244       3.2999      1.00000
    245       3.3542      1.00000
    246       3.4512      1.00000
    247       3.5710      1.00000
    248       3.8100      1.00000
    249       4.6867      1.00000
    250       5.5380      0.00000
    251       5.5619      0.00000
    252       5.5904      0.00000
    253       5.6101      0.00000
    254       5.6633      0.00000
    255       5.6684      0.00000
```

The mean potential at the atoms differs from the perfect cell's so that +0.024 eV is added to each, and the perfect cell's highest filled level, 3.543 eV, is taken away. The shares are from VASP's projections on the atoms.

| Band | Level (eV) | Filling | Atoms spanned | Largest shares |
|---|---|---|---|---|
| 248 | 0.29 | 1.00 | 12.2 | S12 17%, Sb62 13%, Sb66 9% |
| 249 | 1.17 | 1.00 | 5.6 | S18 29%, Sb66 25%, S12 15% |
| 250 | 2.02 | 0.00 | 28.5 | W82 8%, W83 7%, W80 6% |
| 251 | 2.04 | 0.00 | 25.5 | W72 9%, W77 8%, W83 6% |

VASP's potentials at the atoms were these, in eV.

```
       1 -79.7430       2 -80.1682       3 -79.9730       4 -80.0718       5 -80.1865
       6 -80.1114       7 -80.0661       8 -79.9274       9 -80.2174      10 -80.2207
      11 -80.1386      12 -90.7753      13 -90.1749      14 -90.8231      15 -90.9890
      16 -90.1105      17 -90.3012      18 -89.4282      19 -91.2547      20 -91.1278
      21 -91.0870      22 -91.0907      23 -91.1122      24 -91.0612      25 -91.0919
      26 -91.5570      27 -91.0099      28 -90.4405      29 -91.4803      30 -91.0899
      31 -91.0506      32 -91.0984      33 -91.1346      34 -91.0316      35 -91.1082
      36 -91.1625      37 -90.2219      38 -90.7982      39 -91.2663      40 -90.2150
      41 -90.3555      42 -90.5621      43 -91.3214      44 -91.1212      45 -91.1010
      46 -91.0890      47 -91.1206      48 -91.0650      49 -91.0937      50 -91.5623
      51 -91.1296      52 -90.3844      53 -91.4689      54 -91.0947      55 -91.0654
      56 -91.0949      57 -91.1344      58 -91.0749      59 -91.1116      60 -94.8654
      61 -94.4484      62 -93.7981      63 -94.3270      64 -94.5085      65 -94.8549
      66 -93.8433      67 -94.4518      68 -94.3227      69 -94.3009      70 -94.5360
      71 -94.9792      72 -47.9828      73 -47.9823      74 -47.9883      75 -47.9892
      76 -47.9740      77 -48.0123      78 -47.9829      79 -47.9957      80 -47.9868
      81 -48.0062      82 -47.9830      83 -48.0083
```

The point-charge model gives +0.100 eV for the images. Beyond 5.45 Å the 54 far atoms' potentials differ from the model's by +0.007 V, with a scatter of 0.096 V. So E_corr = 0.100 − (−1)(0.007) = +0.107 eV.

E_defect − E_perfect = −1397.7521 − (−1409.9047) = 12.153 eV.

With the second sampling of k the same atoms gave this.

```
   1 F= -.13977497E+04 E0= -.13977497E+04  d E =-.157767E-13  mag=     0.0000
```

There the difference is −1397.7497 − (−1409.8923) = 12.143 eV. The error bar is √(0.010² + 0.096² + 0.002²), which is rounded to 0.10 eV.

Against the pure elements, with E_F = 0, E_f = 12.153 + (0.107) + (−2.857) + (−1)(3.355) = 6.05 ± 0.10 eV. It becomes 6.05 + (−3.02) = 3.03 eV when fixed by the rival phases. The first start shown for this charge has a formation energy lower by 0.455 eV, and that one counts.

##### Its transition levels

Its lowest states cross where E_F = (5.59 − (3.02))/2 = 1.28 eV, from +1 to −1.

#### The F interstitial, from void 1

##### Charge +1, started with one Sb oxidised by two

VASP printed this energy after each step of the relaxation, in eV, and then these last iterations.

```
   1 F= -.13838435E+04 E0= -.13838435E+04  d E =-.139081E-07
   1 F= -.14021917E+04 E0= -.14021917E+04  d E =-.140219E+04
   2 F= -.14077192E+04 E0= -.14077192E+04  d E =-.140772E+04
   3 F= -.14111474E+04 E0= -.14111474E+04  d E =-.141115E+04
   4 F= -.14125091E+04 E0= -.14125091E+04  d E =-.141251E+04
   5 F= -.14134616E+04 E0= -.14134616E+04  d E =-.141346E+04
   6 F= -.14139465E+04 E0= -.14139465E+04  d E =-.141395E+04
   7 F= -.14139173E+04 E0= -.14139173E+04  d E =-.141392E+04
   8 F= -.14140726E+04 E0= -.14140726E+04  d E =-.141407E+04
   9 F= -.14142762E+04 E0= -.14142762E+04  d E =-.141428E+04
  10 F= -.14143623E+04 E0= -.14143623E+04  d E =-.141436E+04
  11 F= -.14144218E+04 E0= -.14144218E+04  d E =-.141442E+04
  12 F= -.14144793E+04 E0= -.14144793E+04  d E =-.141448E+04
  13 F= -.14145614E+04 E0= -.14145614E+04  d E =-.141456E+04
  14 F= -.14146232E+04 E0= -.14146232E+04  d E =-.141462E+04
  15 F= -.14147109E+04 E0= -.14147109E+04  d E =-.141471E+04
  16 F= -.14147856E+04 E0= -.14147856E+04  d E =-.141479E+04
  17 F= -.14148441E+04 E0= -.14148441E+04  d E =-.141484E+04
  18 F= -.14148818E+04 E0= -.14148818E+04  d E =-.141488E+04
  19 F= -.14149033E+04 E0= -.14149033E+04  d E =-.141490E+04
  20 F= -.14149257E+04 E0= -.14149257E+04  d E =-.141493E+04
  21 F= -.14149376E+04 E0= -.14149376E+04  d E =-.141494E+04
  22 F= -.14149418E+04 E0= -.14149418E+04  d E =-.141494E+04
  23 F= -.14149447E+04 E0= -.14149447E+04  d E =-.141494E+04
   1 F= -.14149466E+04 E0= -.14149466E+04  d E =-.655952E-13
   1 F= -.14147916E+04 E0= -.14147916E+04  d E =-.187734E-11
   1 F= -.14149468E+04 E0= -.14149468E+04  d E =-.905954E-12

       N       E                     dE             d eps       ncg     rms          rms(c)
...
DAV:   9    -0.141494700416E+04    0.16886E-01   -0.81571E-02   760   0.875E-01    0.766E-01
DAV:  10    -0.141494722407E+04   -0.21990E-03   -0.48632E-02   576   0.557E-01    0.546E-01
DAV:  11    -0.141494714763E+04    0.76437E-04   -0.42355E-03   624   0.140E-01    0.401E-01
DAV:  12    -0.141494673607E+04    0.41156E-03   -0.35978E-03   648   0.183E-01    0.180E-01
DAV:  13    -0.141494682382E+04   -0.87752E-04   -0.17173E-03   520   0.973E-02    0.978E-02
DAV:  14    -0.141494675835E+04    0.65475E-04   -0.31388E-04   336   0.581E-02
   1 F= -.14149468E+04 E0= -.14149468E+04  d E =-.905954E-12

  free  energy   TOTEN  =     -1414.94675835 eV
  energy  without entropy=    -1414.94675835  energy(sigma->0) =    -1414.94675835
```

It has 2 holes more than the nominal charges would give. It started from the atoms of charge 0, with that cation's neighbours drawn in. In 27 steps F fell by 31.10 eV, E0 ended at −1414.9468 eV, and the largest force ended at 0.082 eV/Å. Its electrons are even in number, and this run had no unpaired spins. The relaxation and the second sampling of k took 41 min of wall time on 16 CPU cores.

Its atoms are F 1 to 13, S 14 to 61, Sb 62 to 73 and W 74 to 85. These are the relaxed atoms nearest to the defect, and any others that moved far.

| Atom | From the defect (Å) | Offset x, y, z (Å) | Moved (Å) |
|---|---|---|---|
| F13 (the defect's) | 0.00 | 0.00 0.00 0.00 |  |
| Sb66 | 1.94 | −0.17 1.78 0.74 | 0.72 |
| S24 | 2.93 | 0.92 −0.04 −2.79 | 0.18 |
| S19 | 3.04 | 2.31 1.88 0.57 | 0.35 |
| S49 | 3.06 | −2.25 1.97 −0.65 | 2.24 |
| S54 | 3.08 | −0.57 0.86 2.90 | 0.40 |
| S40 | 3.18 | −2.94 −1.10 0.52 | 0.26 |
| S16 | 3.23 | 3.00 −1.16 0.32 | 0.45 |
| S52 | 3.55 | −0.57 −3.45 0.59 | 0.12 |
| Sb63 | 3.63 | 2.68 0.16 2.44 | 0.43 |
| S34 | 3.63 | −1.78 −1.55 −2.77 | 0.23 |
| Sb69 | 4.04 | −2.94 0.01 2.78 | 0.62 |
| S31 | 4.09 | −2.65 −3.08 0.49 | 0.16 |
| S43 | 4.11 | −3.29 2.20 1.10 | 0.55 |
| S45 | 4.63 | −0.46 4.18 1.94 | 0.38 |
| S28 | 5.76 | −0.47 5.70 0.63 | 0.37 |

VASP's levels round the last filled one were these, in eV.

```
 k-point     1 :       0.1880    0.1870   -0.4580
  band No.  band energies     occupation
    250       3.3597      2.00000
    251       3.4234      2.00000
    252       3.4646      2.00000
    253       3.5540      2.00000
    254       3.5950      2.00000
    255       3.7464      2.00000
    256       4.2912      0.00000
    257       5.1527      0.00000
    258       5.2411      0.00000
    259       5.5108      0.00000
    260       5.6839      0.00000
    261       5.7648      0.00000
```

The mean potential at the atoms differs from the perfect cell's so that +0.003 eV is added to each, and the perfect cell's highest filled level, 3.543 eV, is taken away. The shares are from VASP's projections on the atoms.

| Band | Level (eV) | Filling | Atoms spanned | Largest shares |
|---|---|---|---|---|
| 255 | 0.21 | 1.00 | 22.5 | W85 8%, W75 7%, W80 7% |
| 256 | 0.75 | 0.00 | 9.1 | Sb66 19%, S49 16%, S45 14% |
| 257 | 1.61 | 0.00 | 5.4 | W83 37%, W74 15%, W78 14% |
| 258 | 1.70 | 0.00 | 5.3 | W74 31%, W78 29%, W83 8% |
| 259 | 1.97 | 0.00 | 11 | Sb69 19%, Sb72 14%, S43 12% |

VASP's potentials at the atoms were these, in eV.

```
       1 -80.4960       2 -80.2940       3 -80.6740       4 -80.4033       5 -80.2555
       6 -80.3879       7 -80.3571       8 -80.2810       9 -80.5008      10 -80.4828
      11 -80.3046      12 -80.4666      13 -79.7368      14 -91.2303      15 -90.1158
      16 -90.8562      17 -91.2811      18 -90.1714      19 -90.8460      20 -90.5547
      21 -91.5152      22 -90.7683      23 -90.7089      24 -90.5999      25 -90.6683
      26 -90.6268      27 -90.6239      28 -91.7367      29 -91.1638      30 -90.6232
      31 -91.5897      32 -90.6481      33 -90.6006      34 -90.6335      35 -90.7146
      36 -90.6987      37 -90.6251      38 -91.2257      39 -90.1433      40 -90.9483
      41 -91.3021      42 -90.1690      43 -91.8920      44 -90.5372      45 -91.3465
      46 -90.6700      47 -90.7265      48 -90.6700      49 -91.4667      50 -90.7006
      51 -90.6144      52 -91.6097      53 -91.2051      54 -90.5513      55 -91.4893
      56 -90.6460      57 -90.5152      58 -90.5966      59 -90.7624      60 -90.7056
      61 -90.6462      62 -95.1335      63 -94.6113      64 -94.1599      65 -94.2950
      66 -95.3543      67 -95.0454      68 -95.1345      69 -94.8041      70 -94.1585
      71 -94.2817      72 -95.0104      73 -95.1315      74 -47.5354      75 -47.5513
      76 -47.5216      77 -47.5920      78 -47.5303      79 -47.6000      80 -47.5459
      81 -47.5919      82 -47.5511      83 -47.5696      84 -47.5469      85 -47.5394
```

The point-charge model gives +0.100 eV for the images. Beyond 5.45 Å the 54 far atoms' potentials differ from the model's by +0.040 V, with a scatter of 0.171 V. So E_corr = 0.100 − (+1)(0.040) = +0.060 eV.

E_defect − E_perfect = −1414.9468 − (−1409.9047) = −5.042 eV.

With the second sampling of k the same atoms gave this.

```
   1 F= -.14149384E+04 E0= -.14149384E+04  d E =-.273114E-18
```

There the difference is −1414.9385 − (−1409.8923) = −5.046 eV. The error bar is √(0.004² + 0.171² + 0.002²), which is rounded to 0.17 eV.

Against the pure elements, with E_F = 0, E_f = −5.042 + (0.060) − (−2.857) + (+1)(3.355) = 1.23 ± 0.17 eV. It becomes 1.23 − (−3.02) = 4.25 eV when fixed by the rival phases.

##### Charge +1, another start

VASP printed this energy after each step of the relaxation, in eV, and then these last iterations.

```
   1 F= -.14160323E+04 E0= -.14160306E+04  d E =-.345287E-02  mag=     1.9990
   1 F= -.14178317E+04 E0= -.14178313E+04  d E =-.141783E+04  mag=     1.9932
   2 F= -.14182955E+04 E0= -.14182950E+04  d E =-.141830E+04  mag=     1.9957
   3 F= -.14183833E+04 E0= -.14183828E+04  d E =-.141838E+04  mag=     1.9998
   4 F= -.14185435E+04 E0= -.14185433E+04  d E =-.141854E+04  mag=     1.9999
   5 F= -.14186264E+04 E0= -.14186263E+04  d E =-.141863E+04  mag=     1.9997
   6 F= -.14186676E+04 E0= -.14186674E+04  d E =-.141867E+04  mag=     1.9999
   7 F= -.14186827E+04 E0= -.14186826E+04  d E =-.141868E+04  mag=     2.0000
   8 F= -.14186951E+04 E0= -.14186950E+04  d E =-.141870E+04  mag=     2.0000
   9 F= -.14187070E+04 E0= -.14187069E+04  d E =-.141871E+04  mag=     2.0000
  10 F= -.14187084E+04 E0= -.14187082E+04  d E =-.141871E+04  mag=     2.0000
  11 F= -.14186869E+04 E0= -.14186868E+04  d E =-.141869E+04  mag=     2.0000
  12 F= -.14187115E+04 E0= -.14187114E+04  d E =-.141871E+04  mag=     2.0000
  13 F= -.14187146E+04 E0= -.14187145E+04  d E =-.141871E+04  mag=     2.0000
  14 F= -.14187118E+04 E0= -.14187117E+04  d E =-.141871E+04  mag=     2.0000
  15 F= -.14186151E+04 E0= -.14186150E+04  d E =-.141862E+04  mag=     2.0000
  16 F= -.14187138E+04 E0= -.14187138E+04  d E =-.141871E+04  mag=     2.0000
  17 F= -.14187200E+04 E0= -.14187199E+04  d E =-.141872E+04  mag=     2.0000
  18 F= -.14184912E+04 E0= -.14184911E+04  d E =-.141849E+04  mag=     1.9999
  19 F= -.14187166E+04 E0= -.14187165E+04  d E =-.141872E+04  mag=     2.0000
  20 F= -.14187211E+04 E0= -.14187210E+04  d E =-.141872E+04  mag=     2.0000
  21 F= -.14184275E+04 E0= -.14184271E+04  d E =-.141843E+04  mag=     2.0000
  22 F= -.14187160E+04 E0= -.14187159E+04  d E =-.141872E+04  mag=     2.0000
  23 F= -.14187221E+04 E0= -.14187220E+04  d E =-.141872E+04  mag=     2.0000
  24 F= -.14186324E+04 E0= -.14186323E+04  d E =-.141863E+04  mag=     1.9999
   1 F= -.14187233E+04 E0= -.14187232E+04  d E =-.222771E-03  mag=     2.0000

       N       E                     dE             d eps       ncg     rms          rms(c)
DAV:   1    -0.141872318465E+04   -0.14187E+04   -0.16100E-03   624   0.153E-01    0.712E-02
DAV:   2    -0.141872327158E+04   -0.86928E-04   -0.93998E-04   608   0.552E-02    0.594E-02
DAV:   3    -0.141872328123E+04   -0.96479E-05   -0.22554E-04   608   0.258E-02
   1 F= -.14187233E+04 E0= -.14187232E+04  d E =-.222771E-03  mag=     2.0000

  free  energy   TOTEN  =     -1418.72328123 eV
  energy  without entropy=    -1418.72305846  energy(sigma->0) =    -1418.72316984
```

It started from PET-MAD's structure, with the bonds round one or two ions bent to hold the extra charge, slightly shaken. In 26 steps F fell by 2.69 eV, E0 ended at −1418.7232 eV, and the largest force ended at 0.092 eV/Å. The cell's moment is 2.00 μB. The relaxation and the second sampling of k took 106 min of wall time on 16 CPU cores.

Its atoms are F 1 to 13, S 14 to 61, Sb 62 to 73 and W 74 to 85. These are the relaxed atoms nearest to the defect, and any others that moved far or hold much spin, with the moments that VASP found in their spheres.

| Atom | From the defect (Å) | Offset x, y, z (Å) | Moved (Å) | Moment (μB) |
|---|---|---|---|---|
| F13 (the defect's) | 0.00 | 0.00 0.00 0.00 |  | 0.01 |
| Sb66 | 1.95 | −0.10 1.84 0.64 | 0.40 | 0.01 |
| S24 | 2.85 | 1.31 −0.53 −2.47 | 0.06 | 0.00 |
| S49 | 3.04 | −1.45 1.04 −2.46 | 0.04 | 0.00 |
| S54 | 3.05 | −0.35 0.90 2.90 | 0.23 | 0.02 |
| S40 | 3.09 | −2.75 −1.23 0.69 | 0.19 | 0.04 |
| S16 | 3.23 | 2.98 −1.09 0.59 | 0.17 | 0.01 |
| S19 | 3.27 | 2.42 2.00 0.90 | 0.14 | 0.01 |
| S34 | 3.53 | −1.44 −2.09 −2.45 | 0.02 | 0.00 |
| S52 | 3.67 | −0.40 −3.50 1.06 | 0.26 | 0.09 |
| S43 | 3.73 | −3.10 1.89 0.83 | 0.06 | 0.00 |
| S35 | 3.82 | 1.31 2.62 −2.46 | 0.04 | 0.00 |
| Sb63 | 3.86 | 2.73 0.33 2.71 | 0.16 | 0.02 |
| Sb69 | 3.93 | −2.76 0.33 2.77 | 0.17 | 0.03 |
| S31 | 4.15 | −2.48 −3.18 0.98 | 0.22 | 0.11 |
| S55 | 4.46 | 3.10 −3.06 0.95 | 0.26 | 0.12 |
| S45 | 4.96 | −0.35 4.34 2.39 | 0.17 | 0.16 |
| S28 | 6.18 | −0.37 6.02 1.34 | 0.53 | 0.24 |

VASP's levels round the last filled one were these, in eV.

```
 spin component 1
 k-point     1 :       0.1880    0.1870   -0.4580
  band No.  band energies     occupation
    251       3.2509      1.00000
    252       3.3060      1.00000
    253       3.3182      1.00000
    254       3.4475      1.00000
    255       3.5210      1.00000
    256       3.5814      0.99999
    257       5.7373      0.00000
    258       5.7558      0.00000
    259       5.7838      0.00000
    260       5.8682      0.00000
    261       5.8731      0.00000
    262       5.9330      0.00000
 spin component 2
 k-point     1 :       0.1880    0.1870   -0.4580
  band No.  band energies     occupation
    249       3.0716      1.00000
    250       3.2535      1.00000
    251       3.2617      1.00000
    252       3.4636      1.00000
    253       3.5552      1.00000
    254       3.6039      0.99747
    255       3.6831      0.00254
    256       4.0560      0.00000
    257       5.7567      0.00000
    258       5.7733      0.00000
    259       5.8009      0.00000
    260       5.8818      0.00000
```

The mean potential at the atoms differs from the perfect cell's so that −0.002 eV is added to each, and the perfect cell's highest filled level, 3.543 eV, is taken away. The shares are from VASP's projections on the atoms.

| Spin | Band | Level (eV) | Filling | Atoms spanned | Largest shares |
|---|---|---|---|---|---|
| up | 256 | 0.04 | 1.00 | 29.8 | S41 8%, S38 7%, W75 5% |
| up | 257 | 2.19 | 0.00 | 27.1 | Sb72 12%, W85 5%, W80 5% |
| down | 254 | 0.06 | 1.00 | 19.7 | S14 12%, S17 10%, S31 8% |
| down | 255 | 0.14 | 0.00 | 19.4 | S31 14%, S52 12%, S40 6% |
| down | 256 | 0.51 | 0.00 | 4.9 | S28 35%, S45 22%, S55 17% |

The orbital that holds the hole, or part of it, spans 19.4 atoms and lies near the valence band's edge, so the hole has gone to the band. Another start for this charge left no carrier in a band, and that one counts as the defect's own state. Its cell's energy is 3.78 eV higher than this, so in this functional it is only metastable.

##### Charge 0

VASP printed this energy after each step of the relaxation, in eV, and then these last iterations.

```
   1 F= -.14131684E+04 E0= -.14131683E+04  d E =-.123108E-03  mag=     0.9999
   1 F= -.14142569E+04 E0= -.14142569E+04  d E =-.141426E+04  mag=     1.0000
   2 F= -.14146717E+04 E0= -.14146717E+04  d E =-.141467E+04  mag=     1.0000
   3 F= -.14148171E+04 E0= -.14148171E+04  d E =-.141482E+04  mag=     1.0000
   4 F= -.14149046E+04 E0= -.14149046E+04  d E =-.141490E+04  mag=     1.0000
   5 F= -.14149829E+04 E0= -.14149829E+04  d E =-.141498E+04  mag=     1.0000
   6 F= -.14150125E+04 E0= -.14150125E+04  d E =-.141501E+04  mag=     1.0000
   7 F= -.14150350E+04 E0= -.14150350E+04  d E =-.141503E+04  mag=     1.0000
   8 F= -.14150473E+04 E0= -.14150473E+04  d E =-.141505E+04  mag=     1.0000
   9 F= -.14150530E+04 E0= -.14150530E+04  d E =-.141505E+04  mag=     1.0000
  10 F= -.14150396E+04 E0= -.14150396E+04  d E =-.141504E+04  mag=     1.0000
  11 F= -.14150578E+04 E0= -.14150578E+04  d E =-.141506E+04  mag=     1.0000
  12 F= -.14150557E+04 E0= -.14150557E+04  d E =-.141506E+04  mag=     1.0000
  13 F= -.14150624E+04 E0= -.14150624E+04  d E =-.141506E+04  mag=     1.0000
  14 F= -.14150619E+04 E0= -.14150619E+04  d E =-.141506E+04  mag=     1.0000
  15 F= -.14148030E+04 E0= -.14148030E+04  d E =-.141480E+04  mag=     1.0000
  16 F= -.14150372E+04 E0= -.14150372E+04  d E =-.141504E+04  mag=     1.0000
  17 F= -.14150622E+04 E0= -.14150622E+04  d E =-.141506E+04  mag=     1.0000
  18 F= -.14150599E+04 E0= -.14150599E+04  d E =-.141506E+04  mag=     1.0000
   1 F= -.14150604E+04 E0= -.14150604E+04  d E =-.260427E-18  mag=     1.0000

       N       E                     dE             d eps       ncg     rms          rms(c)
DAV:   1    -0.141506036784E+04   -0.14151E+04   -0.23609E-05   560   0.838E-03    0.638E-03
DAV:   2    -0.141506036779E+04    0.50779E-07   -0.65366E-06   560   0.450E-03    0.386E-03
DAV:   3    -0.141506036822E+04   -0.42478E-06   -0.27644E-06   560   0.269E-03
   1 F= -.14150604E+04 E0= -.14150604E+04  d E =-.260427E-18  mag=     1.0000

  free  energy   TOTEN  =     -1415.06036822 eV
  energy  without entropy=    -1415.06036822  energy(sigma->0) =    -1415.06036822
```

It has 1 hole more than the nominal charges would give. It started from PET-MAD's structure, with the bonds round one or two ions bent to hold the extra charge, slightly shaken. In 20 steps F fell by 1.89 eV, E0 ended at −1415.0604 eV, and the largest force ended at 0.154 eV/Å. The cell's moment is 1.00 μB. The relaxation and the second sampling of k took 78 min of wall time on 16 CPU cores.

Its atoms are F 1 to 13, S 14 to 61, Sb 62 to 73 and W 74 to 85. These are the relaxed atoms nearest to the defect, and any others that moved far or hold much spin, with the moments that VASP found in their spheres.

| Atom | From the defect (Å) | Offset x, y, z (Å) | Moved (Å) | Moment (μB) |
|---|---|---|---|---|
| F13 (the defect's) | 0.00 | 0.00 0.00 0.00 |  | 0.01 |
| Sb66 | 1.95 | −0.14 1.82 0.68 | 0.37 | 0.01 |
| S24 | 2.85 | 1.30 −0.59 −2.47 | 0.08 | 0.00 |
| S49 | 3.02 | −1.47 0.98 −2.45 | 0.06 | 0.00 |
| S40 | 3.08 | −2.71 −1.26 0.71 | 0.14 | 0.00 |
| S54 | 3.09 | −0.37 0.88 2.94 | 0.25 | 0.00 |
| S16 | 3.20 | 2.93 −1.14 0.59 | 0.14 | 0.01 |
| S19 | 3.24 | 2.39 1.98 0.93 | 0.15 | 0.00 |
| S34 | 3.56 | −1.46 −2.14 −2.44 | 0.05 | 0.00 |
| S43 | 3.74 | −3.13 1.83 0.89 | 0.03 | 0.00 |
| S35 | 3.77 | 1.29 2.56 −2.45 | 0.07 | 0.00 |
| S52 | 3.82 | −0.42 −3.68 0.94 | 0.07 | 0.00 |
| Sb63 | 3.83 | 2.68 0.29 2.72 | 0.14 | 0.02 |
| Sb69 | 3.96 | −2.80 0.21 2.79 | 0.09 | 0.00 |
| S55 | 4.47 | 3.07 −3.10 0.95 | 0.24 | 0.12 |
| S45 | 4.96 | −0.37 4.32 2.40 | 0.18 | 0.16 |
| S28 | 6.15 | −0.39 5.99 1.34 | 0.52 | 0.24 |

VASP's levels round the last filled one were these, in eV.

```
 spin component 1
 k-point     1 :       0.1880    0.1870   -0.4580
  band No.  band energies     occupation
    251       3.2057      1.00000
    252       3.3253      1.00000
    253       3.4236      1.00000
    254       3.4813      1.00000
    255       3.5347      1.00000
    256       3.6369      1.00000
    257       5.7419      0.00000
    258       5.7505      0.00000
    259       5.7713      0.00000
    260       5.8353      0.00000
    261       5.8503      0.00000
    262       5.9001      0.00000
 spin component 2
 k-point     1 :       0.1880    0.1870   -0.4580
  band No.  band energies     occupation
    250       3.1995      1.00000
    251       3.2101      1.00000
    252       3.4117      1.00000
    253       3.4698      1.00000
    254       3.5294      1.00000
    255       3.6380      1.00000
    256       4.0541      0.00000
    257       5.7448      0.00000
    258       5.7533      0.00000
    259       5.7756      0.00000
    260       5.8380      0.00000
    261       5.8543      0.00000
```

The mean potential at the atoms differs from the perfect cell's so that −0.015 eV is added to each, and the perfect cell's highest filled level, 3.543 eV, is taken away. The shares are from VASP's projections on the atoms.

| Spin | Band | Level (eV) | Filling | Atoms spanned | Largest shares |
|---|---|---|---|---|---|
| up | 256 | 0.08 | 1.00 | 9.8 | S31 23%, S52 17%, S40 10% |
| up | 257 | 2.18 | 0.00 | 36.4 | W78 6%, W81 5%, W75 5% |
| down | 255 | 0.08 | 1.00 | 9.4 | S31 23%, S52 17%, S40 10% |
| down | 256 | 0.50 | 0.00 | 5 | S28 34%, S45 22%, S55 17% |

The extra carrier sits on S28, 6.1 Å away, so this state is a polaron at a distance from the defect, and a nearer ion might bind it more strongly.

E_defect − E_perfect = −1415.0604 − (−1409.9047) = −5.156 eV.

With the second sampling of k the same atoms gave this.

```
   1 F= -.14150533E+04 E0= -.14150533E+04  d E =-.410194E-29  mag=     1.0000
```

There the difference is −1415.0533 − (−1409.8923) = −5.161 eV. The error bar is √(0.005² + 0.008²), which is rounded to 0.01 eV.

Against the pure elements, with E_F = 0, E_f = −5.156 − (−2.857) = −2.30 ± 0.01 eV. It becomes −2.30 − (−3.02) = 0.72 eV when fixed by the rival phases.

##### Charge −1

VASP printed this energy after each step of the relaxation, in eV, and then these last iterations.

```
   1 F= -.14107268E+04 E0= -.14107268E+04  d E =-.959975E-29
   1 F= -.14109171E+04 E0= -.14109171E+04  d E =-.141092E+04
   2 F= -.14109925E+04 E0= -.14109925E+04  d E =-.141099E+04
   3 F= -.14110236E+04 E0= -.14110236E+04  d E =-.141102E+04
   4 F= -.14110426E+04 E0= -.14110426E+04  d E =-.141104E+04
   5 F= -.14110555E+04 E0= -.14110555E+04  d E =-.141106E+04
   6 F= -.14110611E+04 E0= -.14110611E+04  d E =-.141106E+04
   7 F= -.14110655E+04 E0= -.14110655E+04  d E =-.141107E+04
   8 F= -.14110677E+04 E0= -.14110677E+04  d E =-.141107E+04
   9 F= -.14110690E+04 E0= -.14110690E+04  d E =-.141107E+04
  10 F= -.14110698E+04 E0= -.14110698E+04  d E =-.141107E+04
   1 F= -.14110702E+04 E0= -.14110702E+04  d E =-.775611E-35

       N       E                     dE             d eps       ncg     rms          rms(c)
...
DAV:   2    -0.141108485053E+04    0.24700E-01   -0.15752E-01   560   0.879E-01    0.938E-01
DAV:   3    -0.141106997107E+04    0.14879E-01   -0.65483E-02   656   0.636E-01    0.403E-01
DAV:   4    -0.141107062368E+04   -0.65261E-03   -0.30825E-02   616   0.367E-01    0.338E-01
DAV:   5    -0.141107056905E+04    0.54631E-04   -0.30504E-03   584   0.120E-01    0.198E-01
DAV:   6    -0.141107027597E+04    0.29308E-03   -0.16412E-03   544   0.946E-02    0.997E-02
DAV:   7    -0.141107019876E+04    0.77211E-04   -0.22220E-04   328   0.394E-02
   1 F= -.14110702E+04 E0= -.14110702E+04  d E =-.775611E-35

  free  energy   TOTEN  =     -1411.07019876 eV
  energy  without entropy=    -1411.07019876  energy(sigma->0) =    -1411.07019876
```

At this charge every ion could keep its nominal one. It started from PET-MAD's structure, slightly shaken. In 12 steps F fell by 0.34 eV, E0 ended at −1411.0702 eV, and the largest force ended at 0.017 eV/Å. Its electrons are even in number, and this run had no unpaired spins. The relaxation and the second sampling of k took 21 min of wall time on 16 CPU cores.

Its atoms are F 1 to 13, S 14 to 61, Sb 62 to 73 and W 74 to 85. These are the relaxed atoms nearest to the defect, and any others that moved far.

| Atom | From the defect (Å) | Offset x, y, z (Å) | Moved (Å) |
|---|---|---|---|
| F13 (the defect's) | 0.00 | 0.00 0.00 0.00 |  |
| Sb66 | 1.98 | −0.11 1.74 0.94 | 0.18 |
| S24 | 2.82 | 1.29 −0.76 −2.39 | 0.06 |
| S49 | 2.92 | −1.48 0.81 −2.39 | 0.03 |
| S54 | 3.07 | −0.32 0.45 3.02 | 0.11 |
| S40 | 3.17 | −2.68 −1.54 0.72 | 0.10 |
| S19 | 3.19 | 2.46 1.74 1.05 | 0.16 |
| S16 | 3.45 | 3.06 −1.43 0.71 | 0.16 |
| S43 | 3.60 | −3.08 1.60 0.97 | 0.05 |
| S35 | 3.61 | 1.29 2.39 −2.38 | 0.04 |
| S34 | 3.63 | −1.46 −2.32 −2.38 | 0.02 |
| Sb63 | 3.90 | 2.72 −0.02 2.79 | 0.04 |
| Sb69 | 3.94 | −2.76 −0.09 2.81 | 0.07 |
| W74 | 4.05 | −0.54 −0.76 −3.94 | 0.03 |

VASP's levels round the last filled one were these, in eV.

```
 k-point     1 :       0.1880    0.1870   -0.4580
  band No.  band energies     occupation
    251       3.2694      2.00000
    252       3.3177      2.00000
    253       3.3408      2.00000
    254       3.4053      2.00000
    255       3.7314      2.00000
    256       3.8401      2.00000
    257       5.6420      0.00000
    258       5.6526      0.00000
    259       5.6668      0.00000
    260       5.7133      0.00000
    261       5.7431      0.00000
    262       5.7558      0.00000
```

The mean potential at the atoms differs from the perfect cell's so that −0.021 eV is added to each, and the perfect cell's highest filled level, 3.543 eV, is taken away. The shares are from VASP's projections on the atoms.

| Band | Level (eV) | Filling | Atoms spanned | Largest shares |
|---|---|---|---|---|
| 255 | 0.17 | 1.00 | 7.7 | S31 26%, S52 19%, S40 11% |
| 256 | 0.28 | 1.00 | 6.1 | S28 30%, S45 23%, S55 13% |
| 257 | 2.08 | 0.00 | 28 | W80 7%, W84 7%, W81 6% |

VASP's potentials at the atoms were these, in eV.

```
       1 -80.2395       2 -80.1246       3 -80.1992       4 -80.1780       5 -80.0024
       6 -79.8820       7 -80.1407       8 -80.0024       9 -80.2652      10 -79.9790
      11 -80.0118      12 -80.1813      13 -78.9969      14 -91.4439      15 -90.3583
      16 -90.4034      17 -91.5218      18 -90.3762      19 -89.9488      20 -90.7619
      21 -90.9799      22 -91.0670      23 -91.0234      24 -90.9065      25 -91.0063
      26 -91.0116      27 -90.9898      28 -91.0089      29 -91.2851      30 -90.0488
      31 -91.1340      32 -91.0311      33 -91.0047      34 -90.9684      35 -91.0213
      36 -91.0032      37 -91.0103      38 -91.4348      39 -90.3497      40 -90.4073
      41 -91.5176      42 -90.3881      43 -90.0360      44 -90.7529      45 -90.2234
      46 -91.0579      47 -91.0311      48 -90.9848      49 -90.9552      50 -91.0057
      51 -90.9855      52 -91.2027      53 -91.2869      54 -89.7612      55 -91.1348
      56 -91.0189      57 -90.9966      58 -90.9821      59 -91.0334      60 -91.0040
      61 -90.9925      62 -94.8771      63 -94.0872      64 -94.4494      65 -94.4961
      66 -94.0138      67 -94.7420      68 -94.9483      69 -94.0429      70 -94.4427
      71 -94.4977      72 -94.1975      73 -94.7772      74 -47.8870      75 -47.9106
      76 -47.8973      77 -47.9089      78 -47.8882      79 -47.9220      80 -47.8920
      81 -47.9031      82 -47.9026      83 -47.8999      84 -47.8957      85 -47.8909
```

The point-charge model gives +0.100 eV for the images. Beyond 5.45 Å the 54 far atoms' potentials differ from the model's by −0.088 V, with a scatter of 0.146 V. So E_corr = 0.100 − (−1)(−0.088) = +0.012 eV.

E_defect − E_perfect = −1411.0702 − (−1409.9047) = −1.166 eV.

With the second sampling of k the same atoms gave this.

```
   1 F= -.14110653E+04 E0= -.14110653E+04  d E =-.577513E-21
```

There the difference is −1411.0653 − (−1409.8923) = −1.173 eV. The error bar is √(0.008² + 0.146² + 0.002²), which is rounded to 0.15 eV.

Against the pure elements, with E_F = 0, E_f = −1.166 + (0.012) − (−2.857) + (−1)(3.355) = −1.65 ± 0.15 eV. It becomes −1.65 − (−3.02) = 1.36 eV when fixed by the rival phases.

##### Its transition levels

Its lowest states cross where E_F = (−1.65 − (−2.30))/1 = 0.65 eV, from 0 to −1.

#### The F-on-S antisite, on site S3

##### Charge +1

VASP printed this energy after each step of the relaxation, in eV, and then these last iterations.

```
   1 F= -.14089055E+04 E0= -.14089055E+04  d E =-.241957E-05
   1 F= -.14096156E+04 E0= -.14096156E+04  d E =-.140962E+04
   2 F= -.14099401E+04 E0= -.14099401E+04  d E =-.140994E+04
   3 F= -.14101175E+04 E0= -.14101175E+04  d E =-.141012E+04
   4 F= -.14102457E+04 E0= -.14102457E+04  d E =-.141025E+04
   5 F= -.14103361E+04 E0= -.14103360E+04  d E =-.141034E+04
   6 F= -.14103763E+04 E0= -.14103755E+04  d E =-.141038E+04
   7 F= -.14104133E+04 E0= -.14104129E+04  d E =-.141041E+04
   8 F= -.14106520E+04 E0= -.14106520E+04  d E =-.141065E+04
   9 F= -.14108353E+04 E0= -.14108353E+04  d E =-.141084E+04
  10 F= -.14103532E+04 E0= -.14103470E+04  d E =-.141035E+04
  11 F= -.14104357E+04 E0= -.14104357E+04  d E =-.141044E+04
  12 F= -.14104634E+04 E0= -.14104634E+04  d E =-.141046E+04
  13 F= -.14104774E+04 E0= -.14104774E+04  d E =-.141048E+04
  14 F= -.14104488E+04 E0= -.14104440E+04  d E =-.141045E+04
   1 F= -.14103272E+04 E0= -.14103225E+04  d E =-.951211E-02
   1 F= -.14104762E+04 E0= -.14104756E+04  d E =-.114493E-02
   1 F= -.14103918E+04 E0= -.14103892E+04  d E =-.518549E-02
   1 F= -.14103924E+04 E0= -.14103870E+04  d E =-.107706E-01
   1 F= -.14104513E+04 E0= -.14104481E+04  d E =-.141045E+04
   2 F= -.14104852E+04 E0= -.14104813E+04  d E =-.141049E+04
   3 F= -.14105031E+04 E0= -.14104988E+04  d E =-.141050E+04
   4 F= -.14105287E+04 E0= -.14105243E+04  d E =-.141053E+04
   5 F= -.14105449E+04 E0= -.14105416E+04  d E =-.141054E+04
   6 F= -.14104449E+04 E0= -.14104415E+04  d E =-.141044E+04
   7 F= -.14105587E+04 E0= -.14105547E+04  d E =-.141056E+04
   8 F= -.14105544E+04 E0= -.14105516E+04  d E =-.141055E+04
   9 F= -.14105727E+04 E0= -.14105697E+04  d E =-.141057E+04
  10 F= -.14105896E+04 E0= -.14105874E+04  d E =-.141059E+04
  11 F= -.14106013E+04 E0= -.14106000E+04  d E =-.141060E+04
  12 F= -.14106098E+04 E0= -.14106091E+04  d E =-.141061E+04
  13 F= -.14105762E+04 E0= -.14105762E+04  d E =-.141058E+04
  14 F= -.14106207E+04 E0= -.14106203E+04  d E =-.141062E+04
  15 F= -.14106137E+04 E0= -.14106137E+04  d E =-.141061E+04
  16 F= -.14106308E+04 E0= -.14106308E+04  d E =-.141063E+04
  17 F= -.14106259E+04 E0= -.14106258E+04  d E =-.141063E+04
  18 F= -.14106287E+04 E0= -.14106284E+04  d E =-.141063E+04
  19 F= -.14106341E+04 E0= -.14106337E+04  d E =-.141063E+04
  20 F= -.14106365E+04 E0= -.14106363E+04  d E =-.141064E+04
  21 F= -.14105895E+04 E0= -.14105895E+04  d E =-.141059E+04
  22 F= -.14105909E+04 E0= -.14105909E+04  d E =-.141059E+04
  23 F= -.14105729E+04 E0= -.14105728E+04  d E =-.141057E+04
   1 F= -.14105751E+04 E0= -.14105750E+04  d E =-.228167E-03
   1 F= -.14106320E+04 E0= -.14106317E+04  d E =-.605026E-03

       N       E                     dE             d eps       ncg     rms          rms(c)
...
DAV:  12    -0.141063253986E+04    0.18642E-02   -0.28321E-02   560   0.351E-01    0.395E-01
DAV:  13    -0.141063238415E+04    0.15571E-03   -0.77135E-03   640   0.140E-01    0.343E-01
DAV:  14    -0.141063233004E+04    0.54108E-04   -0.20679E-03   520   0.874E-02    0.271E-01
DAV:  15    -0.141063221953E+04    0.11051E-03   -0.52464E-03   568   0.107E-01    0.147E-01
DAV:  16    -0.141063216151E+04    0.58021E-04   -0.37716E-03   456   0.754E-02    0.105E-01
DAV:  17    -0.141063203037E+04    0.13114E-03   -0.74422E-04   320   0.540E-02
   1 F= -.14106320E+04 E0= -.14106317E+04  d E =-.605026E-03

  free  energy   TOTEN  =     -1410.63203037 eV
  energy  without entropy=    -1410.63142534  energy(sigma->0) =    -1410.63172785
```

At this charge every ion could keep its nominal one. It started from the perfect crystal's positions, slightly shaken. In 44 steps F fell by 1.73 eV, E0 ended at −1410.6317 eV, and the largest force ended at 0.135 eV/Å. Its electrons are even in number, and this run had no unpaired spins. The last 26 of those steps, a run of their own, and the second sampling of k took 65 min of wall time on 16 CPU cores.

Its atoms are F 1 to 13, S 14 to 60, Sb 61 to 72 and W 73 to 84. These are the relaxed atoms nearest to the defect, and any others that moved far.

| Atom | From the defect (Å) | Offset x, y, z (Å) | Moved (Å) |
|---|---|---|---|
| F7 (the defect's) | 0.00 | 0.00 0.00 0.00 | 0.97 |
| Sb62 | 1.94 | 0.02 1.52 1.20 | 0.10 |
| F10 | 3.05 | 1.32 −1.06 2.54 | 0.03 |
| S54 | 3.07 | 0.64 −2.70 −1.32 | 0.95 |
| F8 | 3.10 | −1.48 −0.98 2.54 | 0.13 |
| S18 | 3.21 | −0.23 3.12 −0.73 | 0.11 |
| S27 | 3.31 | 2.28 −2.37 −0.39 | 0.35 |
| S29 | 3.33 | 2.58 1.81 1.08 | 0.29 |
| S53 | 3.70 | −2.94 1.89 1.20 | 0.14 |
| S51 | 3.71 | −2.85 −2.34 −0.39 | 0.27 |
| Sb72 | 4.10 | −0.08 −3.40 2.29 | 0.13 |
| S23 | 4.25 | −1.32 0.83 −3.95 | 0.02 |
| S57 | 4.29 | 1.44 −0.72 −3.97 | 0.04 |
| Sb65 | 4.38 | −2.72 3.36 −0.71 | 0.12 |

VASP's levels round the last filled one were these, in eV.

```
 k-point     1 :       0.1880    0.1870   -0.4580
  band No.  band energies     occupation
    247       3.0296      2.00000
    248       3.0430      2.00000
    249       3.2698      2.00000
    250       3.3425      2.00000
    251       3.4845      2.00000
    252       3.5125      1.99287
    253       3.5886      0.00714
    254       5.5447      0.00000
    255       5.5936      0.00000
    256       5.6294      0.00000
    257       5.6505      0.00000
    258       5.7176      0.00000
```

The mean potential at the atoms differs from the perfect cell's so that +0.111 eV is added to each, and the perfect cell's highest filled level, 3.543 eV, is taken away. The shares are from VASP's projections on the atoms.

| Band | Level (eV) | Filling | Atoms spanned | Largest shares |
|---|---|---|---|---|
| 252 | 0.08 | 1.00 | 6.6 | S37 28%, S40 23%, S43 9% |
| 253 | 0.16 | 0.00 | 7.7 | S54 29%, S27 19%, W77 5% |

VASP's potentials at the atoms were these, in eV.

```
       1 -80.3062       2 -80.1504       3 -80.3029       4 -80.2662       5 -80.2378
       6 -80.3343       7 -79.6988       8 -80.1817       9 -80.1658      10 -80.2771
      11 -80.3795      12 -80.1621      13 -80.3509      14 -91.2824      15 -90.2286
      16 -91.3529      17 -90.2402      18 -90.3814      19 -90.6463      20 -91.3689
      21 -91.0351      22 -91.0165      23 -90.9918      24 -91.0460      25 -90.9793
      26 -91.0244      27 -92.7329      28 -91.1704      29 -90.3899      30 -91.7080
      31 -91.0124      32 -90.9739      33 -91.0065      34 -91.0762      35 -91.0025
      36 -91.0196      37 -91.3194      38 -90.1977      39 -90.9667      40 -91.4056
      41 -90.2607      42 -90.4431      43 -90.6497      44 -91.4267      45 -91.0259
      46 -91.0069      47 -90.9976      48 -91.0517      49 -90.9761      50 -91.0553
      51 -91.7813      52 -91.2205      53 -90.4960      54 -91.4621      55 -91.0002
      56 -90.9919      57 -91.0044      58 -91.0797      59 -90.9808      60 -91.2854
      61 -94.9341      62 -94.6042      63 -94.2658      64 -94.3713      65 -94.6976
      66 -95.0114      67 -94.9593      68 -94.5378      69 -94.2684      70 -94.3659
      71 -94.5426      72 -95.0849      73 -47.9169      74 -47.9330      75 -47.9372
      76 -47.9404      77 -47.9689      78 -47.9455      79 -47.9057      80 -47.9419
      81 -47.9238      82 -47.9357      83 -47.9051      84 -47.9345
```

The point-charge model gives +0.100 eV for the images. Beyond 5.45 Å the 54 far atoms' potentials differ from the model's by +0.209 V, with a scatter of 0.123 V. So E_corr = 0.100 − (+1)(0.209) = −0.109 eV.

E_defect − E_perfect = −1410.6317 − (−1409.9047) = −0.727 eV.

With the second sampling of k the same atoms gave this.

```
   1 F= -.14106183E+04 E0= -.14106180E+04  d E =-.700645E-03
```

There the difference is −1410.6180 − (−1409.8923) = −0.726 eV. The error bar is √(0.001² + 0.123² + 0.010²), which is rounded to 0.13 eV.

Against the pure elements, with E_F = 0, E_f = −0.727 + (−0.109) + (−7.878) − (−2.857) + (+1)(3.355) = −2.50 ± 0.13 eV. It becomes −2.50 + (0.05) − (−3.02) = 0.57 eV when fixed by the rival phases.

##### Charge 0

VASP printed this energy after each step of the relaxation, in eV, and then these last iterations.

```
   1 F= -.14063941E+04 E0= -.14063941E+04  d E =-.494942E-11  mag=     1.0000
   1 F= -.14067501E+04 E0= -.14067501E+04  d E =-.140675E+04  mag=     1.0000
   2 F= -.14072099E+04 E0= -.14072099E+04  d E =-.140721E+04  mag=     1.0000
   3 F= -.14072473E+04 E0= -.14072473E+04  d E =-.140725E+04  mag=     1.0000
   4 F= -.14072716E+04 E0= -.14072716E+04  d E =-.140727E+04  mag=     1.0000
   5 F= -.14072820E+04 E0= -.14072820E+04  d E =-.140728E+04  mag=     1.0000
   6 F= -.14072888E+04 E0= -.14072888E+04  d E =-.140729E+04  mag=     1.0000
   7 F= -.14072926E+04 E0= -.14072926E+04  d E =-.140729E+04  mag=     1.0000
   8 F= -.14072970E+04 E0= -.14072970E+04  d E =-.140730E+04  mag=     1.0000
   9 F= -.14072987E+04 E0= -.14072987E+04  d E =-.140730E+04  mag=     1.0000
  10 F= -.14073036E+04 E0= -.14073036E+04  d E =-.140730E+04  mag=     1.0000
  11 F= -.14073042E+04 E0= -.14073042E+04  d E =-.140730E+04  mag=     1.0000
  12 F= -.14072508E+04 E0= -.14072508E+04  d E =-.140725E+04  mag=     1.0000
  13 F= -.14073097E+04 E0= -.14073097E+04  d E =-.140731E+04  mag=     1.0000
  14 F= -.14073069E+04 E0= -.14073069E+04  d E =-.140731E+04  mag=     1.0000
  15 F= -.14073100E+04 E0= -.14073100E+04  d E =-.140731E+04  mag=     1.0000
  16 F= -.14072369E+04 E0= -.14072369E+04  d E =-.140724E+04  mag=     1.0000
  17 F= -.14073095E+04 E0= -.14073095E+04  d E =-.140731E+04  mag=     1.0000
  18 F= -.14073080E+04 E0= -.14073080E+04  d E =-.140731E+04  mag=     1.0000
   1 F= -.14073117E+04 E0= -.14073117E+04  d E =-.496227E-11  mag=     1.0000

       N       E                     dE             d eps       ncg     rms          rms(c)
DAV:   1    -0.140731165617E+04   -0.14073E+04   -0.49443E-04   656   0.334E-02    0.209E-02
DAV:   2    -0.140731166389E+04   -0.77198E-05   -0.11526E-04   608   0.191E-02    0.182E-02
DAV:   3    -0.140731166879E+04   -0.48980E-05   -0.42952E-05   548   0.977E-03
   1 F= -.14073117E+04 E0= -.14073117E+04  d E =-.496227E-11  mag=     1.0000

  free  energy   TOTEN  =     -1407.31166879 eV
  energy  without entropy=    -1407.31166879  energy(sigma->0) =    -1407.31166879
```

It has 1 electron more than the nominal charges would give. It started from PET-MAD's structure, with the bonds round one or two ions bent to hold the extra charge, slightly shaken. In 20 steps F fell by 0.92 eV, E0 ended at −1407.3117 eV, and the largest force ended at 0.034 eV/Å. The cell's moment is 1.00 μB. The relaxation and the second sampling of k took 68 min of wall time on 16 CPU cores.

Its atoms are F 1 to 13, S 14 to 60, Sb 61 to 72 and W 73 to 84. These are the relaxed atoms nearest to the defect, and any others that moved far or hold much spin, with the moments that VASP found in their spheres.

| Atom | From the defect (Å) | Offset x, y, z (Å) | Moved (Å) | Moment (μB) |
|---|---|---|---|---|
| F7 (the defect's) | 0.00 | 0.00 0.00 0.00 | 0.96 | 0.01 |
| Sb62 | 1.93 | 0.02 1.46 1.26 | 0.19 | 0.00 |
| S54 | 2.92 | 0.48 −2.68 −1.04 | 0.64 | 0.37 |
| F10 | 3.13 | 1.29 −1.19 2.59 | 0.04 | 0.00 |
| S18 | 3.16 | −0.21 3.08 −0.65 | 0.08 | 0.01 |
| F8 | 3.22 | −1.53 −1.19 2.57 | 0.07 | 0.00 |
| S29 | 3.33 | 2.58 1.71 1.21 | 0.16 | 0.00 |
| S27 | 3.50 | 2.32 −2.59 −0.44 | 0.28 | 0.19 |
| S53 | 3.67 | −2.93 1.78 1.31 | 0.05 | 0.01 |
| S51 | 3.98 | −2.97 −2.59 −0.55 | 0.05 | 0.00 |
| S23 | 4.19 | −1.29 0.63 −3.93 | 0.02 | 0.00 |
| Sb72 | 4.27 | −0.12 −3.55 2.37 | 0.07 | 0.01 |
| Sb65 | 4.30 | −2.72 3.27 −0.60 | 0.02 | 0.01 |
| S57 | 4.31 | 1.46 −0.93 −3.94 | 0.01 | 0.00 |

VASP's levels round the last filled one were these, in eV.

```
 spin component 1
 k-point     1 :       0.1880    0.1870   -0.4580
  band No.  band energies     occupation
    248       3.0683      1.00000
    249       3.1905      1.00000
    250       3.2893      1.00000
    251       3.3337      1.00000
    252       3.3899      1.00000
    253       3.4374      1.00000
    254       5.5948      0.00000
    255       5.6258      0.00000
    256       5.6504      0.00000
    257       5.6810      0.00000
    258       5.7274      0.00000
    259       5.7660      0.00000
 spin component 2
 k-point     1 :       0.1880    0.1870   -0.4580
  band No.  band energies     occupation
    247       3.0556      1.00000
    248       3.0698      1.00000
    249       3.2771      1.00000
    250       3.3348      1.00000
    251       3.3889      1.00000
    252       3.4380      1.00000
    253       4.4860      0.00000
    254       5.5994      0.00000
    255       5.6305      0.00000
    256       5.6526      0.00000
    257       5.6844      0.00000
    258       5.7371      0.00000
```

The mean potential at the atoms differs from the perfect cell's so that +0.089 eV is added to each, and the perfect cell's highest filled level, 3.543 eV, is taken away. The shares are from VASP's projections on the atoms.

| Spin | Band | Level (eV) | Filling | Atoms spanned | Largest shares |
|---|---|---|---|---|---|
| up | 253 | −0.02 | 1.00 | 21.9 | S30 13%, S51 11%, S39 5% |
| up | 254 | 2.14 | 0.00 | 31.8 | W78 7%, W76 6%, W84 6% |
| down | 252 | −0.02 | 1.00 | 21.5 | S30 13%, S51 12%, S39 5% |
| down | 253 | 1.03 | 0.00 | 2.8 | S54 52%, S27 28%, Sb65 3% |

E_defect − E_perfect = −1407.3117 − (−1409.9047) = 2.593 eV.

With the second sampling of k the same atoms gave this.

```
   1 F= -.14073045E+04 E0= -.14073045E+04  d E =-.867349E-35  mag=     1.0000
```

There the difference is −1407.3045 − (−1409.8923) = 2.588 eV. The error bar is √(0.005² + 0.003²), which is rounded to 0.01 eV.

Against the pure elements, with E_F = 0, E_f = 2.593 + (−7.878) − (−2.857) = −2.43 ± 0.01 eV. It becomes −2.43 + (0.05) − (−3.02) = 0.64 eV when fixed by the rival phases.

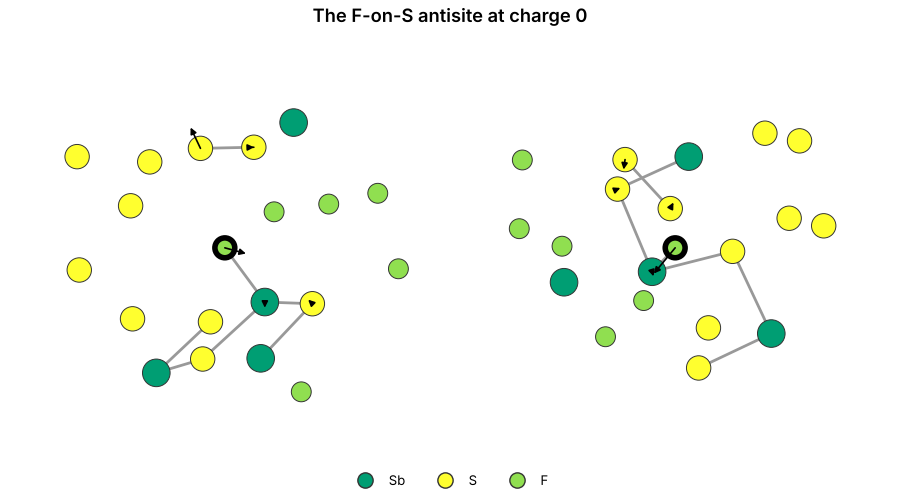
The relaxed atoms within 4.9 Å of the F-on-S antisite at charge 0, in two views. The defect's own atom has a thick black ring. An arrow starts at an atom's new place and shows the move that brought it there, at true scale, where that is over 0.1 Å.

##### Charge −1

VASP printed this energy after each step of the relaxation, in eV, and then these last iterations.

```
   1 F= -.13984591E+04 E0= -.13984591E+04  d E =-.759389E-06  mag=    -0.0000
   1 F= -.13999569E+04 E0= -.13999569E+04  d E =-.139996E+04  mag=    -0.0000
   2 F= -.14006146E+04 E0= -.14006146E+04  d E =-.140061E+04  mag=    -0.0000
   3 F= -.14013509E+04 E0= -.14013509E+04  d E =-.140135E+04  mag=     0.0000
   4 F= -.14014603E+04 E0= -.14014603E+04  d E =-.140146E+04  mag=    -0.0000
   5 F= -.14022344E+04 E0= -.14022344E+04  d E =-.140223E+04  mag=    -0.0000
   6 F= -.14023973E+04 E0= -.14023973E+04  d E =-.140240E+04  mag=    -0.0000
   7 F= -.14024900E+04 E0= -.14024900E+04  d E =-.140249E+04  mag=    -0.0000
   8 F= -.14025480E+04 E0= -.14025480E+04  d E =-.140255E+04  mag=     0.0000
   9 F= -.14025909E+04 E0= -.14025909E+04  d E =-.140259E+04  mag=     0.0000
  10 F= -.14026427E+04 E0= -.14026427E+04  d E =-.140264E+04  mag=     0.0000
  11 F= -.14026698E+04 E0= -.14026698E+04  d E =-.140267E+04  mag=     0.0000
  12 F= -.14026949E+04 E0= -.14026949E+04  d E =-.140269E+04  mag=    -0.0000
  13 F= -.14027156E+04 E0= -.14027156E+04  d E =-.140272E+04  mag=     0.0000
  14 F= -.14027282E+04 E0= -.14027282E+04  d E =-.140273E+04  mag=    -0.0000
  15 F= -.14027318E+04 E0= -.14027318E+04  d E =-.140273E+04  mag=    -0.0000
  16 F= -.14027346E+04 E0= -.14027346E+04  d E =-.140273E+04  mag=    -0.0000
  17 F= -.14027369E+04 E0= -.14027369E+04  d E =-.140274E+04  mag=     0.0000
  18 F= -.14027237E+04 E0= -.14027237E+04  d E =-.140272E+04  mag=    -0.0000
  19 F= -.14027407E+04 E0= -.14027407E+04  d E =-.140274E+04  mag=    -0.0000
  20 F= -.14027415E+04 E0= -.14027415E+04  d E =-.140274E+04  mag=     0.0000
  21 F= -.14027423E+04 E0= -.14027423E+04  d E =-.140274E+04  mag=    -0.0000
  22 F= -.14024025E+04 E0= -.14024025E+04  d E =-.140240E+04  mag=     0.0000
  23 F= -.14027171E+04 E0= -.14027171E+04  d E =-.140272E+04  mag=     0.0000
  24 F= -.14027417E+04 E0= -.14027417E+04  d E =-.140274E+04  mag=    -0.0000
   1 F= -.14027421E+04 E0= -.14027421E+04  d E =-.926854E-16  mag=    -0.0000

       N       E                     dE             d eps       ncg     rms          rms(c)
DAV:   1    -0.140274212801E+04   -0.14027E+04   -0.25013E-05   560   0.892E-03    0.730E-03
DAV:   2    -0.140274212835E+04   -0.34237E-06   -0.87032E-06   560   0.493E-03    0.432E-03
DAV:   3    -0.140274212868E+04   -0.33314E-06   -0.35689E-06   560   0.285E-03
   1 F= -.14027421E+04 E0= -.14027421E+04  d E =-.926854E-16  mag=    -0.0000

  free  energy   TOTEN  =     -1402.74212868 eV
  energy  without entropy=    -1402.74212868  energy(sigma->0) =    -1402.74212868
```

It has 2 electrons more than the nominal charges would give. It started from the perfect crystal's positions, with the bonds round one or two ions bent to hold the extra charge, slightly shaken. In 26 steps F fell by 4.28 eV, E0 ended at −1402.7421 eV, and the largest force ended at 0.156 eV/Å. The cell's moment is 0.00 μB. The relaxation and the second sampling of k took 63 min of wall time on 16 CPU cores.

Its atoms are F 1 to 13, S 14 to 60, Sb 61 to 72 and W 73 to 84. These are the relaxed atoms nearest to the defect, and any others that moved far or hold much spin, with the moments that VASP found in their spheres.

| Atom | From the defect (Å) | Offset x, y, z (Å) | Moved (Å) | Moment (μB) |
|---|---|---|---|---|
| F7 (the defect's) | 0.00 | 0.00 0.00 0.00 | 0.98 | 0.00 |
| Sb62 | 1.92 | 0.00 1.48 1.23 | 0.18 | 0.00 |
| F10 | 3.10 | 1.25 −1.02 2.65 | 0.18 | 0.00 |
| F8 | 3.13 | −1.54 −1.01 2.54 | 0.19 | 0.00 |
| S54 | 3.19 | 0.25 −2.97 −1.12 | 1.03 | 0.00 |
| S18 | 3.20 | −0.19 3.13 −0.66 | 0.07 | 0.00 |
| S27 | 3.34 | 2.10 −2.56 −0.45 | 0.50 | 0.00 |
| S29 | 3.34 | 2.58 1.74 1.22 | 0.18 | 0.00 |
| S53 | 3.64 | −2.93 1.76 1.26 | 0.15 | 0.00 |
| S51 | 3.89 | −2.90 −2.54 −0.53 | 0.10 | 0.00 |
| Sb72 | 4.12 | −0.08 −3.46 2.23 | 0.19 | 0.00 |
| S23 | 4.21 | −1.26 0.70 −3.95 | 0.03 | 0.00 |
| S57 | 4.31 | 1.50 −0.87 −3.95 | 0.03 | 0.00 |
| Sb65 | 4.35 | −2.74 3.33 −0.59 | 0.07 | 0.00 |

VASP's levels round the last filled one were these, in eV. The second spin's were the same.

```
 spin component 1
 k-point     1 :       0.1880    0.1870   -0.4580
  band No.  band energies     occupation
    248       3.1397      1.00000
    249       3.1695      1.00000
    250       3.2759      1.00000
    251       3.4615      1.00000
    252       3.6353      1.00000
    253       4.6159      1.00000
    254       5.5153      0.00000
    255       5.5462      0.00000
    256       5.5633      0.00000
    257       5.6064      0.00000
    258       5.6396      0.00000
    259       5.6748      0.00000
```

The mean potential at the atoms differs from the perfect cell's so that +0.085 eV is added to each, and the perfect cell's highest filled level, 3.543 eV, is taken away. The shares are from VASP's projections on the atoms.

| Band | Level (eV) | Filling | Atoms spanned | Largest shares |
|---|---|---|---|---|
| 252 | 0.18 | 1.00 | 5.4 | S54 39%, S30 11%, S51 9% |
| 253 | 1.16 | 1.00 | 3.1 | S54 49%, S27 27%, Sb65 3% |
| 254 | 2.06 | 0.00 | 31.3 | W78 7%, Sb64 6%, W81 5% |

VASP's potentials at the atoms were these, in eV.

```
       1 -80.4328       2 -80.2240       3 -80.4133       4 -80.3256       5 -80.3688
       6 -80.3029       7 -79.4399       8 -80.2263       9 -80.1644      10 -80.2990
      11 -80.0985      12 -80.0210      13 -80.1276      14 -91.5962      15 -90.5352
      16 -91.6779      17 -90.5519      18 -90.0454      19 -90.9254      20 -91.1805
      21 -91.1500      22 -91.1216      23 -91.0620      24 -91.1060      25 -91.0908
      26 -91.0486      27 -90.7691      28 -91.4212      29 -90.1687      30 -91.1800
      31 -91.1064      32 -91.0912      33 -91.0667      34 -91.0991      35 -91.0868
      36 -91.0850      37 -91.5932      38 -90.5102      39 -90.6080      40 -91.6821
      41 -90.5449      42 -90.2308      43 -90.9110      44 -90.8087      45 -91.1417
      46 -91.1140      47 -91.0644      48 -91.0860      49 -91.0722      50 -91.0347
      51 -91.2868      52 -91.4597      53 -90.1622      54 -89.1234      55 -91.0984
      56 -91.0777      57 -91.0325      58 -91.0953      59 -91.0853      60 -91.0115
      61 -95.0370      62 -94.3693      63 -94.6130      64 -94.6735      65 -94.2523
      66 -95.0801      67 -95.0714      68 -94.2373      69 -94.6134      70 -94.6713
      71 -94.3642      72 -94.8478      73 -47.9847      74 -47.9864      75 -47.9676
      76 -47.9984      77 -47.9345      78 -48.0029      79 -47.9666      80 -47.9559
      81 -47.9622      82 -47.9973      83 -47.9771      84 -47.9925
```

The point-charge model gives +0.100 eV for the images. Beyond 5.45 Å the 55 far atoms' potentials differ from the model's by +0.068 V, with a scatter of 0.060 V. So E_corr = 0.100 − (−1)(0.068) = +0.168 eV.

E_defect − E_perfect = −1402.7421 − (−1409.9047) = 7.163 eV.

With the second sampling of k the same atoms gave this.

```
   1 F= -.14027344E+04 E0= -.14027344E+04  d E =-.161563E-27  mag=    -0.0000
```

There the difference is −1402.7344 − (−1409.8923) = 7.158 eV. The error bar is √(0.005² + 0.060² + 0.006²), which is rounded to 0.06 eV.

Against the pure elements, with E_F = 0, E_f = 7.163 + (0.168) + (−7.878) − (−2.857) + (−1)(3.355) = −1.05 ± 0.06 eV. It becomes −1.05 + (0.05) − (−3.02) = 2.02 eV when fixed by the rival phases.

##### Its transition levels

Its lowest states cross where E_F = (−2.43 − (−2.50))/1 = 0.07 eV, from +1 to 0 and E_F = (−1.05 − (−2.43))/1 = 1.38 eV, from 0 to −1.

### Self-trapping

A carrier can trap itself in the perfect crystal, if the ions' relaxation pays for its confinement. To test that, it's added to the perfect supercell and started on one ion of the kind that makes up its band's edge, which needn't be the best site.

#### An added hole

VASP printed this energy after each step of the relaxation, in eV, and then these last iterations.

```
   1 F= -.14131065E+04 E0= -.14131024E+04  d E =-.838386E-02  mag=     1.0000
   1 F= -.14133786E+04 E0= -.14133740E+04  d E =-.141338E+04  mag=     1.0000
   2 F= -.14132649E+04 E0= -.14132603E+04  d E =-.141326E+04  mag=     1.0000
   3 F= -.14134337E+04 E0= -.14134290E+04  d E =-.141343E+04  mag=     1.0000
   4 F= -.14134397E+04 E0= -.14134349E+04  d E =-.141344E+04  mag=     1.0000
   5 F= -.14134564E+04 E0= -.14134519E+04  d E =-.141346E+04  mag=     1.0000
   6 F= -.14132882E+04 E0= -.14132853E+04  d E =-.141329E+04  mag=     1.0000
   7 F= -.14134507E+04 E0= -.14134471E+04  d E =-.141345E+04  mag=     1.0000
   8 F= -.14134540E+04 E0= -.14134506E+04  d E =-.141345E+04  mag=     1.0000
   9 F= -.14133529E+04 E0= -.14133496E+04  d E =-.141335E+04  mag=     1.0000
  10 F= -.14134555E+04 E0= -.14134519E+04  d E =-.141346E+04  mag=     1.0000
  11 F= -.14134625E+04 E0= -.14134590E+04  d E =-.141346E+04  mag=     1.0000
  12 F= -.14130819E+04 E0= -.14130793E+04  d E =-.141308E+04  mag=     1.0000
  13 F= -.14134534E+04 E0= -.14134502E+04  d E =-.141345E+04  mag=     1.0000
  14 F= -.14134601E+04 E0= -.14134570E+04  d E =-.141346E+04  mag=     1.0000
  15 F= -.14134304E+04 E0= -.14134270E+04  d E =-.141343E+04  mag=     1.0000
  16 F= -.14134702E+04 E0= -.14134671E+04  d E =-.141347E+04  mag=     1.0000
  17 F= -.14134655E+04 E0= -.14134630E+04  d E =-.141347E+04  mag=     1.0000
  18 F= -.14134749E+04 E0= -.14134725E+04  d E =-.141347E+04  mag=     0.9999
  19 F= -.14129644E+04 E0= -.14129619E+04  d E =-.141296E+04  mag=     1.0000
  20 F= -.14134626E+04 E0= -.14134598E+04  d E =-.141346E+04  mag=     1.0000
  21 F= -.14134627E+04 E0= -.14134600E+04  d E =-.141346E+04  mag=     1.0000
  22 F= -.14128425E+04 E0= -.14128401E+04  d E =-.141284E+04  mag=     1.0000
  23 F= -.14134357E+04 E0= -.14134333E+04  d E =-.141344E+04  mag=     1.0000
   1 F= -.14134655E+04 E0= -.14134637E+04  d E =-.365245E-02  mag=     1.0000

       N       E                     dE             d eps       ncg     rms          rms(c)
DAV:   1    -0.141346609832E+04   -0.14135E+04   -0.22256E-02   800   0.127E-01    0.373E-01
DAV:   2    -0.141346582658E+04    0.27175E-03   -0.12436E-03   624   0.749E-02    0.394E-01
DAV:   3    -0.141346551111E+04    0.31546E-03   -0.31194E-04   624   0.291E-02
   1 F= -.14134655E+04 E0= -.14134637E+04  d E =-.365245E-02  mag=     1.0000

  free  energy   TOTEN  =     -1413.46551111 eV
  energy  without entropy=    -1413.46185866  energy(sigma->0) =    -1413.46368489
```

It started from the perfect crystal's positions, with the bonds round one or two ions bent to hold the extra charge, slightly shaken. In 25 steps F fell by 0.36 eV, E0 ended at −1413.4637 eV, and the largest force ended at 0.108 eV/Å. The cell's moment is 1.00 μB. The relaxation and the second sampling of k took 194 min of wall time on 16 CPU cores.

Its atoms are F 1 to 12, S 13 to 60, Sb 61 to 72 and W 73 to 84. None ended more than 0.16 Å from its place in the perfect crystal.

VASP's levels round the last filled one were these, in eV.

```
 spin component 1
 k-point     1 :       0.1880    0.1870   -0.4580
  band No.  band energies     occupation
    247       3.1767      1.00000
    248       3.3253      1.00000
    249       3.3680      1.00000
    250       3.4428      1.00000
    251       3.4974      1.00000
    252       3.5354      1.00000
    253       5.6846      0.00000
    254       5.7235      0.00000
    255       5.7333      0.00000
    256       5.7669      0.00000
    257       5.8093      0.00000
    258       5.8617      0.00000
 spin component 2
 k-point     1 :       0.1880    0.1870   -0.4580
  band No.  band energies     occupation
    246       3.1652      1.00000
    247       3.1872      1.00000
    248       3.4007      1.00000
    249       3.4866      1.00000
    250       3.5463      0.99989
    251       3.5772      0.93366
    252       3.6197      0.06646
    253       5.6980      0.00000
    254       5.7359      0.00000
    255       5.7459      0.00000
    256       5.7823      0.00000
    257       5.8232      0.00000
```

The mean potential at the atoms differs from the perfect cell's so that +0.019 eV is added to each, and the perfect cell's highest filled level, 3.543 eV, is taken away. The shares are from VASP's projections on the atoms.

| Spin | Band | Level (eV) | Filling | Atoms spanned | Largest shares |
|---|---|---|---|---|---|
| up | 252 | 0.01 | 1.00 | 27 | S13 10%, S16 10%, W74 4% |
| up | 253 | 2.16 | 0.00 | 35.1 | W84 6%, W78 6%, Sb65 5% |
| down | 251 | 0.05 | 0.93 | 22.6 | S30 10%, S51 9%, S16 8% |
| down | 252 | 0.10 | 0.07 | 24.7 | S37 10%, S40 9%, S54 8% |

The orbital that holds the hole, or part of it, spans 24.7 atoms and lies near the valence band's edge, so the hole has gone to the band. It didn't trap itself from this one start, though another start might find a trapped state.

#### An added electron

VASP printed this energy after each step of the relaxation, in eV, and then these last iterations.

```
   1 F= -.14033133E+04 E0= -.14033116E+04  d E =-.339055E-02  mag=     0.9994
   1 F= -.14037072E+04 E0= -.14037071E+04  d E =-.140371E+04  mag=     0.9979
   2 F= -.14041642E+04 E0= -.14041638E+04  d E =-.140416E+04  mag=     0.9995
   3 F= -.14041946E+04 E0= -.14041945E+04  d E =-.140419E+04  mag=     0.9980
   4 F= -.14042171E+04 E0= -.14042170E+04  d E =-.140422E+04  mag=     0.9987
   5 F= -.14042171E+04 E0= -.14042170E+04  d E =-.140422E+04  mag=     0.9997
   6 F= -.14042315E+04 E0= -.14042315E+04  d E =-.140423E+04  mag=     0.9997
   7 F= -.14042351E+04 E0= -.14042351E+04  d E =-.140424E+04  mag=     0.9997
   8 F= -.14042384E+04 E0= -.14042384E+04  d E =-.140424E+04  mag=     0.9997
   9 F= -.14042404E+04 E0= -.14042404E+04  d E =-.140424E+04  mag=     0.9999
  10 F= -.14042364E+04 E0= -.14042364E+04  d E =-.140424E+04  mag=     1.0000
  11 F= -.14042371E+04 E0= -.14042371E+04  d E =-.140424E+04  mag=     1.0000
  12 F= -.14042499E+04 E0= -.14042499E+04  d E =-.140425E+04  mag=     1.0000
  13 F= -.14042647E+04 E0= -.14042647E+04  d E =-.140426E+04  mag=     1.0000
  14 F= -.14041407E+04 E0= -.14041407E+04  d E =-.140414E+04  mag=     1.0000
  15 F= -.14043001E+04 E0= -.14043001E+04  d E =-.140430E+04  mag=     1.0000
  16 F= -.14042237E+04 E0= -.14042237E+04  d E =-.140422E+04  mag=     1.0000
  17 F= -.14043135E+04 E0= -.14043135E+04  d E =-.140431E+04  mag=     1.0000
  18 F= -.14043195E+04 E0= -.14043195E+04  d E =-.140432E+04  mag=     1.0000
  19 F= -.14043263E+04 E0= -.14043263E+04  d E =-.140433E+04  mag=     1.0000
  20 F= -.14043311E+04 E0= -.14043311E+04  d E =-.140433E+04  mag=     1.0000
  21 F= -.14043325E+04 E0= -.14043325E+04  d E =-.140433E+04  mag=     1.0000
  22 F= -.14033182E+04 E0= -.14033182E+04  d E =-.140332E+04  mag=     1.0000
  23 F= -.14043265E+04 E0= -.14043265E+04  d E =-.140433E+04  mag=     1.0000
  24 F= -.14043326E+04 E0= -.14043326E+04  d E =-.140433E+04  mag=     1.0000
  25 F= -.14043359E+04 E0= -.14043359E+04  d E =-.140434E+04  mag=     1.0000
  26 F= -.14043343E+04 E0= -.14043343E+04  d E =-.140433E+04  mag=     1.0000
  27 F= -.14035489E+04 E0= -.14035489E+04  d E =-.140355E+04  mag=     1.0000
   1 F= -.14043364E+04 E0= -.14043364E+04  d E =-.292238E-28  mag=     1.0000

       N       E                     dE             d eps       ncg     rms          rms(c)
DAV:   1    -0.140433639395E+04   -0.14043E+04   -0.81566E-04   656   0.474E-02    0.422E-02
DAV:   2    -0.140433640746E+04   -0.13503E-04   -0.13491E-04   648   0.245E-02    0.256E-02
DAV:   3    -0.140433641121E+04   -0.37535E-05   -0.48493E-05   656   0.117E-02
   1 F= -.14043364E+04 E0= -.14043364E+04  d E =-.292238E-28  mag=     1.0000

  free  energy   TOTEN  =     -1404.33641121 eV
  energy  without entropy=    -1404.33641121  energy(sigma->0) =    -1404.33641121
```

It started from the perfect crystal's positions, with the bonds round one or two ions bent to hold the extra charge, slightly shaken. In 29 steps F fell by 1.02 eV, E0 ended at −1404.3364 eV, and the largest force ended at 0.065 eV/Å. The cell's moment is 1.00 μB. The relaxation and the second sampling of k took 161 min of wall time on 16 CPU cores.

Its atoms are F 1 to 12, S 13 to 60, Sb 61 to 72 and W 73 to 84. These are the relaxed atoms nearest to the carrier, which is placed at the centre of the change in the moments, and any others that moved far or hold much spin, with the moments that VASP found in their spheres.

| Atom | From the carrier (Å) | Offset x, y, z (Å) | Moved (Å) | Moment (μB) |
|---|---|---|---|---|
| Sb64 | 0.13 | −0.01 0.11 0.06 | 0.33 | 0.29 |
| S14 | 2.47 | 0.18 1.44 −1.99 | 0.16 | 0.01 |
| S41 | 2.56 | −2.56 0.11 −0.10 | 0.10 | 0.01 |
| S17 | 2.97 | 2.96 0.17 −0.06 | 0.10 | 0.00 |
| S52 | 2.97 | 0.23 −2.31 −1.85 | 0.34 | 0.07 |
| S21 | 3.61 | −1.30 −0.77 3.28 | 0.01 | 0.00 |
| S40 | 3.61 | 0.26 −3.59 −0.22 | 0.21 | 0.00 |
| S22 | 3.68 | 1.46 0.81 3.28 | 0.01 | 0.00 |
| Sb63 | 3.75 | 2.64 1.87 −1.89 | 0.12 | 0.00 |
| Sb69 | 3.85 | −2.81 1.80 −1.91 | 0.05 | 0.00 |
| F8 | 4.06 | −2.34 −0.77 −3.23 | 0.19 | 0.00 |
| S19 | 4.19 | 2.54 3.32 0.21 | 0.10 | 0.01 |
| S56 | 4.24 | −1.29 2.37 3.27 | 0.01 | 0.00 |
| S55 | 4.28 | 1.45 −2.34 3.28 | 0.02 | 0.00 |

VASP's levels round the last filled one were these, in eV.

```
 spin component 1
 k-point     1 :       0.1880    0.1870   -0.4580
  band No.  band energies     occupation
    248       3.2617      1.00000
    249       3.3523      1.00000
    250       3.3982      1.00000
    251       3.6163      1.00000
    252       3.8153      1.00000
    253       5.0417      1.00000
    254       5.5851      0.00000
    255       5.5991      0.00000
    256       5.6203      0.00000
    257       5.6625      0.00000
    258       5.6956      0.00000
    259       5.7030      0.00000
 spin component 2
 k-point     1 :       0.1880    0.1870   -0.4580
  band No.  band energies     occupation
    247       3.2497      1.00000
    248       3.2709      1.00000
    249       3.3548      1.00000
    250       3.4025      1.00000
    251       3.6400      1.00000
    252       3.8877      1.00000
    253       5.5751      0.00000
    254       5.6005      0.00000
    255       5.6076      0.00000
    256       5.6348      0.00000
    257       5.6970      0.00000
    258       5.7025      0.00000
```

The mean potential at the atoms differs from the perfect cell's so that −0.001 eV is added to each, and the perfect cell's highest filled level, 3.543 eV, is taken away. The shares are from VASP's projections on the atoms.

| Spin | Band | Level (eV) | Filling | Atoms spanned | Largest shares |
|---|---|---|---|---|---|
| up | 252 | 0.27 | 1.00 | 5.8 | S40 34%, S52 18%, S37 14% |
| up | 253 | 1.50 | 1.00 | 4.1 | Sb64 45%, S52 17%, S14 5% |
| up | 254 | 2.04 | 0.00 | 26.5 | W78 9%, W76 8%, W81 7% |
| up | 255 | 2.05 | 0.00 | 23.7 | W82 8%, W75 7%, W79 7% |
| down | 252 | 0.34 | 1.00 | 5.1 | S40 35%, S52 23%, S37 12% |
| down | 253 | 2.03 | 0.00 | 27.6 | W82 7%, W84 7%, W73 7% |
| down | 254 | 2.06 | 0.00 | 25 | W76 8%, W81 8%, W73 6% |

VASP's potentials at the atoms were these, in eV.

```
       1 -79.8733       2 -79.9902       3 -79.8172       4 -80.1306       5 -79.9853
       6 -80.1869       7 -80.1630       8 -79.9865       9 -80.1622      10 -80.2418
      11 -80.1230      12 -80.2632      13 -91.1835      14 -89.8726      15 -90.7674
      16 -91.2465      17 -90.0852      18 -90.3936      19 -90.4887      20 -91.2923
      21 -91.0856      22 -91.0510      23 -91.0449      24 -91.0886      25 -91.0411
      26 -91.0604      27 -91.5225      28 -90.9881      29 -90.3577      30 -91.4548
      31 -91.0626      32 -91.0422      33 -91.0516      34 -91.1130      35 -91.0375
      36 -91.0800      37 -91.1059      38 -90.0634      39 -90.7724      40 -90.9610
      41 -90.0338      42 -90.3796      43 -90.3898      44 -91.2868      45 -91.0931
      46 -91.0622      47 -91.0554      48 -91.0762      49 -91.0447      50 -91.0546
      51 -91.5253      52 -90.1477      53 -90.3581      54 -91.4493      55 -91.0455
      56 -91.0204      57 -91.0579      58 -91.1101      59 -91.0346      60 -91.0787
      61 -94.7115      62 -94.4548      63 -94.1033      64 -93.4591      65 -94.5043
      66 -94.8708      67 -94.7211      68 -94.4581      69 -94.1104      70 -94.2355
      71 -94.5036      72 -94.9441      73 -47.9187      74 -47.9598      75 -47.9532
      76 -47.9716      77 -47.9454      78 -47.9709      79 -47.9492      80 -47.9555
      81 -47.9443      82 -47.9605      83 -47.9523      84 -47.9564
```

The point-charge model gives +0.100 eV for the images. Beyond 5.45 Å the 57 far atoms' potentials differ from the model's by −0.038 V, with a scatter of 0.140 V. So E_corr = 0.100 − (−1)(−0.038) = +0.061 eV.

E_defect − E_perfect = −1404.3364 − (−1409.9047) = 5.568 eV.

With the second sampling of k the same atoms gave this.

```
   1 F= -.14043288E+04 E0= -.14043288E+04  d E =-.389534E-15  mag=     1.0000
```

There the difference is −1404.3288 − (−1409.8923) = 5.563 eV. The error bar is √(0.005² + 0.140² + 0.003²), which is rounded to 0.14 eV.

Against a free electron at the band's edge its energy is 5.568 + 0.061 + (−1)(5.675) = −0.04 ± 0.14 eV, or +0.14 eV with the edge of r²SCAN+rVV10. A negative value means that it traps itself.

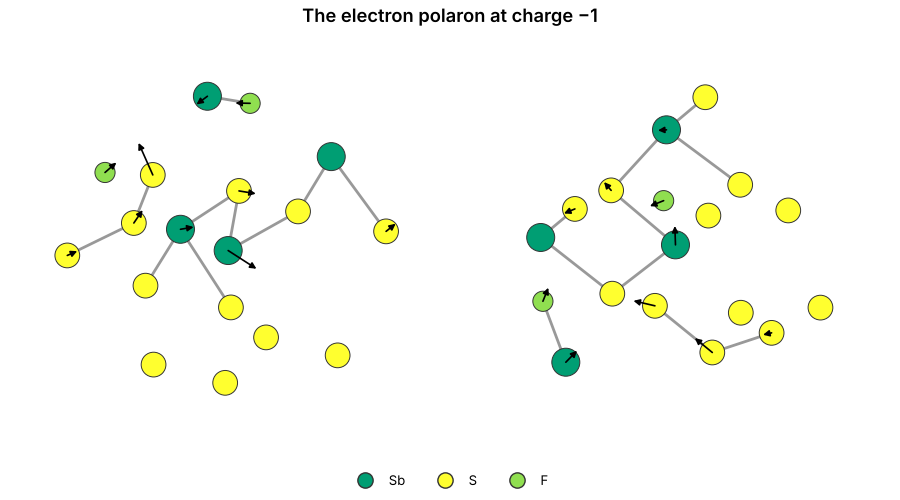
The relaxed atoms within 4.8 Å of the electron polaron at charge −1, in two views. An arrow starts at an atom's new place and shows the move that brought it there, 3 times enlarged, where that is over 0.1 Å.

### All the formation energies

| Defect | Charge | fixed by the rival phases (eV) | Error bar (eV) |
|---|---|---|---|
| Sb vacancy | +1 | 0.49 | 0.22 |
| Sb vacancy | 0 | 1.45 | 0.02 |
| Sb vacancy | −1 | 2.37 | 0.08 |
| Sb vacancy | −2 | 4.14 | 0.73 |
| Sb vacancy | −3 | 5.44 | 1.40 |
| Sb interstitial | +2 | 0.51 | 0.29 |
| Sb interstitial | +1 | 0.96 | 0.15 |
| Sb-on-W antisite | +1 | 3.68 | 0.05 |
| Sb-on-W antisite | 0 | 4.07 | 0.02 |
| Sb-on-W antisite | −1 | 5.04 | 0.06 |
| Sb-on-W antisite | −2 | 6.94 | 0.19 |
| Sb-on-W antisite | −3 | 8.72 | 0.56 |
| Sb-on-S antisite | +1 | 0.09 | 0.07 |
| Sb-on-S antisite | 0 | 0.70 | 0.02 |
| Sb-on-S antisite | −1 | 2.24 | 0.15 |
| Sb-on-S antisite | −2 | 4.30 | 0.73 |
| W vacancy | −2 | 6.42 | 0.20 |
| W vacancy | −3 | 8.11 | 0.54 |
| W vacancy | −4 | 9.01 | 1.44 |
| W vacancy | −5 | 10.50 | 2.51 |
| W vacancy | −6 | 11.00 | 2.90 |
| W interstitial | +5 | −0.74 | 1.71 |
| W interstitial | +2 | 1.80 | 0.47 |
| W-on-Sb antisite | +2 | 2.36 | 0.30 |
| W-on-Sb antisite | +1 | 2.82 | 0.06 |
| W-on-Sb antisite | 0 | 3.37 | 0.02 |
| W-on-Sb antisite | −1 | 5.08 | 0.07 |
| W-on-S antisite | 0 | 5.31 | 0.01 |
| S vacancy | +1 | 0.28 | 0.17 |
| S vacancy | 0 | 0.72 | 0.03 |
| S interstitial | 0 | 0.49 | 0.01 |
| S interstitial | −1 | 2.00 | 0.12 |
| S interstitial | −2 | 3.43 | 0.70 |
| S-on-Sb antisite | +1 | 0.41 | 0.15 |
| S-on-Sb antisite | 0 | 1.03 | 0.02 |
| S-on-Sb antisite | −1 | 1.96 | 0.20 |
| S-on-W antisite | 0 | 3.53 | 0.01 |
| S-on-F antisite | +1 | 1.62 | 0.13 |
| S-on-F antisite | 0 | 1.14 | 0.02 |
| S-on-F antisite | −1 | 1.50 | 0.07 |
| F vacancy | +1 | 0.01 | 0.10 |
| F vacancy | 0 | 1.32 | 0.02 |
| F vacancy | −1 | 2.58 | 0.25 |
| F interstitial | +1 | 4.25 | 0.17 |
| F interstitial | 0 | 0.72 | 0.01 |
| F interstitial | −1 | 1.36 | 0.15 |
| F-on-S antisite | +1 | 0.57 | 0.13 |
| F-on-S antisite | 0 | 0.64 | 0.01 |
| F-on-S antisite | −1 | 2.02 | 0.06 |

These are for a Fermi level at the valence band's top, and each grows by its charge times the Fermi level.

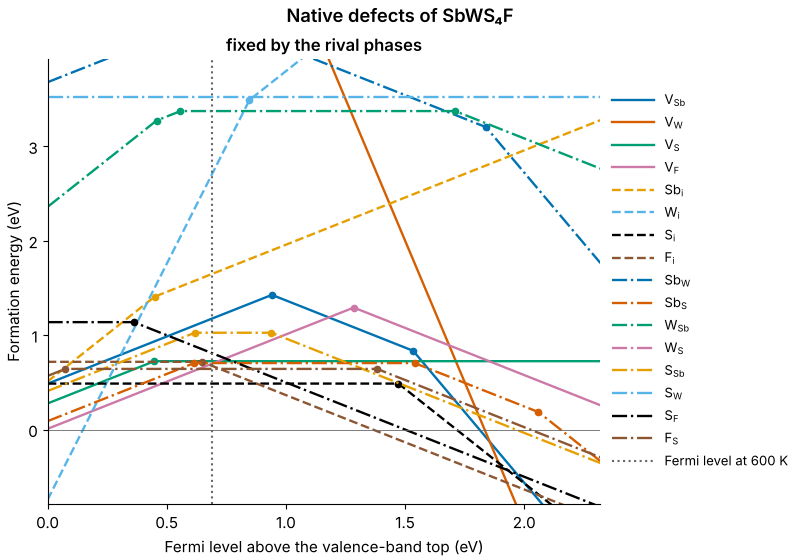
Each defect's formation energy against the Fermi level, in the lowest of the charge states that gave an energy, at the chemical potentials that the neighbouring phases fix. A line's slope is the charge, and a dot is a transition level. Vacancies (V) are solid, interstitials (i) dashed and antisites dash-dotted. The dotted line is the Fermi level at which the undoped crystal is neutral at 600 K. Lines above 3.9 eV or below −0.8 eV are cut off.

| Defect | Transition levels (eV above the valence band's top) |
|---|---|
| Sb vacancy | (+1/−1) at 0.94 ± 0.12; (−1/−3) at 1.53 ± 0.70 |
| Sb interstitial | (+2/+1) at 0.45 ± 0.33 |
| Sb-on-W antisite | (+1/0) at 0.39 ± 0.06; (0/−1) at 0.98 ± 0.07; (−1/−3) at 1.84 ± 0.28 |
| Sb-on-S antisite | (+1/0) at 0.62 ± 0.07; (0/−1) at 1.54 ± 0.15; (−1/−2) at 2.06 ± 0.74 |
| W vacancy | (−2/−6) at 1.15 ± 0.73 |
| W interstitial | (+5/+2) at 0.85 ± 0.59 |
| W-on-Sb antisite | (+2/+1) at 0.46 ± 0.30; (+1/0) at 0.56 ± 0.06; (0/−1) at 1.71 ± 0.07 (no energy for charge +3) |
| W-on-S antisite | 0 throughout, of the charges tried |
| S vacancy | (+1/0) at 0.45 ± 0.17 |
| S interstitial | (0/−2) at 1.47 ± 0.35 |
| S-on-Sb antisite | (+1/0) at 0.62 ± 0.14; (0/−1) at 0.94 ± 0.20 |
| S-on-W antisite | 0 throughout, of the charges tried |
| S-on-F antisite | (0/−1) at 0.36 ± 0.07 |
| F vacancy | (+1/−1) at 1.28 ± 0.14 |
| F interstitial | (0/−1) at 0.65 ± 0.15 (at 0 the hole is on a host S 6.1 Å away) |
| F-on-S antisite | (+1/0) at 0.07 ± 0.12; (0/−1) at 1.38 ± 0.06 |

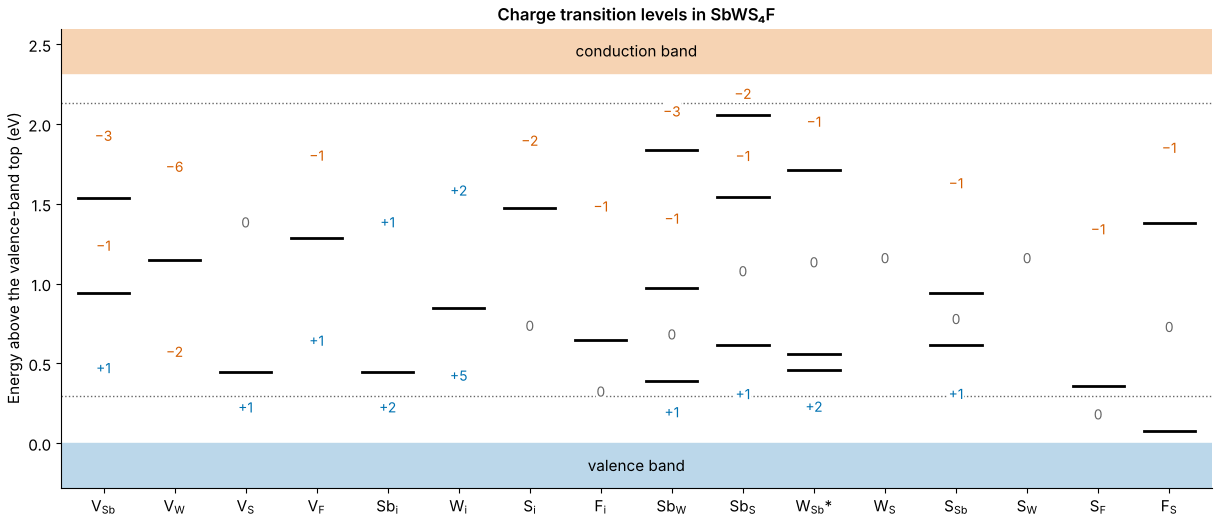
Each defect's transition levels in the gap, as black bars, with the charge that it takes for a Fermi level between them. Only some charges were tried, so a level can be missing, most of all for a dear defect. A defect without a bar keeps one of those charges across the gap, and a range too narrow for a label has none. A star marks one for which some charge gave no energy, so that its levels may be incomplete or misplaced. The band edges are HSE06's, and the dotted lines are those of r²SCAN+rVV10.

### Disorder that keeps the composition

A set of defects that changes neither the composition nor the charge has an energy that depends on no chemical potential or band edge. Its members are far apart, and take the cheapest of their calculated charges that cancel, one for each kind. Where a charge gave no energy, that can force unlikely ones, and the sum is only an upper bound. In its error bar their changes with k add with their signs.

| Set | Defects | Their E_f against the pure elements (eV) | Sum (eV) | For each defect (eV) |
|---|---|---|---|---|
| S Frenkel pair | S vacancy at 0, S interstitial at 0 | (0.67) + (0.54) | 1.21 ± 0.02 | 0.61 |
| F Frenkel pair | F vacancy at +1, F interstitial at −1 | (3.02) + (−1.65) | 1.37 ± 0.18 | 0.69 |
| Sb–S exchange | Sb-on-S antisite at 0, S-on-Sb antisite at 0 | (−0.06) + (1.79) | 1.73 ± 0.02 | 0.86 |
| S–F exchange | S-on-F antisite at 0, F-on-S antisite at 0 | (4.21) + (−2.43) | 1.78 ± 0.02 | 0.89 |
| Schottky set | F vacancy at +1, 4 × S vacancy at 0, Sb vacancy at +1, W vacancy at −2 | (3.02) + 4 × (0.67) + (1.20) + (9.05), with 7 atoms returned to the crystal at −0.877 each | 9.81 ± 0.34 | 1.40 |
| Sb Frenkel pair | Sb vacancy at −1, Sb interstitial at +1 | (3.08) + (0.25) | 3.33 ± 0.17 | 1.66 |
| Sb–W exchange | Sb-on-W antisite at 0, W-on-Sb antisite at 0 | (5.98) + (1.46) | 7.44 ± 0.03 | 3.72 |
| W Frenkel pair | W vacancy at −2, W interstitial at +2 | (9.05) + (−0.83) | 8.22 ± 0.51 | 4.11 |
| W–S exchange | W-on-S antisite at 0, S-on-W antisite at 0 | (2.63) + (6.21) | 8.84 ± 0.02 | 4.42 |

### A larger supercell

The error bars leave out the supercell's size, so the leading defects were relaxed again in 168 atoms, a cell with edges of 14.48, 14.53 and 17.71 Å. Only the directions in which it grew are tested. Each started from the smaller cell's displacements, with the k-point (0.230, 0.270, −0.292).

The perfect supercell's runs took 62 min of wall time on 16 CPU cores. VASP's last iterations for it, and its energy in eV, were these.

```
       N       E                     dE             d eps       ncg     rms          rms(c)
DAV:   1    -0.281826272754E+04   -0.28183E+04   -0.64039E-04   552   0.356E-02    0.291E-02
DAV:   2    -0.281826274350E+04   -0.15959E-04   -0.18818E-04   552   0.200E-02    0.198E-02
DAV:   3    -0.281826275714E+04   -0.13639E-04   -0.77889E-05   552   0.104E-02
   1 F= -.28182628E+04 E0= -.28182628E+04  d E =-.284369E-13

  free  energy   TOTEN  =     -2818.26275714 eV
  energy  without entropy=    -2818.26275714  energy(sigma->0) =    -2818.26275714
```

It printed this electrostatic potential at each atom, as an electron's energy in eV. Its atoms are F 1 to 24, S 25 to 120, Sb 121 to 144 and W 145 to 168.

```
       1 -80.3243       2 -80.1457       3 -80.3232       4 -80.3148       5 -80.1499
       6 -80.3202       7 -80.3238       8 -80.1457       9 -80.3230      10 -80.3147
      11 -80.1501      12 -80.3203      13 -80.3237      14 -80.1459      15 -80.3229
      16 -80.3147      17 -80.1501      18 -80.3204      19 -80.3242      20 -80.1460
      21 -80.3228      22 -80.3147      23 -80.1501      24 -80.3202      25 -91.3242
      26 -90.2214      27 -90.6698      28 -91.3999      29 -90.2154      30 -90.2122
      31 -90.6690      32 -91.2251      33 -90.9095      34 -90.8842      35 -90.8582
      36 -90.8896      37 -90.8588      38 -90.8620      39 -91.3943      40 -91.2288
      41 -90.2183      42 -91.3242      43 -90.8783      44 -90.8525      45 -90.8623
      46 -90.9144      47 -90.8606      48 -90.8808      49 -91.3238      50 -90.2211
      51 -90.6698      52 -91.3995      53 -90.2152      54 -90.2117      55 -90.6684
      56 -91.2249      57 -90.9090      58 -90.8834      59 -90.8573      60 -90.8891
      61 -90.8578      62 -90.8617      63 -91.3943      64 -91.2286      65 -90.2183
      66 -91.3239      67 -90.8779      68 -90.8520      69 -90.8617      70 -90.9133
      71 -90.8595      72 -90.8798      73 -91.3237      74 -90.2212      75 -90.6703
      76 -91.3993      77 -90.2158      78 -90.2120      79 -90.6687      80 -91.2252
      81 -90.9081      82 -90.8843      83 -90.8582      84 -90.8902      85 -90.8581
      86 -90.8607      87 -91.3939      88 -91.2284      89 -90.2187      90 -91.3236
      91 -90.8770      92 -90.8531      93 -90.8608      94 -90.9132      95 -90.8595
      96 -90.8801      97 -91.3241      98 -90.2213      99 -90.6702     100 -91.3995
     101 -90.2159     102 -90.2125     103 -90.6692     104 -91.2253     105 -90.9086
     106 -90.8850     107 -90.8590     108 -90.8907     109 -90.8590     110 -90.8611
     111 -91.3940     112 -91.2285     113 -90.2186     114 -91.3239     115 -90.8773
     116 -90.8536     117 -90.8613     118 -90.9143     119 -90.8606     120 -90.8810
     121 -94.9927     122 -94.2795     123 -94.2789     124 -94.3736     125 -94.3747
     126 -94.9889     127 -94.9925     128 -94.2793     129 -94.2786     130 -94.3733
     131 -94.3742     132 -94.9888     133 -94.9926     134 -94.2796     135 -94.2788
     136 -94.3736     137 -94.3741     138 -94.9887     139 -94.9927     140 -94.2797
     141 -94.2790     142 -94.3738     143 -94.3746     144 -94.9888     145 -47.7621
     146 -47.7758     147 -47.7673     148 -47.7847     149 -47.7641     150 -47.7869
     151 -47.7606     152 -47.7745     153 -47.7675     154 -47.7833     155 -47.7629
     156 -47.7870     157 -47.7609     158 -47.7740     159 -47.7660     160 -47.7845
     161 -47.7621     162 -47.7855     163 -47.7625     164 -47.7754     165 -47.7659
     166 -47.7856     167 -47.7633     168 -47.7854
```

#### The F-on-S antisite at 0

VASP's energies, step by step, were these.

```
   1 F= -.28154943E+04 E0= -.28154943E+04  d E =-.126028E-14  mag=     1.0000
   1 F= -.28155986E+04 E0= -.28155986E+04  d E =-.281560E+04  mag=     1.0000
   2 F= -.28156262E+04 E0= -.28156262E+04  d E =-.281563E+04  mag=     1.0000
   3 F= -.28156433E+04 E0= -.28156433E+04  d E =-.281564E+04  mag=     1.0000
   4 F= -.28156506E+04 E0= -.28156506E+04  d E =-.281565E+04  mag=     1.0000
   5 F= -.28156548E+04 E0= -.28156548E+04  d E =-.281565E+04  mag=     1.0000
   6 F= -.28156568E+04 E0= -.28156568E+04  d E =-.281566E+04  mag=     1.0000
   7 F= -.28156575E+04 E0= -.28156575E+04  d E =-.281566E+04  mag=     1.0000
   8 F= -.28147425E+04 E0= -.28147425E+04  d E =-.281474E+04  mag=     1.0000
   9 F= -.28156523E+04 E0= -.28156523E+04  d E =-.281565E+04  mag=     1.0000
  10 F= -.28156517E+04 E0= -.28156517E+04  d E =-.281565E+04  mag=     1.0000
  11 F= -.28156557E+04 E0= -.28156557E+04  d E =-.281566E+04  mag=     1.0000
  12 F= -.28156590E+04 E0= -.28156590E+04  d E =-.281566E+04  mag=     1.0000
   1 F= -.28156618E+04 E0= -.28156618E+04  d E =-.166374E-16  mag=     1.0000

  free  energy   TOTEN  =     -2815.66176387 eV
  energy  without entropy=    -2815.66176387  energy(sigma->0) =    -2815.66176387
```

The difference from the perfect cell is −2815.6618 − (−2818.2628) = 2.601 eV. So the formation energy changes by (2.601) − (2.593) = +0.01 eV. The relaxation took 166 min of wall time on 16 CPU cores.

#### The S interstitial at 0

VASP's energies, step by step, were these.

```
   1 F= -.28253558E+04 E0= -.28253558E+04  d E =-.150862E-26
   1 F= -.28254951E+04 E0= -.28254951E+04  d E =-.282550E+04
   2 F= -.28256316E+04 E0= -.28256316E+04  d E =-.282563E+04
   3 F= -.28256450E+04 E0= -.28256450E+04  d E =-.282564E+04
   4 F= -.28256615E+04 E0= -.28256615E+04  d E =-.282566E+04
   5 F= -.28256658E+04 E0= -.28256658E+04  d E =-.282567E+04
   6 F= -.28256687E+04 E0= -.28256687E+04  d E =-.282567E+04
   7 F= -.28256690E+04 E0= -.28256690E+04  d E =-.282567E+04
   8 F= -.28256720E+04 E0= -.28256720E+04  d E =-.282567E+04
   1 F= -.28256720E+04 E0= -.28256720E+04  d E =-.535633E-26

  free  energy   TOTEN  =     -2825.67203248 eV
  energy  without entropy=    -2825.67203248  energy(sigma->0) =    -2825.67203248
```

The difference from the perfect cell is −2825.6720 − (−2818.2628) = −7.409 eV. So the formation energy changes by (−7.409) − (−7.337) = −0.07 eV. The relaxation took 70 min of wall time on 16 CPU cores.

The tables and diagrams keep the smaller cell's energies, so that all the defects are treated alike.

### Equilibrium

A charge state's concentration is its sites per cm³ times exp(−E_f/kT), held below the number of sites, which a defect's charges share, and the Fermi level is where all charges cancel. Different defects don't compete for a site. Only the chosen site and its equivalents are counted. The entropy of vibrations and of spins is left out, as are clusters of defects. Free carriers follow Boltzmann's statistics in one parabolic valley, whose mass comes from the curvatures along x, y and z at the band's very edge. Those are taken from the calculation that relaxed the crystal. In a band this undercounts the states, and so the carriers, if there are several valleys, other bands near the edge, or a heavy direction between the axes. For holes the inverse masses along x, y and z are 0.609, 0.320 and 0.283, so the mass is (1² × 1.64 × 3.12 × 3.53)^(1/3) = 2.63, where the first factor is the edge's degeneracy. For electrons the inverse masses along x, y and z are 3.171, 3.223 and 0.008, of which any under 0.02 in size counts as that, so the mass is (2² × 0.32 × 0.31 × 50.00)^(1/3) = 2.69, where the first factor is the edge's degeneracy. A band then offers 2(2πmkT/h²)^(3/2) states, which at 600 K is 3.0×10²⁰ cm⁻³ for holes and 3.1×10²⁰ cm⁻³ for electrons. Self-trapped carriers count towards the neutrality too, with one site on each ion of the kind that holds them. The temperatures are chosen to show the trend, and aren't a recipe for growth. The crystal may not survive the higher ones.

#### fixed by the rival phases

|  | 450 K | 600 K | 750 K | 900 K | E_f at 600 K (eV) |
|---|---|---|---|---|---|
| Fermi level (eV) | 0.68 | 0.69 | 0.69 | 0.70 |  |
| S interstitial at 0 (cm⁻³) | 3.9×10¹⁵ | 9.0×10¹⁶ | 5.9×10¹⁷ | 2.1×10¹⁸ | 0.49 |
| F-on-S antisite at 0 (cm⁻³) | 7.1×10¹³ | 4.4×10¹⁵ | 5.3×10¹⁶ | 2.8×10¹⁷ | 0.64 |
| F interstitial at −1 (cm⁻³) | 2.6×10¹³ | 2.3×10¹⁵ | 3.4×10¹⁶ | 2.0×10¹⁷ | 0.68 |
| F vacancy at +1 (cm⁻³) | 2.0×10¹³ | 1.6×10¹⁵ | 2.2×10¹⁶ | 1.2×10¹⁷ | 0.70 |
| Sb-on-S antisite at 0 (cm⁻³) | 1.4×10¹³ | 1.3×10¹⁵ | 2.0×10¹⁶ | 1.3×10¹⁷ | 0.70 |
| F interstitial at 0 (cm⁻³) | 1.0×10¹³ | 1.0×10¹⁵ | 1.7×10¹⁶ | 1.1×10¹⁷ | 0.72 |
| S vacancy at 0 (cm⁻³) | 8.6×10¹² | 9.1×10¹⁴ | 1.5×10¹⁶ | 9.7×10¹⁶ | 0.72 |
| Sb-on-S antisite at +1 (cm⁻³) | 2.5×10¹² | 3.3×10¹⁴ | 6.2×10¹⁵ | 4.3×10¹⁶ | 0.78 |
| S-on-F antisite at −1 (cm⁻³) | 8.1×10¹¹ | 1.7×10¹⁴ | 4.2×10¹⁵ | 3.6×10¹⁶ | 0.81 |
| S vacancy at +1 (cm⁻³) | 2.0×10¹⁰ | 8.9×10¹² | 3.4×10¹⁴ | 3.9×10¹⁵ | 0.96 |
| S-on-Sb antisite at 0 (cm⁻³) | 3.6×10⁹ | 2.7×10¹² | 1.4×10¹⁴ | 2.0×10¹⁵ | 1.03 |
| S-on-Sb antisite at +1 (cm⁻³) | 6.6×10⁸ | 6.9×10¹¹ | 4.5×10¹³ | 7.1×10¹⁴ | 1.10 |
| S-on-F antisite at 0 (cm⁻³) | 2.0×10⁸ | 3.1×10¹¹ | 2.5×10¹³ | 4.7×10¹⁴ | 1.14 |
| Sb vacancy at +1 (cm⁻³) | 8.9×10⁷ | 1.5×10¹¹ | 1.3×10¹³ | 2.6×10¹⁴ | 1.17 |
| Free holes (cm⁻³) | 4.3×10¹² | 5.0×10¹⁴ | 9.4×10¹⁵ | 6.8×10¹⁶ |  |
| Free electrons (cm⁻³) | 9.7×10¹ | 6.1×10⁶ | 5.1×10⁹ | 4.8×10¹¹ |  |
| Fermi level after cooling to 300 K (eV) | 0.66 | 0.65 | 0.65 | 0.64 |  |
| Free holes after cooling (cm⁻³) | 9.3×10⁸ | 1.2×10⁹ | 1.5×10⁹ | 1.8×10⁹ |  |
| Free electrons after cooling (cm⁻³) | under 1 | under 1 | under 1 | under 1 |  |
| Self-trapped electrons (cm⁻³) | 1.0×10⁴ | 3.1×10⁸ | 1.5×10¹¹ | 9.8×10¹² |  |
| Self-trapped electrons after cooling (cm⁻³) | under 1 | under 1 | under 1 | under 1 |  |

For example, the S interstitial at 0 has 1.1×10²¹ sites per cm³, and at 600 K it costs 0.487 eV, where kT is 0.0517 eV. That gives 9.0×10¹⁶ cm⁻³.

The neutrality was solved again 300 times, with each formation and trapping energy drawn independently from its error bar. The middle 68% of those put the Fermi level at 600 K at 0.63 to 0.76 eV and the S interstitial at 0 at 7.2×10¹⁶ to 1.1×10¹⁷ cm⁻³, and after cooling gave 5.1×10⁷ to 5.4×10¹⁰ free holes and under 1 free electrons per cm³.

In cooling, each kind of defect keeps the number that it had when hot, and only its charge changes.

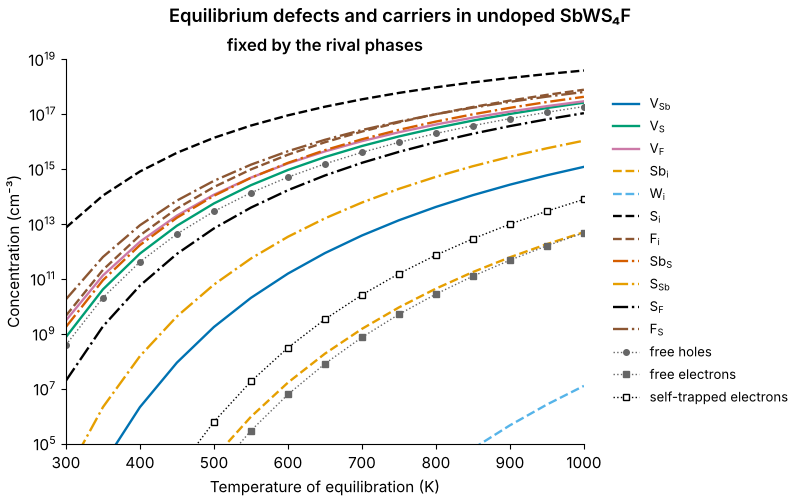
The concentrations of defects, summed over their charge states, and of carriers, if the crystal reaches equilibrium at each temperature. The formation energies and chemical potentials are those at 0 K. Two defects that compensate each other have nearly the same curve, so one can hide the other. What stays below the axis is left out.

#### With the masses of the whole bands

The calculation of the carriers' transport fitted the whole of its own r²SCAN bands, and gave density-of-states masses at 300 K of 2.49 for holes and 1.40 for electrons. Such masses change with the temperature, but held at those values they make 2(2πmkT/h²)^(3/2) at 600 K 2.8×10²⁰ and 1.2×10²⁰ cm⁻³. Solving the neutrality again with them shows how much the masses matter.

| Condition | Fermi level at 600 K (eV) | Free holes (cm⁻³) | Free electrons (cm⁻³) | Holes after cooling (cm⁻³) | Electrons after cooling (cm⁻³) |
|---|---|---|---|---|---|
| fixed by the rival phases | 0.69 | 4.7×10¹⁴ | 2.3×10⁶ | 1.1×10⁹ | under 1 |

Everything else here keeps the masses at the edges.

### Limits on doping

Doping moves the Fermi level towards a band, which makes the defects of opposite sign cheaper, and it stops where one of them costs nothing. Each limit is taken at the point of the chemical potentials' region that favours it most, which a linear programme finds, and which can lie between corners. For p-type doping that is Δμ = −0.71 eV for Sb, −2.63 eV for W, 0.05 eV for S and −3.02 eV for F. For n-type doping that is Δμ = −0.71 eV for Sb, −2.63 eV for W, 0.05 eV for S and −3.02 eV for F. Even under the best conditions for p-type doping, the W interstitial at +5 costs nothing once the Fermi level falls to 0.15 eV, which is 0.15 eV short of the valence band. Even under the best conditions for n-type doping, the F interstitial at −1 costs nothing once the Fermi level rises to 1.36 eV, which is 0.96 eV short of the conduction band. This says nothing of whether a suitable dopant exists.

### Limits

The supercell has 84 atoms. In 168 atoms the energy changed by +0.01 eV for the F-on-S antisite at 0 and −0.07 eV for the S interstitial at 0. Each kind was calculated on one site, from one start for each charge, except for the few that were started again, where the lowest corrected formation energy counts. Clusters and impurities are left out, so the commonest defect is only that among defects of single atoms. The crystal has covalent S–S bonds, so a defect of a whole bonded group, which wasn't tried, could be cheaper. The diagrams, the sets and the equilibrium lack the W-on-Sb antisite at +3, for which no run reached a usable energy. In 14 of the states that count the energy had nearly stopped falling, but a force of over 0.1 eV/Å was left. The error bars cover the k-points, the charge correction and the unfinished relaxation, and leave out the cell's size, the functional and any lower minimum that no start found. The two functionals put the valence and conduction edges 0.30 and 0.19 eV apart. A level's distance from an edge depends on the functional by at least that much, and by more for any that gives a wider gap than HSE06. A level outside the semilocal gap is in the gap only by that shift, and may really be shallow. Charges beyond those listed weren't tried. Semilocal DFT tends to bind holes too weakly.

### A later check

The p-type limit is doubtful: it's set by the W interstitial at +5, whose cell's potential doesn't follow that of a point charge, so its charge is probably spread out, and its correction wrong.

## Dopants and hydrogen in polymorph S2 of SbWS₄F

### The set-up

A dopant is useful if it takes a site as an ion of another charge, and leaves its spare electron or hole in a band. For each of the crystal's ions, the ion of one charge more or less that is nearest to it in tabulated radius, from a list of common dopants, was tried where one was near enough. Hydrogen, which gets into most crystals, was put between the sites.

The supercell of 84 atoms, the settings of VASP's r²SCAN+rVV10, the formation energy and the crystal's chemical potentials are those of the native point defects. There the perfect cell's energy was −1409.9047 eV, and HSE06's band edges gave E_v = 3.355 eV and a gap of 2.32 eV.

### The dopants' chemical potentials

Each dopant is as rich as it can be without forming its pure element, or one of a few of its binaries with the crystal's elements. Unlike the crystal's own competing phases, these keep their calculated energies. Its other compounds weren't calculated, and any that form first would raise its formation energy, so these values favour dissolving it. The transition levels don't depend on that. A substitute was tried ionised and neutral, and with one more carrier if the neutral one kept its first, since two carriers together can be cheaper than one.

VASP's last line for each pure dopant is this, with the cell that it's for.

```
Zn2     1 F= -.17124987E+02 E0= -.17124525E+02  d E =-.922904E-03
Cl4     1 F= -.23804712E+02 E0= -.23804712E+02  d E =-.734658E-20
Nb1     1 F= -.24539908E+02 E0= -.24535747E+02  d E =-.832239E-02
Zr2     1 F= -.45071006E+02 E0= -.45065775E+02  d E =-.104626E-01
O2      1 F= -.11352063E+02 E0= -.11352063E+02  d E =-.307837E-23  mag=     2.0000
P4      1 F= -.35576741E+02 E0= -.35576741E+02  d E =-.107601E-21
H2      1 F= -.68199768E+01 E0= -.68199768E+01  d E =-.303716E-40
```

So for each atom they have −8.5623 eV for Zn, −5.9512 eV for Cl, −24.5357 eV for Nb, −22.5329 eV for Zr, −5.6760 eV for O, −8.8942 eV for P and −3.4100 eV for H.

For the binaries it printed these.

```
Zn1S1       1 F= -.18354641E+02 E0= -.18354641E+02  d E =-.399344E-22
Zn2F4       1 F= -.44007214E+02 E0= -.44007214E+02  d E =-.699094E-46
Sb4Cl12     1 F= -.18848390E+03 E0= -.18848390E+03  d E =-.484600E-11
Sb2Cl10     1 F= -.11891538E+03 E0= -.11891538E+03  d E =-.192166E-14
W1Cl6       1 F= -.93408664E+02 E0= -.93408664E+02  d E =-.537974E-12
W2Cl8       1 F= -.15955312E+03 E0= -.15955312E+03  d E =-.301614E-29
Nb4S12      1 F= -.20722980E+03 E0= -.20722980E+03  d E =-.508825E-28
Nb1S2       1 F= -.43772823E+02 E0= -.43765572E+02  d E =-.145015E-01
Nb4F20      1 F= -.23115054E+03 E0= -.23115054E+03  d E =-.956431E-17
Zr1S2       1 F= -.43644579E+02 E0= -.43644579E+02  d E =-.385349E-59
Zr2S6       1 F= -.10378155E+03 E0= -.10378155E+03  d E =-.140662E-17
Zr4F16      1 F= -.21690929E+03 E0= -.21690929E+03  d E =-.135928E-27
Sb8O12      1 F= -.30294354E+03 E0= -.30294354E+03  d E =-.785006E-23
Sb4O8       1 F= -.16741259E+03 E0= -.16741259E+03  d E =-.608256E-11
Sb4O10      1 F= -.18090775E+03 E0= -.18090775E+03  d E =-.134227E-32
W4O12       1 F= -.31034371E+03 E0= -.31034371E+03  d E =-.831837E-52
W4O8        1 F= -.27681907E+03 E0= -.27681461E+03  d E =-.892640E-02
P4W2        1 F= -.14089164E+03 E0= -.14088850E+03  d E =-.627880E-02
H16S8       1 F= -.12175814E+03 E0= -.12175814E+03  d E =-.142365E-19
F2H2        1 F= -.19069991E+02 E0= -.19069991E+02  d E =-.144227E-22
```

A binary D_m X_n with a formation energy ΔH from the pure elements allows at most Δμ(D) = (ΔH − n Δμ(X))/m.

| Binary | ΔH (eV for its formula) | Most Δμ of the dopant, fixed by the rival phases (eV) |
|---|---|---|
| ZnS | −1.91 | −1.97 |
| ZnF₂ | −7.73 | −1.70 |
| SbCl₃ | −3.72 | −1.00 |
| SbCl₅ | −4.16 | −0.69 |
| WCl₆ | −6.32 | −0.62 |
| WCl₄ | −4.59 | −0.49 |
| NbS₃ | −3.64 | −3.80 |
| NbS₂ | −3.47 | −3.58 |
| NbF₅ | −18.97 | −3.89 |
| ZrS₂ | −5.36 | −5.46 |
| ZrS₃ | −5.72 | −5.89 |
| ZrF₄ | −20.27 | −8.20 |
| Sb₂O₃ | −7.62 | −2.07 |
| SbO₂ | −4.96 | −2.12 |
| Sb₂O₅ | −10.99 | −1.91 |
| WO₃ | −9.17 | −2.18 |
| WO₂ | −6.47 | −1.92 |
| P₂W | −1.27 | 0.68 |
| H₂S | −0.52 | −0.29 |
| HF | −3.27 | −0.25 |

The lowest limit counts, and the pure element's is 0.

| Dopant | Δμ, fixed by the rival phases (eV) |
|---|---|
| Zn | −1.97, by ZnS |
| Cl | −1.00, by SbCl₃ |
| Nb | −3.89, by NbF₅ |
| Zr | −8.20, by ZrF₄ |
| O | −2.18, by WO₃ |
| P | 0.00, by P |
| H | −0.29, by H₂S |

### Choosing each dopant's site

Each was first relaxed on every distinct site, neutral, in the potential PET-MAD, which returned these energies in eV. A star marks a relaxation that hadn't ended. An element's distinct sites are numbered, and so are the voids between the atoms, the widest first.

| Dopant | Sites |
|---|---|
| Zn-on-Sb substitute | Sb1 −511.281; Sb2 −511.303; Sb3 −511.337; Sb4 −511.771; Sb5 −511.769; Sb6 −511.283 |
| Cl-on-S substitute | S1 −511.500; S2 −512.248; S3 −512.502; S4 −511.409; S5 −512.290; S6 −512.312; S7 −512.496; S8 −512.375*; S9 −511.362; S10 −511.381; S11 −511.408; S12 −511.400; S13 −511.397; S14 −511.402; S15 −511.403; S16 −512.431; S17 −512.252; S18 −511.491; S19 −511.388; S20 −511.408; S21 −511.404; S22 −511.375; S23 −511.397; S24 −511.412 |
| Nb-on-W substitute | W1 −513.513; W2 −513.530; W3 −513.522; W4 −513.536; W5 −513.519; W6 −513.533 |
| Zr-on-Sb substitute | Sb1 −523.430; Sb2 −521.182*; Sb3 −521.204*; Sb4 −520.392; Sb5 −520.418; Sb6 −523.423 |
| O-on-F substitute | F1 −516.290; F2 −516.149; F3 −516.291*; F4 −516.296; F5 −516.141; F6 −516.348 |
| P-on-S substitute | S1 −515.497; S2 −514.210; S3 −514.681; S4 −515.470; S5 −514.183; S6 −514.145; S7 −514.668; S8 −515.182; S9 −514.604; S10 −514.575; S11 −514.553; S12 −514.579; S13 −514.503; S14 −514.522; S15 −515.455; S16 −515.183; S17 −514.202; S18 −515.489; S19 −514.555; S20 −514.538; S21 −514.513; S22 −514.613; S23 −514.507; S24 −514.565 |
| H interstitial | void 1 −517.162; void 2 −517.148; void 3 −516.790; void 4 −516.746; void 5 −517.103; void 6 −517.665; void 7 −517.755*; void 8 −517.095 |

Together these 80 relaxations took 3 min of wall time on 60 CPU cores.

### The dopants, one by one

Each cell's orbitals, correction and error bar are found as for the native defects.

#### The Zn-on-Sb substitute, on site Sb4

##### Charge +1, with two parallel spins

VASP printed this energy after each step of the relaxation, in eV, and then these last iterations.

```
   1 F= -.13957999E+04 E0= -.13957989E+04  d E =-.205686E-02  mag=     2.0000
   1 F= -.13958156E+04 E0= -.13958145E+04  d E =-.139582E+04  mag=     2.0000
   2 F= -.13956917E+04 E0= -.13956902E+04  d E =-.139569E+04  mag=     2.0000
   3 F= -.13958222E+04 E0= -.13958207E+04  d E =-.139582E+04  mag=     2.0000
   4 F= -.13958262E+04 E0= -.13958246E+04  d E =-.139583E+04  mag=     2.0000
   5 F= -.13956700E+04 E0= -.13956678E+04  d E =-.139567E+04  mag=     2.0000
   6 F= -.13958236E+04 E0= -.13958219E+04  d E =-.139582E+04  mag=     2.0000
   7 F= -.13958307E+04 E0= -.13958291E+04  d E =-.139583E+04  mag=     2.0000
   8 F= -.13954590E+04 E0= -.13954583E+04  d E =-.139546E+04  mag=     2.0000
   9 F= -.13958137E+04 E0= -.13958124E+04  d E =-.139581E+04  mag=     2.0000
  10 F= -.13958218E+04 E0= -.13958205E+04  d E =-.139582E+04  mag=     2.0000
  11 F= -.13958276E+04 E0= -.13958264E+04  d E =-.139583E+04  mag=     2.0000
  12 F= -.13956932E+04 E0= -.13956924E+04  d E =-.139569E+04  mag=     2.0000
   1 F= -.13958319E+04 E0= -.13958314E+04  d E =-.989793E-03  mag=     2.0000

       N       E                     dE             d eps       ncg     rms          rms(c)
DAV:   1    -0.139583279070E+04   -0.13958E+04   -0.48911E-02  1064   0.161E-01    0.456E-01
DAV:   2    -0.139583234481E+04    0.44590E-03   -0.14530E-03   616   0.871E-02    0.472E-01
DAV:   3    -0.139583187906E+04    0.46575E-03   -0.31136E-04   608   0.327E-02
   1 F= -.13958319E+04 E0= -.13958314E+04  d E =-.989793E-03  mag=     2.0000

  free  energy   TOTEN  =     -1395.83187906 eV
  energy  without entropy=    -1395.83088927  energy(sigma->0) =    -1395.83138417
```

It started from the neutral state's atoms. In 14 steps F fell by 0.03 eV, E0 ended at −1395.8314 eV, and the largest force ended at 0.177 eV/Å. The cell's moment was held at 2.00 μB. The relaxation and the second sampling of k took 86 min of wall time on 16 CPU cores.

Its atoms are F 1 to 12, S 13 to 60, Zn 61, Sb 62 to 72 and W 73 to 84. These are the relaxed atoms nearest to the defect, and any others that moved far or hold much spin, with the moments that VASP found in their spheres.

| Atom | From the defect (Å) | Offset x, y, z (Å) | Moved (Å) | Moment (μB) |
|---|---|---|---|---|
| Zn61 (the defect's) | 0.00 | 0.00 0.00 0.00 | 1.25 | 0.00 |
| S14 | 2.25 | 0.80 1.95 −0.80 | 0.21 | 0.12 |
| S41 | 2.26 | −1.91 0.50 1.10 | 0.08 | 0.03 |
| S52 | 2.27 | 0.71 −2.09 −0.56 | 0.33 | 0.01 |
| F8 | 2.49 | −1.41 −0.45 −2.01 | 0.57 | 0.00 |
| Sb69 | 3.26 | −2.33 2.18 −0.63 | 0.19 | 0.01 |
| S40 | 3.50 | 0.89 −3.17 1.19 | 0.18 | 0.02 |
| Sb62 | 3.63 | −1.85 −2.37 −2.04 | 0.16 | 0.01 |
| S17 | 3.67 | 3.51 0.22 1.04 | 0.36 | 0.01 |
| F2 | 3.81 | 3.15 −0.30 −2.11 | 0.40 | 0.00 |
| Sb64 | 3.81 | 3.21 1.94 −0.70 | 0.35 | 0.04 |
| F7 | 4.36 | −0.57 −2.53 −3.51 | 0.31 | 0.00 |
| S21 | 4.46 | −0.75 −0.32 4.38 | 0.03 | 0.00 |
| Sb67 | 4.56 | 3.50 −2.23 −1.89 | 0.10 | 0.00 |
| S13 | 4.80 | −2.51 −3.97 0.99 | 0.34 | 0.16 |
| F9 | 4.80 | 2.30 −2.49 −3.40 | 0.31 | 0.00 |
| S16 | 5.90 | −4.59 −3.60 0.93 | 0.35 | 0.11 |
| F11 | 6.29 | −4.58 2.69 −3.36 | 0.33 | 0.00 |

VASP's levels round the last filled one were these, in eV.

```
 spin component 1
 k-point     1 :       0.1880    0.1870   -0.4580
  band No.  band energies     occupation
    251       3.0211      1.00000
    252       3.1346      1.00000
    253       3.2369      1.00000
    254       3.2764      1.00000
    255       3.3162      1.00000
    256       3.3805      1.00000
    257       5.5529      0.00000
    258       5.5769      0.00000
    259       5.6047      0.00000
    260       5.6304      0.00000
    261       5.6928      0.00000
    262       5.7024      0.00000
 spin component 2
 k-point     1 :       0.1880    0.1870   -0.4580
  band No.  band energies     occupation
    249       3.0147      1.00000
    250       3.0299      1.00000
    251       3.1123      1.00000
    252       3.2846      1.00000
    253       3.3814      0.99999
    254       3.4095      0.98634
    255       3.4719      0.01368
    256       3.7368      0.00000
    257       5.5747      0.00000
    258       5.5972      0.00000
    259       5.6210      0.00000
    260       5.6487      0.00000
```

The mean potential at the atoms differs from the perfect cell's so that +0.168 eV is added to each, and the perfect cell's highest filled level, 3.543 eV, is taken away. The shares are from VASP's projections on the atoms.

| Spin | Band | Level (eV) | Filling | Atoms spanned | Largest shares |
|---|---|---|---|---|---|
| up | 256 | 0.00 | 1.00 | 35.5 | W80 5%, W74 5%, W77 5% |
| up | 257 | 2.18 | 0.00 | 34.4 | Sb71 6%, W76 5%, W80 5% |
| down | 254 | 0.03 | 0.99 | 14.5 | S30 18%, S51 14%, S39 5% |
| down | 255 | 0.10 | 0.01 | 25.1 | S54 11%, S27 9%, S30 6% |
| down | 256 | 0.36 | 0.00 | 8.3 | S13 22%, S16 15%, S14 14% |

The orbital that holds the hole, or part of it, spans 25.1 atoms and lies near the valence band's edge, so the hole has gone to the band. From this start the defect doesn't localise that carrier, so this isn't counted as a charge state of its own. The carrier is taken as free, which leaves out any weaker binding.

Another start, started with one Sb oxidised by two, ended at nearly the same energy, in 64 min of wall time on 16 CPU cores.

```
1 F= -.13958254E+04 E0= -.13958252E+04  d E =-.298849E-03
```

##### Charge 0

VASP printed this energy after each step of the relaxation, in eV, and then these last iterations.

```
   1 F= -.13919043E+04 E0= -.13919043E+04  d E =-.311538E-04  mag=     1.0000
   1 F= -.13920930E+04 E0= -.13920930E+04  d E =-.139209E+04  mag=     1.0000
   2 F= -.13922902E+04 E0= -.13922902E+04  d E =-.139229E+04  mag=     1.0000
   3 F= -.13923314E+04 E0= -.13923314E+04  d E =-.139233E+04  mag=     1.0000
   4 F= -.13923589E+04 E0= -.13923589E+04  d E =-.139236E+04  mag=     1.0000
   5 F= -.13923711E+04 E0= -.13923711E+04  d E =-.139237E+04  mag=     1.0000
   6 F= -.13923822E+04 E0= -.13923822E+04  d E =-.139238E+04  mag=     1.0000
   7 F= -.13923780E+04 E0= -.13923780E+04  d E =-.139238E+04  mag=     1.0000
   8 F= -.13923942E+04 E0= -.13923942E+04  d E =-.139239E+04  mag=     1.0000
   9 F= -.13923955E+04 E0= -.13923955E+04  d E =-.139240E+04  mag=     1.0000
  10 F= -.13923973E+04 E0= -.13923973E+04  d E =-.139240E+04  mag=     1.0000
  11 F= -.13924021E+04 E0= -.13924021E+04  d E =-.139240E+04  mag=     1.0000
  12 F= -.13924000E+04 E0= -.13924000E+04  d E =-.139240E+04  mag=     1.0000
  13 F= -.13923929E+04 E0= -.13923929E+04  d E =-.139239E+04  mag=     1.0000
  14 F= -.13924033E+04 E0= -.13924033E+04  d E =-.139240E+04  mag=     1.0000
  15 F= -.13924053E+04 E0= -.13924053E+04  d E =-.139241E+04  mag=     1.0000
  16 F= -.13924143E+04 E0= -.13924143E+04  d E =-.139241E+04  mag=     1.0000
  17 F= -.13923819E+04 E0= -.13923819E+04  d E =-.139238E+04  mag=     1.0000
  18 F= -.13924136E+04 E0= -.13924136E+04  d E =-.139241E+04  mag=     1.0000
  19 F= -.13924081E+04 E0= -.13924081E+04  d E =-.139241E+04  mag=     1.0000
  20 F= -.13924145E+04 E0= -.13924145E+04  d E =-.139241E+04  mag=     1.0000
  21 F= -.13923588E+04 E0= -.13923588E+04  d E =-.139236E+04  mag=     1.0000
  22 F= -.13924171E+04 E0= -.13924171E+04  d E =-.139242E+04  mag=     1.0000
  23 F= -.13923962E+04 E0= -.13923962E+04  d E =-.139240E+04  mag=     1.0000
   1 F= -.13924180E+04 E0= -.13924180E+04  d E =-.243348E-15  mag=     1.0000

       N       E                     dE             d eps       ncg     rms          rms(c)
DAV:   1    -0.139241803759E+04   -0.13924E+04   -0.36310E-04   608   0.376E-02    0.246E-02
DAV:   2    -0.139241804453E+04   -0.69357E-05   -0.84491E-05   560   0.195E-02    0.196E-02
DAV:   3    -0.139241804797E+04   -0.34460E-05   -0.34947E-05   560   0.103E-02
   1 F= -.13924180E+04 E0= -.13924180E+04  d E =-.243348E-15  mag=     1.0000

  free  energy   TOTEN  =     -1392.41804797 eV
  energy  without entropy=    -1392.41804797  energy(sigma->0) =    -1392.41804797
```

It has 1 hole more than the nominal charges would give. It started from PET-MAD's structure, with the bonds round one or two ions bent to hold the extra charge, slightly shaken. In 25 steps F fell by 0.51 eV, E0 ended at −1392.4180 eV, and the largest force ended at 0.083 eV/Å. The cell's moment is 1.00 μB. The relaxation and the second sampling of k took 70 min of wall time on 16 CPU cores.

Its atoms are F 1 to 12, S 13 to 60, Zn 61, Sb 62 to 72 and W 73 to 84. These are the relaxed atoms nearest to the defect, and any others that moved far or hold much spin, with the moments that VASP found in their spheres.

| Atom | From the defect (Å) | Offset x, y, z (Å) | Moved (Å) | Moment (μB) |
|---|---|---|---|---|
| Zn61 (the defect's) | 0.00 | 0.00 0.00 0.00 | 1.29 | 0.00 |
| S14 | 2.25 | 0.82 1.94 −0.78 | 0.24 | 0.11 |
| S41 | 2.27 | −1.89 0.50 1.14 | 0.04 | 0.02 |
| S52 | 2.27 | 0.70 −2.09 −0.56 | 0.33 | 0.00 |
| F8 | 2.50 | −1.51 −0.48 −1.93 | 0.47 | 0.00 |
| Sb69 | 3.25 | −2.35 2.18 −0.58 | 0.17 | 0.00 |
| S40 | 3.46 | 0.89 −3.09 1.26 | 0.28 | 0.00 |
| Sb62 | 3.64 | −1.87 −2.41 −1.98 | 0.16 | 0.01 |
| S17 | 3.73 | 3.54 0.27 1.15 | 0.26 | 0.01 |
| Sb64 | 3.81 | 3.22 1.94 −0.63 | 0.29 | 0.04 |
| F2 | 3.84 | 3.28 −0.34 −1.97 | 0.26 | 0.00 |
| F7 | 4.33 | −0.62 −2.49 −3.48 | 0.23 | 0.00 |
| Sb67 | 4.56 | 3.48 −2.29 −1.86 | 0.08 | 0.00 |
| S21 | 4.56 | −0.76 −0.37 4.48 | 0.01 | 0.00 |
| S13 | 4.81 | −2.54 −3.95 1.07 | 0.27 | 0.16 |
| S16 | 5.95 | −4.63 −3.61 0.99 | 0.31 | 0.10 |

VASP's levels round the last filled one were these, in eV.

```
 spin component 1
 k-point     1 :       0.1880    0.1870   -0.4580
  band No.  band energies     occupation
    251       3.0165      1.00000
    252       3.1420      1.00000
    253       3.2522      1.00000
    254       3.3142      1.00000
    255       3.3497      1.00000
    256       3.3998      1.00000
    257       5.5537      0.00000
    258       5.5859      0.00000
    259       5.6149      0.00000
    260       5.6354      0.00000
    261       5.6943      0.00000
    262       5.7128      0.00000
 spin component 2
 k-point     1 :       0.1880    0.1870   -0.4580
  band No.  band energies     occupation
    250       3.0148      1.00000
    251       3.0710      1.00000
    252       3.2380      1.00000
    253       3.2849      1.00000
    254       3.3463      1.00000
    255       3.3964      1.00000
    256       3.6751      0.00000
    257       5.5625      0.00000
    258       5.5919      0.00000
    259       5.6185      0.00000
    260       5.6399      0.00000
    261       5.6997      0.00000
```

The mean potential at the atoms differs from the perfect cell's so that +0.148 eV is added to each, and the perfect cell's highest filled level, 3.543 eV, is taken away. The shares are from VASP's projections on the atoms.

| Spin | Band | Level (eV) | Filling | Atoms spanned | Largest shares |
|---|---|---|---|---|---|
| up | 256 | 0.01 | 1.00 | 26.7 | S30 10%, S51 9%, S39 4% |
| up | 257 | 2.16 | 0.00 | 32.5 | W75 6%, W80 6%, Sb70 6% |
| down | 255 | 0.00 | 1.00 | 28.8 | S30 9%, S51 8%, S54 6% |
| down | 256 | 0.28 | 0.00 | 8.7 | S13 22%, S16 14%, S14 14% |

E_defect − E_perfect = −1392.4180 − (−1409.9047) = 17.487 eV.

With the second sampling of k the same atoms gave this.

```
   1 F= -.13924060E+04 E0= -.13924060E+04  d E =-.260321E-15  mag=     1.0000
```

There the difference is −1392.4061 − (−1409.8923) = 17.486 eV. The error bar is √(0.000² + 0.006²), which is rounded to 0.01 eV.

Against the pure elements, with E_F = 0, E_f = 17.487 + (−25.543) − (−8.562) = 0.51 ± 0.01 eV. It becomes 0.51 + (−0.71) − (−1.97) = 1.76 eV when fixed by the rival phases.

##### Charge −1

VASP printed this energy after each step of the relaxation, in eV, and then these last iterations.

```
   1 F= -.13872561E+04 E0= -.13872561E+04  d E =-.469876E-20
   1 F= -.13879479E+04 E0= -.13879479E+04  d E =-.138795E+04
   2 F= -.13883615E+04 E0= -.13883615E+04  d E =-.138836E+04
   3 F= -.13885598E+04 E0= -.13885598E+04  d E =-.138856E+04
   4 F= -.13886262E+04 E0= -.13886262E+04  d E =-.138863E+04
   5 F= -.13886506E+04 E0= -.13886506E+04  d E =-.138865E+04
   6 F= -.13886713E+04 E0= -.13886713E+04  d E =-.138867E+04
   7 F= -.13886872E+04 E0= -.13886872E+04  d E =-.138869E+04
   8 F= -.13886981E+04 E0= -.13886981E+04  d E =-.138870E+04
   9 F= -.13887041E+04 E0= -.13887041E+04  d E =-.138870E+04
  10 F= -.13887100E+04 E0= -.13887100E+04  d E =-.138871E+04
  11 F= -.13887125E+04 E0= -.13887125E+04  d E =-.138871E+04
  12 F= -.13887144E+04 E0= -.13887144E+04  d E =-.138871E+04
  13 F= -.13887150E+04 E0= -.13887150E+04  d E =-.138872E+04
  14 F= -.13887161E+04 E0= -.13887161E+04  d E =-.138872E+04
  15 F= -.13887160E+04 E0= -.13887160E+04  d E =-.138872E+04
  16 F= -.13887171E+04 E0= -.13887171E+04  d E =-.138872E+04
  17 F= -.13887177E+04 E0= -.13887177E+04  d E =-.138872E+04
   1 F= -.13887180E+04 E0= -.13887180E+04  d E =-.167790E-17

       N       E                     dE             d eps       ncg     rms          rms(c)
...
DAV:   2    -0.138877557911E+04    0.82118E-01   -0.59542E-01   548   0.187E+00    0.164E+00
DAV:   3    -0.138872201516E+04    0.53564E-01   -0.15541E-01   760   0.109E+00    0.725E-01
DAV:   4    -0.138871843424E+04    0.35809E-02   -0.10642E-01   640   0.793E-01    0.491E-01
DAV:   5    -0.138871877682E+04   -0.34259E-03   -0.14526E-02   600   0.300E-01    0.316E-01
DAV:   6    -0.138871816108E+04    0.61574E-03   -0.58933E-03   616   0.197E-01    0.175E-01
DAV:   7    -0.138871803510E+04    0.12598E-03   -0.79248E-04   440   0.783E-02
   1 F= -.13887180E+04 E0= -.13887180E+04  d E =-.167790E-17

  free  energy   TOTEN  =     -1388.71803510 eV
  energy  without entropy=    -1388.71803510  energy(sigma->0) =    -1388.71803510
```

At this charge every ion could keep its nominal one. It started from the perfect crystal's positions, slightly shaken. In 19 steps F fell by 1.46 eV, E0 ended at −1388.7180 eV, and the largest force ended at 0.051 eV/Å. Its electrons are even in number, and this run had no unpaired spins. The relaxation and the second sampling of k took 62 min of wall time on 16 CPU cores.

Its atoms are F 1 to 12, S 13 to 60, Zn 61, Sb 62 to 72 and W 73 to 84. These are the relaxed atoms nearest to the defect, and any others that moved far.

| Atom | From the defect (Å) | Offset x, y, z (Å) | Moved (Å) |
|---|---|---|---|
| Zn61 (the defect's) | 0.00 | 0.00 0.00 0.00 | 1.26 |
| S14 | 2.23 | 0.72 1.91 −0.90 | 0.26 |
| S52 | 2.28 | 0.67 −2.12 −0.53 | 0.31 |
| S41 | 2.29 | −1.90 0.48 1.17 | 0.08 |
| F8 | 2.54 | −1.62 −0.51 −1.89 | 0.41 |
| Sb69 | 3.20 | −2.27 2.20 −0.53 | 0.16 |
| S40 | 3.50 | 0.85 −3.15 1.27 | 0.27 |
| S17 | 3.65 | 3.46 0.38 1.10 | 0.13 |
| Sb62 | 3.66 | −1.94 −2.45 −1.90 | 0.11 |
| Sb64 | 3.85 | 3.15 2.12 −0.65 | 0.11 |
| F2 | 3.91 | 3.32 −0.40 −2.01 | 0.18 |
| F7 | 4.30 | −0.69 −2.52 −3.42 | 0.19 |
| S21 | 4.58 | −0.81 −0.42 4.49 | 0.01 |
| Sb67 | 4.58 | 3.46 −2.34 −1.88 | 0.04 |
| F5 | 4.82 | 0.70 2.98 −3.72 | 0.30 |

VASP's levels round the last filled one were these, in eV.

```
 k-point     1 :       0.1880    0.1870   -0.4580
  band No.  band energies     occupation
    251       3.1558      2.00000
    252       3.1833      2.00000
    253       3.2263      2.00000
    254       3.3528      2.00000
    255       3.4630      2.00000
    256       3.7382      2.00000
    257       5.4569      0.00000
    258       5.4841      0.00000
    259       5.4916      0.00000
    260       5.5230      0.00000
    261       5.5756      0.00000
    262       5.5813      0.00000
```

The mean potential at the atoms differs from the perfect cell's so that +0.148 eV is added to each, and the perfect cell's highest filled level, 3.543 eV, is taken away. The shares are from VASP's projections on the atoms.

| Band | Level (eV) | Filling | Atoms spanned | Largest shares |
|---|---|---|---|---|
| 256 | 0.34 | 1.00 | 8.1 | S13 22%, S14 17%, S16 13% |
| 257 | 2.06 | 0.00 | 31.8 | W76 6%, W78 6%, W80 6% |

VASP's potentials at the atoms were these, in eV.

```
       1 -80.2781       2 -80.2508       3 -80.2182       4 -80.3753       5 -80.1938
       6 -80.3933       7 -80.4472       8 -80.3599       9 -80.3891      10 -80.4072
      11 -80.2986      12 -80.4315      13 -91.2493      14 -89.3562      15 -90.9122
      16 -91.2945      17 -89.9199      18 -90.5887      19 -90.4757      20 -91.4503
      21 -91.1489      22 -91.1472      23 -91.1763      24 -91.2113      25 -91.1677
      26 -91.1859      27 -91.7113      28 -91.0846      29 -90.5514      30 -91.6305
      31 -91.1786      32 -91.1617      33 -91.1779      34 -91.2389      35 -91.1578
      36 -91.2048      37 -91.3929      38 -90.0160      39 -90.9408      40 -91.3492
      41 -89.5764      42 -90.5443      43 -90.5401      44 -91.4897      45 -91.2136
      46 -91.1827      47 -91.1796      48 -91.2028      49 -91.1657      50 -91.1755
      51 -91.6959      52 -90.7924      53 -90.5332      54 -91.6044      55 -91.1644
      56 -91.1345      57 -91.1818      58 -91.2356      59 -91.1694      60 -91.2016
      61 -40.2326      62 -95.0602      63 -94.6273      64 -93.8962      65 -94.7086
      66 -95.0543      67 -95.0411      68 -94.6373      69 -93.9817      70 -94.1474
      71 -94.6798      72 -95.1310      73 -48.0536      74 -48.0850      75 -48.0778
      76 -48.0947      77 -48.0683      78 -48.0946      79 -48.0716      80 -48.0783
      81 -48.0655      82 -48.0915      83 -48.0730      84 -48.0852
```

The point-charge model gives +0.100 eV for the images. Beyond 5.45 Å the 53 far atoms' potentials differ from the model's by +0.130 V, with a scatter of 0.062 V. So E_corr = 0.100 − (−1)(0.130) = +0.230 eV.

E_defect − E_perfect = −1388.7180 − (−1409.9047) = 21.187 eV.

With the second sampling of k the same atoms gave this.

```
   1 F= -.13887036E+04 E0= -.13887036E+04  d E =-.217489E-33
```

There the difference is −1388.7036 − (−1409.8923) = 21.189 eV. The error bar is √(0.002² + 0.062² + 0.006²), which is rounded to 0.06 eV.

Against the pure elements, with E_F = 0, E_f = 21.187 + (0.230) + (−25.543) − (−8.562) + (−1)(3.355) = 1.08 ± 0.06 eV. It becomes 1.08 + (−0.71) − (−1.97) = 2.34 eV when fixed by the rival phases.

##### Its transition levels

Its lowest states cross where E_F = (1.08 − (0.51))/1 = 0.58 eV, from 0 to −1.

#### The Cl-on-S substitute, on site S3

##### Charge +1

VASP printed this energy after each step of the relaxation, in eV, and then these last iterations.

```
   1 F= -.14110173E+04 E0= -.14110173E+04  d E =-.490247E-18
   1 F= -.14115889E+04 E0= -.14115889E+04  d E =-.141159E+04
   2 F= -.14118500E+04 E0= -.14118500E+04  d E =-.141185E+04
   3 F= -.14119397E+04 E0= -.14119397E+04  d E =-.141194E+04
   4 F= -.14120152E+04 E0= -.14120152E+04  d E =-.141202E+04
   5 F= -.14120424E+04 E0= -.14120424E+04  d E =-.141204E+04
   6 F= -.14120625E+04 E0= -.14120625E+04  d E =-.141206E+04
   7 F= -.14120772E+04 E0= -.14120772E+04  d E =-.141208E+04
   8 F= -.14120905E+04 E0= -.14120905E+04  d E =-.141209E+04
   9 F= -.14120953E+04 E0= -.14120953E+04  d E =-.141210E+04
  10 F= -.14120988E+04 E0= -.14120988E+04  d E =-.141210E+04
  11 F= -.14121015E+04 E0= -.14121015E+04  d E =-.141210E+04
  12 F= -.14121027E+04 E0= -.14121027E+04  d E =-.141210E+04
   1 F= -.14121035E+04 E0= -.14121035E+04  d E =-.132472E-20
   1 F= -.14120166E+04 E0= -.14120166E+04  d E =-.177443E-24
   1 F= -.14121029E+04 E0= -.14121029E+04  d E =-.285200E-21

       N       E                     dE             d eps       ncg     rms          rms(c)
...
DAV:   8    -0.141212378274E+04    0.13669E-01   -0.13815E-01   584   0.801E-01    0.132E+00
DAV:   9    -0.141210204184E+04    0.21741E-01   -0.11467E-01   728   0.102E+00    0.707E-01
DAV:  10    -0.141210300360E+04   -0.96176E-03   -0.38074E-02   560   0.417E-01    0.431E-01
DAV:  11    -0.141210304301E+04   -0.39413E-04   -0.59724E-03   624   0.178E-01    0.294E-01
DAV:  12    -0.141210282104E+04    0.22197E-03   -0.40020E-03   712   0.213E-01    0.159E-01
DAV:  13    -0.141210291633E+04   -0.95295E-04   -0.12158E-03   464   0.741E-02
   1 F= -.14121029E+04 E0= -.14121029E+04  d E =-.285200E-21

  free  energy   TOTEN  =     -1412.10291633 eV
  energy  without entropy=    -1412.10291633  energy(sigma->0) =    -1412.10291633
```

At this charge every ion could keep its nominal one. It started from the perfect crystal's positions, slightly shaken. In 16 steps F fell by 1.09 eV, E0 ended at −1412.1029 eV, and the largest force ended at 0.044 eV/Å. Its electrons are even in number, and this run had no unpaired spins. The relaxation and the second sampling of k took 36 min of wall time on 16 CPU cores.

Its atoms are F 1 to 12, S 13 to 59, Cl 60, Sb 61 to 72 and W 73 to 84. These are the relaxed atoms nearest to the defect, and any others that moved far.

| Atom | From the defect (Å) | Offset x, y, z (Å) | Moved (Å) |
|---|---|---|---|
| Cl60 (the defect's) | 0.00 | 0.00 0.00 0.00 | 0.53 |
| S53 | 2.08 | 0.44 −1.96 −0.54 | 0.45 |
| Sb62 | 3.18 | −0.09 2.36 2.14 | 0.72 |
| S26 | 3.30 | 2.37 −2.28 −0.19 | 0.21 |
| S17 | 3.41 | −0.36 3.39 −0.08 | 0.08 |
| F9 | 3.43 | 1.24 −0.83 3.09 | 0.10 |
| F7 | 3.65 | −1.73 −0.82 3.10 | 0.04 |
| S56 | 3.70 | 1.31 −0.47 −3.43 | 0.02 |
| S50 | 3.75 | −3.13 −2.06 −0.10 | 0.07 |
| S22 | 3.86 | −1.45 1.09 −3.41 | 0.01 |
| S28 | 3.92 | 2.40 2.42 1.93 | 0.18 |
| S49 | 4.24 | −1.46 −2.05 −3.42 | 0.01 |
| Sb72 | 4.26 | −0.26 −3.09 2.92 | 0.07 |
| S52 | 4.32 | −3.08 2.32 1.94 | 0.12 |

VASP's levels round the last filled one were these, in eV.

```
 k-point     1 :       0.1880    0.1870   -0.4580
  band No.  band energies     occupation
    247       3.3155      2.00000
    248       3.3700      2.00000
    249       3.4070      2.00000
    250       3.4441      2.00000
    251       3.4767      2.00000
    252       3.6435      2.00000
    253       5.1140      0.00000
    254       5.6178      0.00000
    255       5.7097      0.00000
    256       5.7494      0.00000
    257       5.8382      0.00000
    258       5.8708      0.00000
```

The mean potential at the atoms differs from the perfect cell's so that +0.013 eV is added to each, and the perfect cell's highest filled level, 3.543 eV, is taken away. The shares are from VASP's projections on the atoms.

| Band | Level (eV) | Filling | Atoms spanned | Largest shares |
|---|---|---|---|---|
| 252 | 0.11 | 1.00 | 23.7 | W80 6%, W74 6%, W79 6% |
| 253 | 1.58 | 0.00 | 6.2 | S53 30%, Cl60 20%, Sb62 14% |

VASP's potentials at the atoms were these, in eV.

```
       1 -80.7464       2 -80.2359       3 -80.7048       4 -80.4588       5 -81.2817
       6 -80.5120       7 -80.2925       8 -80.2081       9 -80.3184      10 -80.4074
      11 -80.2503      12 -80.3969      13 -91.2968      14 -90.3226      15 -91.3662
      16 -90.2760      17 -90.6040      18 -90.6500      19 -91.3541      20 -90.7115
      21 -90.6919      22 -90.6756      23 -90.7130      24 -90.6596      25 -90.6816
      26 -92.0627      27 -91.2112      28 -90.5934      29 -91.4262      30 -90.6813
      31 -90.6516      32 -90.6725      33 -90.7420      34 -90.6661      35 -90.6967
      36 -91.3229      37 -90.2612      38 -90.7407      39 -91.4029      40 -90.2787
      41 -90.4823      42 -90.6346      43 -91.3480      44 -90.7111      45 -90.6849
      46 -90.6666      47 -90.7082      48 -90.6569      49 -90.6948      50 -91.4826
      51 -91.3087      52 -90.4838      53 -92.1654      54 -90.6774      55 -90.6553
      56 -90.6743      57 -90.7383      58 -90.6625      59 -90.7269      60 -95.8285
      61 -95.1025      62 -95.1266      63 -94.2858      64 -94.4622      65 -94.6591
      66 -95.5008      67 -95.1312      68 -94.5172      69 -94.2740      70 -94.3971
      71 -94.6133      72 -95.0891      73 -47.5776      74 -47.5936      75 -47.5908
      76 -47.6007      77 -47.5789      78 -47.6008      79 -47.5647      80 -47.5926
      81 -47.5807      82 -47.5994      83 -47.5777      84 -47.6037
```

The point-charge model gives +0.100 eV for the images. Beyond 5.45 Å the 55 far atoms' potentials differ from the model's by +0.056 V, with a scatter of 0.156 V. So E_corr = 0.100 − (+1)(0.056) = +0.044 eV.

E_defect − E_perfect = −1412.1029 − (−1409.9047) = −2.198 eV.

With the second sampling of k the same atoms gave this.

```
   1 F= -.14120905E+04 E0= -.14120905E+04  d E =-.883682E-29
```

There the difference is −1412.0905 − (−1409.8923) = −2.198 eV. The error bar is √(0.000² + 0.156² + 0.001²), which is rounded to 0.16 eV.

Against the pure elements, with E_F = 0, E_f = −2.198 + (0.044) + (−7.878) − (−5.951) + (+1)(3.355) = −0.73 ± 0.16 eV. It becomes −0.73 + (0.05) − (−1.00) = 0.33 eV when fixed by the rival phases.

##### Charge 0

VASP printed this energy after each step of the relaxation, in eV, and then these last iterations.

```
   1 F= -.14075328E+04 E0= -.14075328E+04  d E =-.247478E-23  mag=     1.0000
   1 F= -.14078955E+04 E0= -.14078955E+04  d E =-.140790E+04  mag=     1.0000
   2 F= -.14083654E+04 E0= -.14083654E+04  d E =-.140837E+04  mag=     1.0000
   3 F= -.14084053E+04 E0= -.14084053E+04  d E =-.140841E+04  mag=     1.0000
   4 F= -.14084335E+04 E0= -.14084335E+04  d E =-.140843E+04  mag=     1.0000
   5 F= -.14084440E+04 E0= -.14084440E+04  d E =-.140844E+04  mag=     1.0000
   6 F= -.14084518E+04 E0= -.14084518E+04  d E =-.140845E+04  mag=     1.0000
   7 F= -.14084546E+04 E0= -.14084546E+04  d E =-.140845E+04  mag=     1.0000
   8 F= -.14084565E+04 E0= -.14084565E+04  d E =-.140846E+04  mag=     1.0000
   9 F= -.14077694E+04 E0= -.14077694E+04  d E =-.140777E+04  mag=     1.0000
  10 F= -.14084420E+04 E0= -.14084420E+04  d E =-.140844E+04  mag=     1.0000
  11 F= -.14084433E+04 E0= -.14084433E+04  d E =-.140844E+04  mag=     1.0000
  12 F= -.14084541E+04 E0= -.14084541E+04  d E =-.140845E+04  mag=     1.0000
  13 F= -.14084565E+04 E0= -.14084565E+04  d E =-.140846E+04  mag=     1.0000
   1 F= -.14084572E+04 E0= -.14084572E+04  d E =-.331796E-33  mag=     1.0000

       N       E                     dE             d eps       ncg     rms          rms(c)
DAV:   1    -0.140845717452E+04   -0.14085E+04   -0.36787E-05   608   0.997E-03    0.980E-03
DAV:   2    -0.140845717647E+04   -0.19496E-05   -0.11899E-05   560   0.646E-03    0.510E-03
DAV:   3    -0.140845717636E+04    0.10829E-06   -0.45939E-06   560   0.344E-03
   1 F= -.14084572E+04 E0= -.14084572E+04  d E =-.331796E-33  mag=     1.0000

  free  energy   TOTEN  =     -1408.45717636 eV
  energy  without entropy=    -1408.45717636  energy(sigma->0) =    -1408.45717636
```

It has 1 electron more than the nominal charges would give. It started from PET-MAD's structure, with the bonds round one or two ions bent to hold the extra charge, slightly shaken. In 15 steps F fell by 0.92 eV, E0 ended at −1408.4572 eV, and the largest force ended at 0.100 eV/Å. The cell's moment is 1.00 μB. The relaxation and the second sampling of k took 54 min of wall time on 16 CPU cores.

Its atoms are F 1 to 12, S 13 to 59, Cl 60, Sb 61 to 72 and W 73 to 84. These are the relaxed atoms nearest to the defect, and any others that moved far or hold much spin, with the moments that VASP found in their spheres.

| Atom | From the defect (Å) | Offset x, y, z (Å) | Moved (Å) | Moment (μB) |
|---|---|---|---|---|
| Cl60 (the defect's) | 0.00 | 0.00 0.00 0.00 | 0.81 | 0.01 |
| Sb62 | 2.38 | 0.19 1.74 1.61 | 0.30 | 0.01 |
| S53 | 3.02 | 0.81 −2.79 −0.83 | 0.96 | 0.36 |
| F7 | 3.35 | −1.32 −0.98 2.92 | 0.10 | 0.00 |
| S17 | 3.42 | −0.01 3.41 −0.25 | 0.24 | 0.01 |
| F9 | 3.46 | 1.52 −1.00 2.94 | 0.07 | 0.00 |
| S26 | 3.60 | 2.59 −2.49 −0.12 | 0.28 | 0.17 |
| S50 | 3.70 | −2.77 −2.43 −0.24 | 0.08 | 0.00 |
| S28 | 3.71 | 2.78 1.90 1.57 | 0.15 | 0.00 |
| S52 | 3.78 | −2.73 1.99 1.70 | 0.09 | 0.00 |
| S22 | 3.88 | −1.07 0.81 −3.64 | 0.02 | 0.00 |
| S56 | 4.09 | 1.69 −0.75 −3.65 | 0.02 | 0.00 |
| Sb72 | 4.30 | 0.10 −3.34 2.70 | 0.07 | 0.01 |
| Sb65 | 4.32 | −2.54 3.49 −0.20 | 0.11 | 0.01 |

VASP's levels round the last filled one were these, in eV.

```
 spin component 1
 k-point     1 :       0.1880    0.1870   -0.4580
  band No.  band energies     occupation
    248       3.1457      1.00000
    249       3.3078      1.00000
    250       3.3622      1.00000
    251       3.4058      1.00000
    252       3.4558      1.00000
    253       3.5071      1.00000
    254       5.6654      0.00000
    255       5.6969      0.00000
    256       5.7218      0.00000
    257       5.7570      0.00000
    258       5.7874      0.00000
    259       5.8381      0.00000
 spin component 2
 k-point     1 :       0.1880    0.1870   -0.4580
  band No.  band energies     occupation
    247       3.1354      1.00000
    248       3.1484      1.00000
    249       3.3482      1.00000
    250       3.3958      1.00000
    251       3.4560      1.00000
    252       3.4988      1.00000
    253       4.5158      0.00000
    254       5.6706      0.00000
    255       5.7020      0.00000
    256       5.7249      0.00000
    257       5.7610      0.00000
    258       5.7963      0.00000
```

The mean potential at the atoms differs from the perfect cell's so that +0.018 eV is added to each, and the perfect cell's highest filled level, 3.543 eV, is taken away. The shares are from VASP's projections on the atoms.

| Spin | Band | Level (eV) | Filling | Atoms spanned | Largest shares |
|---|---|---|---|---|---|
| up | 253 | −0.02 | 1.00 | 38.1 | S29 5%, S50 5%, W77 4% |
| up | 254 | 2.14 | 0.00 | 32.9 | W78 7%, W84 6%, W76 5% |
| down | 252 | −0.03 | 1.00 | 36.4 | S36 5%, S39 5%, S29 4% |
| down | 253 | 0.99 | 0.00 | 3.1 | S53 50%, S26 25%, Sb65 3% |

E_defect − E_perfect = −1408.4572 − (−1409.9047) = 1.447 eV.

With the second sampling of k the same atoms gave this.

```
   1 F= -.14084475E+04 E0= -.14084475E+04  d E =-.319233E-16  mag=     1.0000
```

There the difference is −1408.4475 − (−1409.8923) = 1.445 eV. The error bar is √(0.003² + 0.002²), which is rounded to 0.01 eV.

Against the pure elements, with E_F = 0, E_f = 1.447 + (−7.878) − (−5.951) = −0.48 ± 0.01 eV. It becomes −0.48 + (0.05) − (−1.00) = 0.58 eV when fixed by the rival phases.

##### Charge −1

VASP printed this energy after each step of the relaxation, in eV, and then these last iterations.

```
   1 F= -.14036827E+04 E0= -.14036827E+04  d E =-.125543E-22
   1 F= -.14038233E+04 E0= -.14038233E+04  d E =-.140382E+04
   2 F= -.14038642E+04 E0= -.14038642E+04  d E =-.140386E+04
   3 F= -.14038843E+04 E0= -.14038843E+04  d E =-.140388E+04
   4 F= -.14038964E+04 E0= -.14038964E+04  d E =-.140390E+04
   5 F= -.14039024E+04 E0= -.14039024E+04  d E =-.140390E+04
   6 F= -.14039041E+04 E0= -.14039041E+04  d E =-.140390E+04
   7 F= -.14039055E+04 E0= -.14039055E+04  d E =-.140391E+04
   8 F= -.14039060E+04 E0= -.14039060E+04  d E =-.140391E+04
   1 F= -.14039065E+04 E0= -.14039065E+04  d E =-.297628E-28
   1 F= -.14038070E+04 E0= -.14038070E+04  d E =-.164352E-25
   1 F= -.14039052E+04 E0= -.14039052E+04  d E =-.661304E-27
   1 F= -.14039072E+04 E0= -.14039072E+04  d E =-.122191E-29

       N       E                     dE             d eps       ncg     rms          rms(c)
...
DAV:   4    -0.140390943109E+04    0.14127E-02   -0.18709E-01   624   0.933E-01    0.993E-01
DAV:   5    -0.140390844458E+04    0.98650E-03   -0.28914E-02   576   0.366E-01    0.435E-01
DAV:   6    -0.140390756839E+04    0.87619E-03   -0.80817E-03   640   0.223E-01    0.290E-01
DAV:   7    -0.140390743426E+04    0.13413E-03   -0.17957E-03   584   0.105E-01    0.129E-01
DAV:   8    -0.140390725016E+04    0.18410E-03   -0.85629E-04   480   0.593E-02    0.785E-02
DAV:   9    -0.140390724507E+04    0.50995E-05   -0.30481E-04   368   0.368E-02
   1 F= -.14039072E+04 E0= -.14039072E+04  d E =-.122191E-29

  free  energy   TOTEN  =     -1403.90724507 eV
  energy  without entropy=    -1403.90724507  energy(sigma->0) =    -1403.90724507
```

It has 2 electrons more than the nominal charges would give. It started from the neutral state's atoms. In 13 steps F fell by 0.22 eV, E0 ended at −1403.9072 eV, and the largest force ended at 0.035 eV/Å. Its electrons are even in number, and this run had no unpaired spins. The relaxation and the second sampling of k took 27 min of wall time on 16 CPU cores.

Its atoms are F 1 to 12, S 13 to 59, Cl 60, Sb 61 to 72 and W 73 to 84. These are the relaxed atoms nearest to the defect, and any others that moved far.

| Atom | From the defect (Å) | Offset x, y, z (Å) | Moved (Å) |
|---|---|---|---|
| Cl60 (the defect's) | 0.00 | 0.00 0.00 0.00 | 0.67 |
| Sb62 | 2.36 | 0.11 1.72 1.62 | 0.27 |
| S53 | 3.16 | 0.42 −3.05 −0.72 | 1.21 |
| S26 | 3.41 | 2.28 −2.54 −0.12 | 0.45 |
| F7 | 3.42 | −1.41 −0.90 2.98 | 0.18 |
| S17 | 3.47 | −0.08 3.46 −0.18 | 0.28 |
| F9 | 3.48 | 1.41 −0.91 3.05 | 0.14 |
| S28 | 3.69 | 2.70 1.89 1.66 | 0.16 |
| S50 | 3.72 | −2.80 −2.44 −0.15 | 0.06 |
| S22 | 3.78 | −1.14 0.80 −3.51 | 0.04 |
| S52 | 3.82 | −2.82 1.92 1.72 | 0.11 |
| S56 | 3.94 | 1.61 −0.78 −3.51 | 0.05 |
| Sb72 | 4.27 | 0.04 −3.31 2.70 | 0.18 |
| S49 | 4.38 | −1.15 −2.35 −3.51 | 0.04 |

VASP's levels round the last filled one were these, in eV.

```
 k-point     1 :       0.1880    0.1870   -0.4580
  band No.  band energies     occupation
    248       3.2226      2.00000
    249       3.2500      2.00000
    250       3.3556      2.00000
    251       3.5005      2.00000
    252       3.6892      2.00000
    253       4.6449      2.00000
    254       5.5903      0.00000
    255       5.6224      0.00000
    256       5.6397      0.00000
    257       5.6853      0.00000
    258       5.7117      0.00000
    259       5.7511      0.00000
```

The mean potential at the atoms differs from the perfect cell's so that +0.013 eV is added to each, and the perfect cell's highest filled level, 3.543 eV, is taken away. The shares are from VASP's projections on the atoms.

| Band | Level (eV) | Filling | Atoms spanned | Largest shares |
|---|---|---|---|---|
| 252 | 0.16 | 1.00 | 4.8 | S53 43%, S43 8%, S29 7% |
| 253 | 1.12 | 1.00 | 3.1 | S53 50%, S26 27% |
| 254 | 2.06 | 0.00 | 31 | W78 7%, Sb64 6%, W79 6% |

VASP's potentials at the atoms were these, in eV.

```
       1 -80.3659       2 -80.1498       3 -80.3411       4 -80.2676       5 -80.3232
       6 -80.2653       7 -80.1509       8 -80.0844       9 -80.2231      10 -79.9845
      11 -79.9406      12 -80.0385      13 -91.5207      14 -90.4544      15 -91.6029
      16 -90.4822      17 -89.9538      18 -90.8511      19 -91.1153      20 -91.0739
      21 -91.0469      22 -90.9827      23 -91.0261      24 -91.0132      25 -90.9705
      26 -90.7586      27 -91.3519      28 -90.1148      29 -91.1525      30 -91.0280
      31 -91.0162      32 -90.9938      33 -91.0129      34 -91.0072      35 -91.0074
      36 -91.5122      37 -90.4430      38 -90.5188      39 -91.5982      40 -90.4722
      41 -90.1867      42 -90.8388      43 -90.7835      44 -91.0635      45 -91.0410
      46 -90.9887      47 -91.0104      48 -90.9902      49 -90.9635      50 -91.2513
      51 -91.3850      52 -90.0480      53 -89.1090      54 -91.0214      55 -91.0009
      56 -90.9623      57 -91.0213      58 -91.0085      59 -90.9362      60 -94.2356
      61 -94.9572      62 -94.2545      63 -94.5390      64 -94.5941      65 -94.2121
      66 -95.0273      67 -94.9988      68 -94.1661      69 -94.5347      70 -94.6018
      71 -94.2993      72 -94.7576      73 -47.9022      74 -47.9096      75 -47.8844
      76 -47.9209      77 -47.8507      78 -47.9230      79 -47.8935      80 -47.8827
      81 -47.8884      82 -47.9220      83 -47.9040      84 -47.9199
```

The point-charge model gives +0.100 eV for the images. Beyond 5.45 Å the 53 far atoms' potentials differ from the model's by −0.016 V, with a scatter of 0.088 V. So E_corr = 0.100 − (−1)(−0.016) = +0.084 eV.

E_defect − E_perfect = −1403.9072 − (−1409.9047) = 5.997 eV.

With the second sampling of k the same atoms gave this.

```
   1 F= -.14039006E+04 E0= -.14039006E+04  d E =-.120237E-35
```

There the difference is −1403.9007 − (−1409.8923) = 5.992 eV. The error bar is √(0.006² + 0.088² + 0.004²), which is rounded to 0.09 eV.

Against the pure elements, with E_F = 0, E_f = 5.997 + (0.084) + (−7.878) − (−5.951) + (−1)(3.355) = 0.80 ± 0.09 eV. It becomes 0.80 + (0.05) − (−1.00) = 1.86 eV when fixed by the rival phases.

##### Charge −1, another start, with two parallel spins

VASP printed this energy after each step of the relaxation, in eV, and then these last iterations.

```
   1 F= -.14027914E+04 E0= -.14027904E+04  d E =-.208337E-02  mag=     2.0000
   1 F= -.14028117E+04 E0= -.14028117E+04  d E =-.140281E+04  mag=     2.0000
   2 F= -.14028258E+04 E0= -.14028258E+04  d E =-.140283E+04  mag=     2.0000
   3 F= -.14028964E+04 E0= -.14028964E+04  d E =-.140290E+04  mag=     2.0000
   4 F= -.14029476E+04 E0= -.14029476E+04  d E =-.140295E+04  mag=     2.0000
   5 F= -.14029938E+04 E0= -.14029938E+04  d E =-.140299E+04  mag=     2.0000
   6 F= -.14029946E+04 E0= -.14029946E+04  d E =-.140299E+04  mag=     2.0000
   7 F= -.14030421E+04 E0= -.14030421E+04  d E =-.140304E+04  mag=     2.0000
   8 F= -.14030803E+04 E0= -.14030803E+04  d E =-.140308E+04  mag=     2.0000
   9 F= -.14030962E+04 E0= -.14030962E+04  d E =-.140310E+04  mag=     2.0000
  10 F= -.14030993E+04 E0= -.14030993E+04  d E =-.140310E+04  mag=     2.0000
  11 F= -.14031083E+04 E0= -.14031083E+04  d E =-.140311E+04  mag=     2.0000
  12 F= -.14031098E+04 E0= -.14031098E+04  d E =-.140311E+04  mag=     2.0000
  13 F= -.14031111E+04 E0= -.14031111E+04  d E =-.140311E+04  mag=     2.0000
  14 F= -.14023082E+04 E0= -.14023082E+04  d E =-.140231E+04  mag=     2.0000
  15 F= -.14030961E+04 E0= -.14030961E+04  d E =-.140310E+04  mag=     2.0000
  16 F= -.14030843E+04 E0= -.14030843E+04  d E =-.140308E+04  mag=     2.0000
  17 F= -.14031024E+04 E0= -.14031024E+04  d E =-.140310E+04  mag=     2.0000
  18 F= -.14029212E+04 E0= -.14029212E+04  d E =-.140292E+04  mag=     2.0000
   1 F= -.14031028E+04 E0= -.14031028E+04  d E =-.335287E-15  mag=     2.0000

       N       E                     dE             d eps       ncg     rms          rms(c)
DAV:   1    -0.140310282007E+04   -0.14031E+04   -0.81247E-04   656   0.539E-02    0.408E-02
DAV:   2    -0.140310282464E+04   -0.45785E-05   -0.14475E-04   656   0.242E-02    0.336E-02
DAV:   3    -0.140310282683E+04   -0.21809E-05   -0.57494E-05   608   0.123E-02
   1 F= -.14031028E+04 E0= -.14031028E+04  d E =-.335287E-15  mag=     2.0000

  free  energy   TOTEN  =     -1403.10282683 eV
  energy  without entropy=    -1403.10282683  energy(sigma->0) =    -1403.10282683
```

It has 2 electrons more than the nominal charges would give. It started from the neutral state's atoms. In 20 steps F fell by 0.31 eV, E0 ended at −1403.1028 eV, and the largest force ended at 0.072 eV/Å. The cell's moment was held at 2.00 μB. The relaxation and the second sampling of k took 74 min of wall time on 16 CPU cores.

Its atoms are F 1 to 12, S 13 to 59, Cl 60, Sb 61 to 72 and W 73 to 84. These are the relaxed atoms nearest to the defect, and any others that moved far or hold much spin, with the moments that VASP found in their spheres.

| Atom | From the defect (Å) | Offset x, y, z (Å) | Moved (Å) | Moment (μB) |
|---|---|---|---|---|
| Cl60 (the defect's) | 0.00 | 0.00 0.00 0.00 | 0.53 | 0.01 |
| Sb62 | 2.39 | 0.08 1.69 1.68 | 0.29 | 0.01 |
| S53 | 3.14 | 0.72 −3.02 −0.50 | 1.07 | 0.28 |
| S17 | 3.47 | −0.12 3.46 −0.06 | 0.35 | 0.02 |
| F7 | 3.52 | −1.44 −0.98 3.07 | 0.18 | 0.00 |
| F9 | 3.56 | 1.38 −0.99 3.13 | 0.12 | 0.00 |
| S22 | 3.66 | −1.23 0.72 −3.37 | 0.05 | 0.00 |
| S28 | 3.67 | 2.66 1.87 1.71 | 0.18 | 0.00 |
| S26 | 3.69 | 2.50 −2.70 0.22 | 0.39 | 0.22 |
| S52 | 3.80 | −2.85 1.83 1.72 | 0.18 | 0.03 |
| S56 | 3.81 | 1.53 −0.86 −3.38 | 0.05 | 0.00 |
| S50 | 3.81 | −2.88 −2.49 −0.11 | 0.06 | 0.00 |
| Sb65 | 4.08 | −2.62 3.11 −0.36 | 0.40 | 0.31 |
| S49 | 4.34 | −1.23 −2.43 −3.38 | 0.06 | 0.00 |
| S43 | 5.12 | 2.73 −3.92 1.86 | 0.48 | 0.10 |

VASP's levels round the last filled one were these, in eV.

```
 spin component 1
 k-point     1 :       0.1880    0.1870   -0.4580
  band No.  band energies     occupation
    249       3.2365      1.00000
    250       3.3047      1.00000
    251       3.3381      1.00000
    252       3.5961      1.00000
    253       3.9842      1.00000
    254       4.6945      1.00000
    255       5.5653      0.00000
    256       5.5756      0.00000
    257       5.5958      0.00000
    258       5.6488      0.00000
    259       5.6647      0.00000
    260       5.6825      0.00000
 spin component 2
 k-point     1 :       0.1880    0.1870   -0.4580
  band No.  band energies     occupation
    247       3.1024      1.00000
    248       3.2346      1.00000
    249       3.2817      1.00000
    250       3.3260      1.00000
    251       3.3530      1.00000
    252       3.6287      1.00000
    253       5.0077      0.00000
    254       5.4905      0.00000
    255       5.5759      0.00000
    256       5.5894      0.00000
    257       5.6116      0.00000
    258       5.6647      0.00000
```

The mean potential at the atoms differs from the perfect cell's so that +0.016 eV is added to each, and the perfect cell's highest filled level, 3.543 eV, is taken away. The shares are from VASP's projections on the atoms.

| Spin | Band | Level (eV) | Filling | Atoms spanned | Largest shares |
|---|---|---|---|---|---|
| up | 253 | 0.46 | 1.00 | 4.9 | S53 30%, S26 30%, S43 15% |
| up | 254 | 1.17 | 1.00 | 4 | Sb65 48%, S43 11%, S52 7% |
| up | 255 | 2.04 | 0.00 | 24 | W77 9%, W79 7%, W78 7% |
| up | 256 | 2.05 | 0.00 | 24.3 | W78 8%, W79 8%, W83 7% |
| down | 252 | 0.10 | 1.00 | 7.8 | S29 25%, S50 21%, S38 8% |
| down | 253 | 1.48 | 0.00 | 4 | S53 37%, S26 32%, S43 9% |
| down | 254 | 1.96 | 0.00 | 22.2 | Sb65 10%, W73 8%, W82 8% |
| down | 255 | 2.05 | 0.00 | 24 | W78 8%, W77 7%, W73 7% |

VASP's potentials at the atoms were these, in eV.

```
       1 -80.2795       2 -80.1074       3 -80.1925       4 -80.1374       5 -80.1644
       6 -79.8827       7 -80.0334       8 -79.9408       9 -80.1963      10 -79.8075
      11 -79.9085      12 -80.0299      13 -91.4726      14 -90.4043      15 -91.5560
      16 -90.4074      17 -89.9416      18 -90.7992      19 -90.9655      20 -91.1315
      21 -91.1087      22 -91.0454      23 -91.0970      24 -91.0833      25 -91.0671
      26 -91.6435      27 -91.2971      28 -90.0791      29 -91.2082      30 -91.1022
      31 -91.0797      32 -91.0598      33 -91.1215      34 -91.0781      35 -91.0828
      36 -91.4599      37 -90.3740      38 -90.5120      39 -91.5430      40 -90.4095
      41 -90.1168      42 -90.7857      43 -90.1929      44 -91.1334      45 -91.1034
      46 -91.0574      47 -91.0963      48 -91.0699      49 -91.0666      50 -91.2535
      51 -91.3130      52 -89.9375      53 -90.1770      54 -91.0963      55 -91.0652
      56 -91.0402      57 -91.1195      58 -91.0774      59 -91.0854      60 -94.2651
      61 -94.8380      62 -94.2812      63 -94.4801      64 -94.5261      65 -93.5679
      66 -94.7833      67 -94.9447      68 -94.1370      69 -94.4780      70 -94.5350
      71 -94.2288      72 -94.6656      73 -47.9684      74 -47.9805      75 -47.9842
      76 -47.9985      77 -47.9494      78 -48.0036      79 -47.9671      80 -47.9932
      81 -47.9786      82 -47.9793      83 -47.9759      84 -47.9925
```

The point-charge model gives +0.100 eV for the images. Beyond 5.45 Å the 53 far atoms' potentials differ from the model's by −0.009 V, with a scatter of 0.154 V. So E_corr = 0.100 − (−1)(−0.009) = +0.091 eV.

E_defect − E_perfect = −1403.1028 − (−1409.9047) = 6.802 eV.

With the second sampling of k the same atoms gave this.

```
   1 F= -.14030919E+04 E0= -.14030919E+04  d E =-.262908E-21  mag=     2.0000
```

There the difference is −1403.0919 − (−1409.8923) = 6.800 eV. The error bar is √(0.001² + 0.154² + 0.014²), which is rounded to 0.16 eV.

Against the pure elements, with E_F = 0, E_f = 6.802 + (0.091) + (−7.878) − (−5.951) + (−1)(3.355) = 1.61 ± 0.16 eV. It becomes 1.61 + (0.05) − (−1.00) = 2.67 eV when fixed by the rival phases. The first start shown for this charge has a formation energy lower by 0.812 eV, and that one counts.

##### Its transition levels

Its lowest states cross where E_F = (−0.48 − (−0.73))/1 = 0.25 eV, from +1 to 0 and E_F = (0.80 − (−0.48))/1 = 1.28 eV, from 0 to −1.

#### The Nb-on-W substitute, on site W4

##### Charge 0

VASP printed this energy after each step of the relaxation, in eV, and then these last iterations.

```
   1 F= -.13827617E+04 E0= -.13827617E+04  d E =-.915231E-06  mag=     1.0000
   1 F= -.13829887E+04 E0= -.13829887E+04  d E =-.138299E+04  mag=     1.0000
   2 F= -.13835190E+04 E0= -.13835190E+04  d E =-.138352E+04  mag=     1.0000
   3 F= -.13835732E+04 E0= -.13835732E+04  d E =-.138357E+04  mag=     1.0000
   4 F= -.13836140E+04 E0= -.13836140E+04  d E =-.138361E+04  mag=     1.0000
   5 F= -.13836208E+04 E0= -.13836208E+04  d E =-.138362E+04  mag=     1.0000
   6 F= -.13836274E+04 E0= -.13836274E+04  d E =-.138363E+04  mag=     1.0000
   7 F= -.13835810E+04 E0= -.13835810E+04  d E =-.138358E+04  mag=     1.0000
   8 F= -.13836309E+04 E0= -.13836309E+04  d E =-.138363E+04  mag=     1.0000
   9 F= -.13836252E+04 E0= -.13836252E+04  d E =-.138363E+04  mag=     1.0000
  10 F= -.13836308E+04 E0= -.13836308E+04  d E =-.138363E+04  mag=     1.0000
  11 F= -.13835969E+04 E0= -.13835969E+04  d E =-.138360E+04  mag=     1.0000
  12 F= -.13836325E+04 E0= -.13836325E+04  d E =-.138363E+04  mag=     1.0000
  13 F= -.13836303E+04 E0= -.13836303E+04  d E =-.138363E+04  mag=     1.0000
   1 F= -.13836319E+04 E0= -.13836319E+04  d E =-.867673E-06  mag=     1.0000

       N       E                     dE             d eps       ncg     rms          rms(c)
DAV:   1    -0.138363184768E+04   -0.13836E+04   -0.94331E-05   560   0.208E-02    0.427E-02
DAV:   2    -0.138363184986E+04   -0.21806E-05   -0.24788E-05   560   0.182E-02    0.115E-02
DAV:   3    -0.138363185114E+04   -0.12773E-05   -0.12857E-05   560   0.949E-03
   1 F= -.13836319E+04 E0= -.13836319E+04  d E =-.867673E-06  mag=     1.0000

  free  energy   TOTEN  =     -1383.63185114 eV
  energy  without entropy=    -1383.63185027  energy(sigma->0) =    -1383.63185071
```

It started from PET-MAD's structure, with the bonds round one or two ions bent to hold the extra charge, slightly shaken. In 15 steps F fell by 0.87 eV, E0 ended at −1383.6318 eV, and the largest force ended at 0.186 eV/Å. The cell's moment is 1.00 μB. The relaxation and the second sampling of k took 60 min of wall time on 16 CPU cores.

Its atoms are F 1 to 12, S 13 to 60, Nb 61, Sb 62 to 73 and W 74 to 84. These are the relaxed atoms nearest to the defect, and any others that moved far or hold much spin, with the moments that VASP found in their spheres.

| Atom | From the defect (Å) | Offset x, y, z (Å) | Moved (Å) | Moment (μB) |
|---|---|---|---|---|
| Nb61 (the defect's) | 0.00 | 0.00 0.00 0.00 | 0.00 | 0.12 |
| S35 | 2.44 | −0.96 1.61 −1.57 | 0.05 | 0.01 |
| S34 | 2.45 | −0.96 1.62 1.58 | 0.06 | 0.01 |
| S22 | 2.45 | −0.96 −1.62 −1.58 | 0.06 | 0.01 |
| S23 | 2.45 | −0.97 −1.62 1.57 | 0.06 | 0.01 |
| S24 | 2.46 | 1.88 −0.01 1.58 | 0.06 | 0.01 |
| S32 | 2.46 | 1.89 −0.01 −1.58 | 0.06 | 0.01 |
| W75 | 3.16 | −0.01 3.16 0.00 | 0.02 | 0.07 |
| W84 | 3.17 | −0.03 −3.16 0.00 | 0.03 | 0.06 |
| W83 | 3.18 | 2.77 1.57 0.00 | 0.02 | 0.06 |
| W79 | 3.18 | 2.76 −1.58 −0.01 | 0.02 | 0.05 |
| W77 | 3.19 | −2.78 1.58 0.00 | 0.02 | 0.07 |
| W74 | 3.21 | −2.78 −1.61 −0.01 | 0.03 | 0.07 |
| S25 | 3.94 | 1.83 3.12 −1.56 | 0.02 | 0.00 |

VASP's levels round the last filled one were these, in eV.

```
 spin component 1
 k-point     1 :       0.1880    0.1870   -0.4580
  band No.  band energies     occupation
    250       3.3104      1.00000
    251       3.3638      1.00000
    252       3.3846      1.00000
    253       3.4427      1.00000
    254       3.4669      1.00000
    255       3.5723      0.99999
    256       5.6954      0.00000
    257       5.7380      0.00000
    258       5.7725      0.00000
    259       5.8104      0.00000
    260       5.8282      0.00000
    261       5.8711      0.00000
 spin component 2
 k-point     1 :       0.1880    0.1870   -0.4580
  band No.  band energies     occupation
    249       3.3107      1.00000
    250       3.3632      1.00000
    251       3.3847      1.00000
    252       3.4130      1.00000
    253       3.4701      1.00000
    254       3.4866      1.00000
    255       3.6954      0.00001
    256       5.7135      0.00000
    257       5.7604      0.00000
    258       5.7946      0.00000
    259       5.8318      0.00000
    260       5.8604      0.00000
```

The mean potential at the atoms differs from the perfect cell's so that −0.002 eV is added to each, and the perfect cell's highest filled level, 3.543 eV, is taken away. The shares are from VASP's projections on the atoms.

| Spin | Band | Level (eV) | Filling | Atoms spanned | Largest shares |
|---|---|---|---|---|---|
| up | 255 | 0.03 | 1.00 | 26.8 | Nb61 9%, W75 6%, W77 6% |
| up | 256 | 2.15 | 0.00 | 43.8 | W78 4%, Sb66 4%, W84 4% |
| down | 254 | −0.06 | 1.00 | 23.3 | S54 13%, S27 9%, S13 5% |
| down | 255 | 0.15 | 0.00 | 20.1 | Nb61 12%, W74 7%, W75 7% |

The orbital that holds the hole, or part of it, spans 20.1 atoms and lies near the valence band's edge, so the hole has gone to the band. From this start the defect doesn't localise that carrier, so this isn't counted as a charge state of its own. The carrier is taken as free, which leaves out any weaker binding.

##### Charge −1

VASP printed this energy after each step of the relaxation, in eV, and then these last iterations.

```
   1 F= -.13794488E+04 E0= -.13794488E+04  d E =-.779803E-39
   1 F= -.13796818E+04 E0= -.13796818E+04  d E =-.137968E+04
   2 F= -.13798228E+04 E0= -.13798228E+04  d E =-.137982E+04
   3 F= -.13798417E+04 E0= -.13798417E+04  d E =-.137984E+04
   4 F= -.13798592E+04 E0= -.13798592E+04  d E =-.137986E+04
   5 F= -.13798655E+04 E0= -.13798655E+04  d E =-.137987E+04
   6 F= -.13798685E+04 E0= -.13798685E+04  d E =-.137987E+04
   7 F= -.13798692E+04 E0= -.13798692E+04  d E =-.137987E+04
   1 F= -.13798695E+04 E0= -.13798695E+04  d E =-.267977E-12

       N       E                     dE             d eps       ncg     rms          rms(c)
DAV:   1    -0.137990195564E+04   -0.13799E+04   -0.90112E-01   584   0.218E+00    0.202E+00
DAV:   2    -0.137988017943E+04    0.21776E-01   -0.12741E-01   588   0.950E-01    0.798E-01
DAV:   3    -0.137986951943E+04    0.10660E-01   -0.43493E-02   624   0.526E-01    0.376E-01
DAV:   4    -0.137986996325E+04   -0.44382E-03   -0.24915E-02   704   0.366E-01    0.263E-01
DAV:   5    -0.137986965989E+04    0.30337E-03   -0.24529E-03   640   0.119E-01    0.179E-01
DAV:   6    -0.137986951688E+04    0.14300E-03   -0.99362E-04   488   0.825E-02
   1 F= -.13798695E+04 E0= -.13798695E+04  d E =-.267977E-12

  free  energy   TOTEN  =     -1379.86951688 eV
  energy  without entropy=    -1379.86951688  energy(sigma->0) =    -1379.86951688
```

At this charge every ion could keep its nominal one. It started from the perfect crystal's positions, slightly shaken. In 9 steps F fell by 0.42 eV, E0 ended at −1379.8695 eV, and the largest force ended at 0.017 eV/Å. Its electrons are even in number, and this run had no unpaired spins. The relaxation and the second sampling of k took 17 min of wall time on 16 CPU cores.

Its atoms are F 1 to 12, S 13 to 60, Nb 61, Sb 62 to 73 and W 74 to 84. These are the relaxed atoms nearest to the defect, and any others that moved far.

| Atom | From the defect (Å) | Offset x, y, z (Å) | Moved (Å) |
|---|---|---|---|
| Nb61 (the defect's) | 0.00 | 0.00 0.00 0.00 | 0.01 |
| S35 | 2.45 | −0.95 1.61 −1.58 | 0.05 |
| S22 | 2.45 | −0.95 −1.61 −1.59 | 0.06 |
| S23 | 2.45 | −0.96 −1.61 1.58 | 0.06 |
| S34 | 2.45 | −0.95 1.62 1.58 | 0.05 |
| S24 | 2.46 | 1.88 −0.01 1.59 | 0.05 |
| S32 | 2.47 | 1.88 0.00 −1.59 | 0.05 |
| W84 | 3.16 | −0.02 −3.16 0.00 | 0.02 |
| W75 | 3.16 | 0.00 3.16 −0.01 | 0.02 |
| W79 | 3.18 | 2.76 −1.57 −0.01 | 0.01 |
| W83 | 3.18 | 2.76 1.57 0.00 | 0.01 |
| W77 | 3.19 | −2.77 1.58 0.00 | 0.01 |
| W74 | 3.19 | −2.77 −1.59 −0.01 | 0.02 |
| S57 | 3.94 | 1.82 −3.14 1.55 | 0.01 |

VASP's levels round the last filled one were these, in eV.

```
 k-point     1 :       0.1880    0.1870   -0.4580
  band No.  band energies     occupation
    250       3.3057      2.00000
    251       3.3574      2.00000
    252       3.4153      2.00000
    253       3.6183      2.00000
    254       3.6528      2.00000
    255       3.8452      2.00000
    256       5.6365      0.00000
    257       5.6826      0.00000
    258       5.7353      0.00000
    259       5.7609      0.00000
    260       5.8194      0.00000
    261       5.8608      0.00000
```

The mean potential at the atoms differs from the perfect cell's so that −0.040 eV is added to each, and the perfect cell's highest filled level, 3.543 eV, is taken away. The shares are from VASP's projections on the atoms.

| Band | Level (eV) | Filling | Atoms spanned | Largest shares |
|---|---|---|---|---|
| 255 | 0.26 | 1.00 | 18.1 | Nb61 12%, W75 8%, W74 7% |
| 256 | 2.05 | 0.00 | 30.3 | Sb65 8%, Sb71 8%, Sb72 7% |

VASP's potentials at the atoms were these, in eV.

```
       1 -80.5522       2 -80.4106       3 -80.5557       4 -80.5436       5 -80.4084
       6 -80.5506       7 -80.5487       8 -80.4185       9 -80.5597      10 -80.5441
      11 -80.4114      12 -80.5473      13 -91.4949      14 -90.4575      15 -90.8346
      16 -91.5776      17 -90.4987      18 -90.4838      19 -90.8420      20 -91.4092
      21 -90.6233      22 -90.2909      23 -90.2482      24 -90.2975      25 -90.5369
      26 -90.5581      27 -91.5624      28 -91.4279      29 -90.4469      30 -91.4979
      31 -90.5839      32 -90.2474      33 -90.5595      34 -90.3267      35 -90.2553
      36 -90.5646      37 -91.5088      38 -90.4594      39 -90.8422      40 -91.5859
      41 -90.4979      42 -90.4824      43 -90.8521      44 -91.4124      45 -90.6055
      46 -90.5909      47 -90.5539      48 -90.5753      49 -90.5575      50 -90.5569
      51 -91.5698      52 -91.4290      53 -90.4426      54 -91.4901      55 -90.5830
      56 -90.5338      57 -90.5405      58 -90.6243      59 -90.5593      60 -90.5849
      61 -40.8815      62 -95.2520      63 -94.4971      64 -94.5098      65 -94.6371
      66 -94.6222      67 -95.2460      68 -95.2524      69 -94.5019      70 -94.5171
      71 -94.6390      72 -94.6236      73 -95.2455      74 -47.3423      75 -47.3720
      76 -47.4435      77 -47.3493      78 -47.4512      79 -47.3417      80 -47.4409
      81 -47.4408      82 -47.4562      83 -47.3451      84 -47.3793
```

The point-charge model gives +0.100 eV for the images. Beyond 5.45 Å the 48 far atoms' potentials differ from the model's by +0.026 V, with a scatter of 0.053 V. So E_corr = 0.100 − (−1)(0.026) = +0.126 eV.

E_defect − E_perfect = −1379.8695 − (−1409.9047) = 30.035 eV.

With the second sampling of k the same atoms gave this.

```
   1 F= -.13798555E+04 E0= -.13798555E+04  d E =-.354686E-16
```

There the difference is −1379.8555 − (−1409.8923) = 30.037 eV. The error bar is √(0.002² + 0.053² + 0.000²), which is rounded to 0.06 eV.

Against the pure elements, with E_F = 0, E_f = 30.035 + (0.126) + (−51.384) − (−24.536) + (−1)(3.355) = −0.04 ± 0.06 eV. It becomes −0.04 + (−2.63) − (−3.89) = 1.22 eV when fixed by the rival phases.

##### Its transition levels

Only charge −1 counts as a state of its own, so no level is found.

#### The Zr-on-Sb substitute, on site Sb1

##### Charge +1

VASP printed this energy after each step of the relaxation, in eV, and then these last iterations.

```
   1 F= -.14150138E+04 E0= -.14150138E+04  d E =-.774618E-34
   1 F= -.14157887E+04 E0= -.14157887E+04  d E =-.141579E+04
   2 F= -.14162507E+04 E0= -.14162507E+04  d E =-.141625E+04
   3 F= -.14163772E+04 E0= -.14163772E+04  d E =-.141638E+04
   4 F= -.14165768E+04 E0= -.14165768E+04  d E =-.141658E+04
   5 F= -.14166248E+04 E0= -.14166248E+04  d E =-.141662E+04
   6 F= -.14166416E+04 E0= -.14166416E+04  d E =-.141664E+04
   7 F= -.14166523E+04 E0= -.14166523E+04  d E =-.141665E+04
   8 F= -.14166601E+04 E0= -.14166601E+04  d E =-.141666E+04
   9 F= -.14166650E+04 E0= -.14166650E+04  d E =-.141667E+04
  10 F= -.14166680E+04 E0= -.14166680E+04  d E =-.141667E+04
  11 F= -.14166701E+04 E0= -.14166701E+04  d E =-.141667E+04
  12 F= -.14166714E+04 E0= -.14166714E+04  d E =-.141667E+04
  13 F= -.14166716E+04 E0= -.14166716E+04  d E =-.141667E+04
   1 F= -.14166722E+04 E0= -.14166722E+04  d E =-.319000E-61
   1 F= -.14166364E+04 E0= -.14166364E+04  d E =-.480723E-57
   1 F= -.14166713E+04 E0= -.14166713E+04  d E =-.112574E-62

       N       E                     dE             d eps       ncg     rms          rms(c)
...
DAV:   5    -0.141669477409E+04    0.14892E-02   -0.16175E+00   616   0.264E+00    0.343E+00
DAV:   6    -0.141667495282E+04    0.19821E-01   -0.21866E-01   664   0.109E+00    0.222E+00
DAV:   7    -0.141667344684E+04    0.15060E-02   -0.68977E-02   728   0.597E-01    0.731E-01
DAV:   8    -0.141667141698E+04    0.20299E-02   -0.17715E-02   616   0.317E-01    0.424E-01
DAV:   9    -0.141667138107E+04    0.35906E-04   -0.55385E-03   616   0.163E-01    0.318E-01
DAV:  10    -0.141667133959E+04    0.41477E-04   -0.92868E-04   472   0.834E-02
   1 F= -.14166713E+04 E0= -.14166713E+04  d E =-.112574E-62

  free  energy   TOTEN  =     -1416.67133959 eV
  energy  without entropy=    -1416.67133959  energy(sigma->0) =    -1416.67133959
```

At this charge every ion could keep its nominal one. It started from the perfect crystal's positions, slightly shaken. In 17 steps F fell by 1.66 eV, E0 ended at −1416.6713 eV, and the largest force ended at 0.057 eV/Å. Its electrons are even in number, and this run had no unpaired spins. The relaxation and the second sampling of k took 29 min of wall time on 16 CPU cores.

Its atoms are F 1 to 12, S 13 to 60, Zr 61, Sb 62 to 72 and W 73 to 84. These are the relaxed atoms nearest to the defect, and any others that moved far.

| Atom | From the defect (Å) | Offset x, y, z (Å) | Moved (Å) |
|---|---|---|---|
| Zr61 (the defect's) | 0.00 | 0.00 0.00 0.00 | 0.40 |
| F8 | 1.92 | 0.03 1.82 0.62 | 0.69 |
| F7 | 1.96 | 1.39 0.34 −1.34 | 0.07 |
| F3 | 1.96 | −1.29 0.48 −1.40 | 0.13 |
| F6 | 2.14 | −1.37 −1.64 −0.05 | 0.37 |
| F10 | 2.17 | 1.30 −1.73 0.05 | 0.28 |
| S13 | 2.99 | −0.36 −1.00 2.80 | 0.61 |
| S52 | 3.25 | 2.67 0.70 1.71 | 0.15 |
| S28 | 3.35 | −2.77 0.82 1.71 | 0.06 |
| Sb72 | 3.67 | 2.78 −1.91 −1.46 | 0.05 |
| Sb66 | 3.76 | −2.86 −1.87 −1.57 | 0.22 |
| S20 | 3.78 | 0.07 −2.32 −2.98 | 0.07 |
| S16 | 3.94 | −2.48 −0.75 2.97 | 0.30 |
| S53 | 4.16 | 0.02 3.40 −2.38 | 0.15 |
| S19 | 4.39 | −0.07 −2.96 3.23 | 0.46 |

VASP's levels round the last filled one were these, in eV.

```
 k-point     1 :       0.1880    0.1870   -0.4580
  band No.  band energies     occupation
    250       3.2479      2.00000
    251       3.3018      2.00000
    252       3.3760      2.00000
    253       3.4139      2.00000
    254       3.4534      2.00000
    255       3.6729      2.00000
    256       5.6189      0.00000
    257       5.7434      0.00000
    258       5.7803      0.00000
    259       5.7927      0.00000
    260       5.8289      0.00000
    261       5.8682      0.00000
```

The mean potential at the atoms differs from the perfect cell's so that +0.024 eV is added to each, and the perfect cell's highest filled level, 3.543 eV, is taken away. The shares are from VASP's projections on the atoms.

| Band | Level (eV) | Filling | Atoms spanned | Largest shares |
|---|---|---|---|---|
| 255 | 0.15 | 1.00 | 21.8 | W80 6%, W77 6%, W74 6% |
| 256 | 2.10 | 0.00 | 27.1 | Sb65 12%, S44 6%, Sb71 5% |

VASP's potentials at the atoms were these, in eV.

```
       1 -80.5919       2 -80.4595       3 -80.6177       4 -80.6129       5 -80.4235
       6 -81.3447       7 -80.6478       8 -80.4448       9 -80.5898      10 -81.4023
      11 -80.4338      12 -80.6066      13 -91.9193      14 -90.2970      15 -90.7869
      16 -91.5970      17 -90.3948      18 -90.4559      19 -90.8324      20 -91.3575
      21 -90.6782      22 -90.6544      23 -90.6293      24 -90.6624      25 -90.6290
      26 -90.6357      27 -91.6173      28 -91.3464      29 -90.3852      30 -91.4523
      31 -90.6514      32 -90.6240      33 -90.6333      34 -90.6844      35 -90.6255
      36 -90.6510      37 -91.3721      38 -90.3248      39 -90.7605      40 -91.4259
      41 -90.3395      42 -90.4018      43 -90.6933      44 -91.6349      45 -90.6875
      46 -90.6572      47 -90.6266      48 -90.6581      49 -90.6181      50 -90.6299
      51 -91.5134      52 -91.2114      53 -90.3983      54 -91.5473      55 -90.6386
      56 -90.6115      57 -90.6335      58 -90.6799      59 -90.6282      60 -90.6464
      61 -86.9120      62 -94.4194      63 -94.4328      64 -94.4455      65 -94.6534
      66 -95.4588      67 -95.2429      68 -94.4059      69 -94.3309      70 -94.4659
      71 -94.5490      72 -95.5000      73 -47.5324      74 -47.5549      75 -47.5406
      76 -47.5659      77 -47.5336      78 -47.5651      79 -47.5370      80 -47.5480
      81 -47.5399      82 -47.5639      83 -47.5385      84 -47.5606
```

The point-charge model gives +0.100 eV for the images. Beyond 5.45 Å the 51 far atoms' potentials differ from the model's by +0.035 V, with a scatter of 0.099 V. So E_corr = 0.100 − (+1)(0.035) = +0.065 eV.

E_defect − E_perfect = −1416.6713 − (−1409.9047) = −6.767 eV.

With the second sampling of k the same atoms gave this.

```
   1 F= -.14166621E+04 E0= -.14166621E+04  d E =-.346850E-18
```

There the difference is −1416.6621 − (−1409.8923) = −6.770 eV. The error bar is √(0.003² + 0.099² + 0.003²), which is rounded to 0.10 eV.

Against the pure elements, with E_F = 0, E_f = −6.767 + (0.065) + (−25.543) − (−22.533) + (+1)(3.355) = −6.36 ± 0.10 eV. It becomes −6.36 + (−0.71) − (−8.20) = 1.13 eV when fixed by the rival phases.

##### Charge 0

VASP printed this energy after each step of the relaxation, in eV, and then these last iterations.

```
   1 F= -.14102636E+04 E0= -.14102631E+04  d E =-.116498E-02  mag=     1.0000
   1 F= -.14108332E+04 E0= -.14108327E+04  d E =-.141083E+04  mag=     1.0000
   2 F= -.14107372E+04 E0= -.14107371E+04  d E =-.141074E+04  mag=     1.0000
   3 F= -.14110262E+04 E0= -.14110260E+04  d E =-.141103E+04  mag=     1.0000
   4 F= -.14110948E+04 E0= -.14110948E+04  d E =-.141109E+04  mag=     1.0000
   5 F= -.14111993E+04 E0= -.14111993E+04  d E =-.141120E+04  mag=     1.0000
   6 F= -.14113655E+04 E0= -.14113655E+04  d E =-.141137E+04  mag=     1.0000
   7 F= -.14114291E+04 E0= -.14114291E+04  d E =-.141143E+04  mag=     1.0000
   8 F= -.14114725E+04 E0= -.14114725E+04  d E =-.141147E+04  mag=     1.0000
   9 F= -.14115076E+04 E0= -.14115076E+04  d E =-.141151E+04  mag=     1.0000
  10 F= -.14115366E+04 E0= -.14115366E+04  d E =-.141154E+04  mag=     1.0000
  11 F= -.14115537E+04 E0= -.14115537E+04  d E =-.141155E+04  mag=     1.0000
  12 F= -.14115650E+04 E0= -.14115650E+04  d E =-.141157E+04  mag=     1.0000
  13 F= -.14115713E+04 E0= -.14115713E+04  d E =-.141157E+04  mag=     1.0000
  14 F= -.14115348E+04 E0= -.14115348E+04  d E =-.141153E+04  mag=     1.0000
  15 F= -.14115758E+04 E0= -.14115758E+04  d E =-.141158E+04  mag=     1.0000
  16 F= -.14115666E+04 E0= -.14115666E+04  d E =-.141157E+04  mag=     1.0000
  17 F= -.14115791E+04 E0= -.14115791E+04  d E =-.141158E+04  mag=     1.0000
  18 F= -.14115799E+04 E0= -.14115799E+04  d E =-.141158E+04  mag=     1.0000
  19 F= -.14111231E+04 E0= -.14111231E+04  d E =-.141112E+04  mag=     1.0000
  20 F= -.14115752E+04 E0= -.14115752E+04  d E =-.141158E+04  mag=     1.0000
  21 F= -.14115651E+04 E0= -.14115651E+04  d E =-.141157E+04  mag=     1.0000
  22 F= -.14115702E+04 E0= -.14115702E+04  d E =-.141157E+04  mag=     1.0000
   1 F= -.14115721E+04 E0= -.14115721E+04  d E =-.187705E-18  mag=     1.0000

       N       E                     dE             d eps       ncg     rms          rms(c)
DAV:   1    -0.141157210633E+04   -0.14116E+04   -0.41427E-05   560   0.973E-03    0.657E-03
DAV:   2    -0.141157210751E+04   -0.11714E-05   -0.12625E-05   560   0.563E-03    0.400E-03
DAV:   3    -0.141157210776E+04   -0.25578E-06   -0.52939E-06   560   0.332E-03
   1 F= -.14115721E+04 E0= -.14115721E+04  d E =-.187705E-18  mag=     1.0000

  free  energy   TOTEN  =     -1411.57210776 eV
  energy  without entropy=    -1411.57210776  energy(sigma->0) =    -1411.57210776
```

It has 1 electron more than the nominal charges would give. It started from PET-MAD's structure, with the bonds round one or two ions bent to hold the extra charge, slightly shaken. In 24 steps F fell by 1.31 eV, E0 ended at −1411.5721 eV, and the largest force ended at 0.244 eV/Å. The cell's moment is 1.00 μB. The relaxation and the second sampling of k took 76 min of wall time on 16 CPU cores.

Its atoms are F 1 to 12, S 13 to 60, Zr 61, Sb 62 to 72 and W 73 to 84. These are the relaxed atoms nearest to the defect, and any others that moved far or hold much spin, with the moments that VASP found in their spheres.

| Atom | From the defect (Å) | Offset x, y, z (Å) | Moved (Å) | Moment (μB) |
|---|---|---|---|---|
| Zr61 (the defect's) | 0.00 | 0.00 0.00 0.00 | 0.60 | 0.00 |
| F8 | 1.92 | −0.02 1.69 0.91 | 0.92 | 0.00 |
| F7 | 1.95 | 1.40 0.46 −1.28 | 0.20 | 0.00 |
| F3 | 1.96 | −1.33 0.55 −1.33 | 0.27 | 0.00 |
| F6 | 2.09 | −1.36 −1.58 0.10 | 0.35 | 0.00 |
| F10 | 2.10 | 1.33 −1.60 0.22 | 0.30 | 0.00 |
| S13 | 3.08 | −0.34 −0.82 2.95 | 0.67 | 0.00 |
| S52 | 3.54 | 2.78 0.89 2.01 | 0.05 | 0.00 |
| S20 | 3.60 | 0.18 −2.21 −2.83 | 0.10 | 0.00 |
| S28 | 3.64 | −2.88 0.99 1.99 | 0.16 | 0.00 |
| Sb72 | 3.73 | 3.00 −1.79 −1.31 | 0.22 | 0.00 |
| Sb66 | 3.83 | −3.10 −1.77 −1.39 | 0.44 | 0.00 |
| S53 | 4.05 | 0.12 3.35 −2.28 | 0.24 | 0.02 |
| S16 | 4.10 | −2.46 −0.54 3.24 | 0.23 | 0.00 |
| S19 | 4.43 | −0.11 −2.78 3.45 | 0.45 | 0.00 |
| Sb65 | 6.32 | 0.37 4.48 −4.45 | 0.61 | 0.33 |
| S44 | 6.42 | 5.48 −2.32 −2.39 | 0.44 | 0.02 |
| S27 | 6.93 | 5.38 −1.24 −4.20 | 0.45 | 0.00 |

VASP's levels round the last filled one were these, in eV.

```
 spin component 1
 k-point     1 :       0.1880    0.1870   -0.4580
  band No.  band energies     occupation
    251       3.1910      1.00000
    252       3.3118      1.00000
    253       3.3661      1.00000
    254       3.4440      1.00000
    255       3.5439      1.00000
    256       4.5475      1.00000
    257       5.6762      0.00000
    258       5.6937      0.00000
    259       5.7147      0.00000
    260       5.7541      0.00000
    261       5.7789      0.00000
    262       5.8271      0.00000
 spin component 2
 k-point     1 :       0.1880    0.1870   -0.4580
  band No.  band energies     occupation
    250       3.1662      1.00000
    251       3.1985      1.00000
    252       3.3294      1.00000
    253       3.3814      1.00000
    254       3.4551      1.00000
    255       3.5610      1.00000
    256       5.5251      0.00000
    257       5.6929      0.00000
    258       5.7005      0.00000
    259       5.7329      0.00000
    260       5.7648      0.00000
    261       5.8254      0.00000
```

The mean potential at the atoms differs from the perfect cell's so that +0.024 eV is added to each, and the perfect cell's highest filled level, 3.543 eV, is taken away. The shares are from VASP's projections on the atoms.

| Spin | Band | Level (eV) | Filling | Atoms spanned | Largest shares |
|---|---|---|---|---|---|
| up | 256 | 1.03 | 1.00 | 3.3 | Sb65 53%, S53 10%, S18 7% |
| up | 257 | 2.16 | 0.00 | 43.4 | W80 5%, W78 5%, W77 4% |
| down | 255 | 0.04 | 1.00 | 11.9 | S30 20%, S51 16%, S39 8% |
| down | 256 | 2.01 | 0.00 | 12.6 | Sb65 25%, W73 5%, W84 5% |

The extra carrier sits on Sb65, 6.3 Å away, so this state is a polaron at a distance from the defect, and a nearer ion might bind it more strongly.

E_defect − E_perfect = −1411.5721 − (−1409.9047) = −1.667 eV.

With the second sampling of k the same atoms gave this.

```
   1 F= -.14115693E+04 E0= -.14115693E+04  d E =-.492755E-32  mag=     1.0000
```

There the difference is −1411.5693 − (−1409.8923) = −1.677 eV. The error bar is √(0.010² + 0.014²), which is rounded to 0.02 eV.

Against the pure elements, with E_F = 0, E_f = −1.667 + (−25.543) − (−22.533) = −4.68 ± 0.02 eV. It becomes −4.68 + (−0.71) − (−8.20) = 2.81 eV when fixed by the rival phases.

##### Charge −1

VASP printed this energy after each step of the relaxation, in eV, and then these last iterations.

```
   1 F= -.14060489E+04 E0= -.14060489E+04  d E =-.499743E-11
   1 F= -.14061540E+04 E0= -.14061540E+04  d E =-.140615E+04
   2 F= -.14062117E+04 E0= -.14062117E+04  d E =-.140621E+04
   3 F= -.14062820E+04 E0= -.14062820E+04  d E =-.140628E+04
   4 F= -.14063241E+04 E0= -.14063241E+04  d E =-.140632E+04
   5 F= -.14063633E+04 E0= -.14063633E+04  d E =-.140636E+04
   6 F= -.14064061E+04 E0= -.14064061E+04  d E =-.140641E+04
   7 F= -.14064846E+04 E0= -.14064846E+04  d E =-.140648E+04
   8 F= -.14065299E+04 E0= -.14065299E+04  d E =-.140653E+04
   9 F= -.14065793E+04 E0= -.14065793E+04  d E =-.140658E+04
  10 F= -.14067174E+04 E0= -.14067174E+04  d E =-.140672E+04
  11 F= -.14068150E+04 E0= -.14068150E+04  d E =-.140681E+04
  12 F= -.14068807E+04 E0= -.14068807E+04  d E =-.140688E+04
  13 F= -.14069329E+04 E0= -.14069329E+04  d E =-.140693E+04
  14 F= -.14069901E+04 E0= -.14069901E+04  d E =-.140699E+04
  15 F= -.14070325E+04 E0= -.14070325E+04  d E =-.140703E+04
  16 F= -.14070684E+04 E0= -.14070684E+04  d E =-.140707E+04
  17 F= -.14071023E+04 E0= -.14071023E+04  d E =-.140710E+04
  18 F= -.14071287E+04 E0= -.14071287E+04  d E =-.140713E+04
  19 F= -.14071577E+04 E0= -.14071577E+04  d E =-.140716E+04
  20 F= -.14071832E+04 E0= -.14071832E+04  d E =-.140718E+04
  21 F= -.14071955E+04 E0= -.14071955E+04  d E =-.140720E+04
  22 F= -.14072139E+04 E0= -.14072139E+04  d E =-.140721E+04
  23 F= -.14072262E+04 E0= -.14072262E+04  d E =-.140723E+04
  24 F= -.14072329E+04 E0= -.14072329E+04  d E =-.140723E+04
  25 F= -.14072373E+04 E0= -.14072373E+04  d E =-.140724E+04
  26 F= -.14072423E+04 E0= -.14072423E+04  d E =-.140724E+04
  27 F= -.14072459E+04 E0= -.14072459E+04  d E =-.140725E+04
  28 F= -.14072496E+04 E0= -.14072496E+04  d E =-.140725E+04
  29 F= -.14072544E+04 E0= -.14072544E+04  d E =-.140725E+04
  30 F= -.14072591E+04 E0= -.14072591E+04  d E =-.140726E+04
  31 F= -.14072653E+04 E0= -.14072653E+04  d E =-.140727E+04
  32 F= -.14072765E+04 E0= -.14072765E+04  d E =-.140728E+04
  33 F= -.14072227E+04 E0= -.14072227E+04  d E =-.140722E+04
  34 F= -.14072861E+04 E0= -.14072861E+04  d E =-.140729E+04
  35 F= -.14073007E+04 E0= -.14073007E+04  d E =-.140730E+04
  36 F= -.14071999E+04 E0= -.14071999E+04  d E =-.140720E+04
  37 F= -.14073149E+04 E0= -.14073149E+04  d E =-.140731E+04
  38 F= -.14073323E+04 E0= -.14073323E+04  d E =-.140733E+04
  39 F= -.14073311E+04 E0= -.14073311E+04  d E =-.140733E+04
  40 F= -.14073442E+04 E0= -.14073442E+04  d E =-.140734E+04
  41 F= -.14073565E+04 E0= -.14073565E+04  d E =-.140736E+04
  42 F= -.14073501E+04 E0= -.14073501E+04  d E =-.140735E+04
  43 F= -.14073624E+04 E0= -.14073624E+04  d E =-.140736E+04
   1 F= -.14073646E+04 E0= -.14073646E+04  d E =-.241089E-12
   1 F= -.14072471E+04 E0= -.14072471E+04  d E =-.110607E-12
   1 F= -.14073670E+04 E0= -.14073670E+04  d E =-.153109E-14

       N       E                     dE             d eps       ncg     rms          rms(c)
...
DAV:   7    -0.140737560424E+04    0.43120E-01   -0.26741E-01   648   0.139E+00    0.160E+00
DAV:   8    -0.140737113102E+04    0.44732E-02   -0.12524E-01   624   0.731E-01    0.667E-01
DAV:   9    -0.140736660150E+04    0.45295E-02   -0.30007E-02   760   0.564E-01    0.363E-01
DAV:  10    -0.140736740174E+04   -0.80024E-03   -0.12130E-02   584   0.228E-01    0.292E-01
DAV:  11    -0.140736705163E+04    0.35011E-03   -0.20034E-03   720   0.134E-01    0.125E-01
DAV:  12    -0.140736703316E+04    0.18469E-04   -0.14611E-03   480   0.961E-02
   1 F= -.14073670E+04 E0= -.14073670E+04  d E =-.153109E-14

  free  energy   TOTEN  =     -1407.36703316 eV
  energy  without entropy=    -1407.36703316  energy(sigma->0) =    -1407.36703316
```

It has 2 electrons more than the nominal charges would give. It started from the neutral state's atoms. In 47 steps F fell by 1.32 eV, E0 ended at −1407.3670 eV, and the largest force ended at 0.125 eV/Å. Its electrons are even in number, and this run had no unpaired spins. The relaxation and the second sampling of k took 62 min of wall time on 16 CPU cores.

Its atoms are F 1 to 12, S 13 to 60, Zr 61, Sb 62 to 72 and W 73 to 84. These are the relaxed atoms nearest to the defect, and any others that moved far.

| Atom | From the defect (Å) | Offset x, y, z (Å) | Moved (Å) |
|---|---|---|---|
| Zr61 (the defect's) | 0.00 | 0.00 0.00 0.00 | 0.55 |
| F8 | 1.93 | −0.18 1.74 0.81 | 0.92 |
| F7 | 1.95 | 1.39 0.47 −1.29 | 0.13 |
| F10 | 1.98 | 1.15 −1.53 0.51 | 0.58 |
| F3 | 2.00 | −1.29 0.46 −1.45 | 0.30 |
| F6 | 2.12 | −1.44 −1.55 0.07 | 0.36 |
| S13 | 3.11 | −0.55 −0.69 2.98 | 0.58 |
| S52 | 3.39 | 2.64 1.00 1.87 | 0.13 |
| S20 | 3.69 | 0.19 −2.38 −2.82 | 0.16 |
| S28 | 3.78 | −3.05 1.16 1.90 | 0.38 |
| Sb66 | 3.80 | −3.04 −1.78 −1.40 | 0.34 |
| Sb72 | 3.93 | 3.09 −1.71 −1.74 | 0.54 |
| S53 | 4.06 | 0.12 3.34 −2.30 | 0.27 |
| S16 | 4.21 | −2.63 −0.27 3.27 | 0.27 |
| S19 | 4.33 | −0.40 −2.68 3.38 | 0.40 |
| Sb62 | 4.87 | 3.16 2.72 −2.51 | 0.38 |
| F11 | 4.87 | 2.72 −3.66 −1.72 | 0.48 |
| F12 | 4.89 | 4.32 −2.22 0.49 | 0.51 |
| S30 | 5.00 | −2.00 −0.64 −4.54 | 0.30 |
| S15 | 5.31 | 2.85 1.08 −4.35 | 0.76 |
| S54 | 5.45 | 3.40 −0.90 −4.16 | 0.63 |
| Sb70 | 5.50 | −2.95 3.37 3.20 | 0.35 |
| S38 | 5.53 | 2.65 −4.70 1.23 | 0.32 |
| Sb69 | 5.57 | −0.39 5.40 1.31 | 0.49 |

VASP's levels round the last filled one were these, in eV.

```
 k-point     1 :       0.1880    0.1870   -0.4580
  band No.  band energies     occupation
    251       3.2169      2.00000
    252       3.2731      2.00000
    253       3.3467      2.00000
    254       3.4195      2.00000
    255       3.5299      2.00000
    256       3.9927      2.00000
    257       5.5137      0.00000
    258       5.5488      0.00000
    259       5.5729      0.00000
    260       5.5919      0.00000
    261       5.6271      0.00000
    262       5.6422      0.00000
```

The mean potential at the atoms differs from the perfect cell's so that +0.013 eV is added to each, and the perfect cell's highest filled level, 3.543 eV, is taken away. The shares are from VASP's projections on the atoms.

| Band | Level (eV) | Filling | Atoms spanned | Largest shares |
|---|---|---|---|---|
| 256 | 0.46 | 1.00 | 3.9 | S15 35%, S54 35%, S27 6% |
| 257 | 1.98 | 0.00 | 22.5 | W77 11%, W76 7%, W82 7% |
| 258 | 2.02 | 0.00 | 19 | W76 11%, W80 9%, W81 9% |
| 259 | 2.04 | 0.00 | 23.2 | W75 8%, W84 8%, W74 7% |

VASP's potentials at the atoms were these, in eV.

```
       1 -80.4408       2 -80.2737       3 -80.0228       4 -80.2550       5 -80.0219
       6 -80.8024       7 -80.1166       8 -79.9367       9 -80.4898      10 -79.6792
      11 -79.6648      12 -79.5560      13 -91.6459      14 -90.0990      15 -90.2742
      16 -91.5597      17 -90.2021      18 -90.0755      19 -90.7255      20 -90.9575
      21 -91.1475      22 -91.1341      23 -91.1324      24 -91.1358      25 -91.1202
      26 -91.1131      27 -90.6041      28 -91.2603      29 -90.1290      30 -91.1963
      31 -91.1344      32 -91.1211      33 -91.1118      34 -91.1988      35 -91.1291
      36 -91.1189      37 -91.3192      38 -90.2287      39 -90.5601      40 -91.3721
      41 -89.6846      42 -90.1298      43 -90.6598      44 -90.8901      45 -91.1728
      46 -91.1241      47 -91.1075      48 -91.1505      49 -91.1242      50 -91.1094
      51 -91.2803      52 -90.9905      53 -90.0909      54 -90.1063      55 -91.1275
      56 -91.1067      57 -91.0927      58 -91.1518      59 -91.1135      60 -91.1135
      61 -86.0621      62 -94.1614      63 -94.2817      64 -94.1491      65 -94.1435
      66 -95.0161      67 -95.1211      68 -94.2205      69 -94.2950      70 -94.3785
      71 -94.3381      72 -94.4439      73 -48.0211      74 -48.0380      75 -48.0202
      76 -48.0539      77 -48.0294      78 -48.0398      79 -48.0184      80 -48.0276
      81 -48.0223      82 -48.0288      83 -48.0121      84 -48.0342
```

The point-charge model gives +0.100 eV for the images. Beyond 5.45 Å the 52 far atoms' potentials differ from the model's by −0.002 V, with a scatter of 0.168 V. So E_corr = 0.100 − (−1)(−0.002) = +0.098 eV.

E_defect − E_perfect = −1407.3670 − (−1409.9047) = 2.538 eV.

With the second sampling of k the same atoms gave this.

```
   1 F= -.14073477E+04 E0= -.14073477E+04  d E =-.410024E-16
```

There the difference is −1407.3477 − (−1409.8923) = 2.545 eV. The error bar is √(0.007² + 0.168² + 0.005²), which is rounded to 0.17 eV.

Against the pure elements, with E_F = 0, E_f = 2.538 + (0.098) + (−25.543) − (−22.533) + (−1)(3.355) = −3.73 ± 0.17 eV. It becomes −3.73 + (−0.71) − (−8.20) = 3.76 eV when fixed by the rival phases.

##### Its transition levels

Its lowest states cross where E_F = (−3.73 − (−6.36))/2 = 1.31 eV, from +1 to −1.

#### The O-on-F substitute, on site F6

##### Charge 0

VASP printed this energy after each step of the relaxation, in eV, and then these last iterations.

```
   1 F= -.14101618E+04 E0= -.14101583E+04  d E =-.705599E-02  mag=     1.0000
   1 F= -.14105595E+04 E0= -.14105585E+04  d E =-.141056E+04  mag=     1.0000
   2 F= -.14105720E+04 E0= -.14105712E+04  d E =-.141057E+04  mag=     1.0000
   3 F= -.14106381E+04 E0= -.14106367E+04  d E =-.141064E+04  mag=     1.0000
   4 F= -.14106272E+04 E0= -.14106251E+04  d E =-.141063E+04  mag=     1.0000
   5 F= -.14106435E+04 E0= -.14106412E+04  d E =-.141064E+04  mag=     1.0000
   6 F= -.14102759E+04 E0= -.14102718E+04  d E =-.141028E+04  mag=     1.0000
   7 F= -.14106413E+04 E0= -.14106386E+04  d E =-.141064E+04  mag=     1.0000
   8 F= -.14106364E+04 E0= -.14106339E+04  d E =-.141064E+04  mag=     1.0000
   9 F= -.14105996E+04 E0= -.14105970E+04  d E =-.141060E+04  mag=     1.0000
  10 F= -.14106442E+04 E0= -.14106417E+04  d E =-.141064E+04  mag=     1.0000
  11 F= -.14106540E+04 E0= -.14106515E+04  d E =-.141065E+04  mag=     1.0000
  12 F= -.14106498E+04 E0= -.14106475E+04  d E =-.141065E+04  mag=     1.0000
  13 F= -.14106545E+04 E0= -.14106526E+04  d E =-.141065E+04  mag=     1.0000
  14 F= -.14105373E+04 E0= -.14105366E+04  d E =-.141054E+04  mag=     1.0000
  15 F= -.14106562E+04 E0= -.14106546E+04  d E =-.141066E+04  mag=     1.0000
  16 F= -.14106595E+04 E0= -.14106577E+04  d E =-.141066E+04  mag=     1.0000
  17 F= -.14104791E+04 E0= -.14104761E+04  d E =-.141048E+04  mag=     1.0000
  18 F= -.14106601E+04 E0= -.14106577E+04  d E =-.141066E+04  mag=     1.0000
  19 F= -.14106585E+04 E0= -.14106566E+04  d E =-.141066E+04  mag=     1.0000
  20 F= -.14106596E+04 E0= -.14106582E+04  d E =-.141066E+04  mag=     1.0000
   1 F= -.14106624E+04 E0= -.14106611E+04  d E =-.273341E-02  mag=     1.0000
   1 F= -.14102672E+04 E0= -.14102672E+04  d E =-.295433E-06  mag=     1.0000
   1 F= -.14105533E+04 E0= -.14105530E+04  d E =-.425410E-03  mag=     1.0000
   1 F= -.14100781E+04 E0= -.14100781E+04  d E =-.167606E-07  mag=     1.0000
   1 F= -.14100781E+04 E0= -.14100781E+04  d E =-.324372E-07  mag=     1.0000
   1 F= -.14102615E+04 E0= -.14102615E+04  d E =-.141026E+04  mag=     1.0000
   2 F= -.14105753E+04 E0= -.14105753E+04  d E =-.141058E+04  mag=     1.0000
   3 F= -.14106109E+04 E0= -.14106109E+04  d E =-.141061E+04  mag=     1.0000
   4 F= -.14106466E+04 E0= -.14106466E+04  d E =-.141065E+04  mag=     1.0000
   5 F= -.14106587E+04 E0= -.14106587E+04  d E =-.141066E+04  mag=     1.0000
   6 F= -.14106688E+04 E0= -.14106688E+04  d E =-.141067E+04  mag=     1.0000
   7 F= -.14106697E+04 E0= -.14106696E+04  d E =-.141067E+04  mag=     1.0000
   8 F= -.14106738E+04 E0= -.14106737E+04  d E =-.141067E+04  mag=     1.0000
   9 F= -.14106798E+04 E0= -.14106798E+04  d E =-.141068E+04  mag=     1.0000
  10 F= -.14106875E+04 E0= -.14106875E+04  d E =-.141069E+04  mag=     1.0000
  11 F= -.14106737E+04 E0= -.14106737E+04  d E =-.141067E+04  mag=     1.0000
  12 F= -.14106896E+04 E0= -.14106896E+04  d E =-.141069E+04  mag=     1.0000
  13 F= -.14105523E+04 E0= -.14105522E+04  d E =-.141055E+04  mag=     1.0000
  14 F= -.14106906E+04 E0= -.14106906E+04  d E =-.141069E+04  mag=     1.0000
  15 F= -.14106573E+04 E0= -.14106573E+04  d E =-.141066E+04  mag=     1.0000
  16 F= -.14106901E+04 E0= -.14106901E+04  d E =-.141069E+04  mag=     1.0000
  17 F= -.14106916E+04 E0= -.14106916E+04  d E =-.141069E+04  mag=     1.0000
   1 F= -.14106919E+04 E0= -.14106919E+04  d E =-.244182E-04  mag=     1.0000

       N       E                     dE             d eps       ncg     rms          rms(c)
DAV:   1    -0.141069191205E+04   -0.14107E+04   -0.14695E-04   576   0.174E-02    0.243E-02
DAV:   2    -0.141069191547E+04   -0.34274E-05   -0.31500E-05   576   0.102E-02    0.178E-02
DAV:   3    -0.141069191549E+04   -0.16058E-07   -0.10478E-05   576   0.556E-03
   1 F= -.14106919E+04 E0= -.14106919E+04  d E =-.244182E-04  mag=     1.0000

  free  energy   TOTEN  =     -1410.69191549 eV
  energy  without entropy=    -1410.69189107  energy(sigma->0) =    -1410.69190328
```

It has 1 hole more than the nominal charges would give. It started from PET-MAD's structure, with the bonds round one or two ions bent to hold the extra charge, slightly shaken. In 44 steps F fell by 0.53 eV, E0 ended at −1410.6919 eV, and the largest force ended at 0.035 eV/Å. The cell's moment is 1.00 μB. The last 19 of those steps, a run of their own, and the second sampling of k took 74 min of wall time on 16 CPU cores.

Its atoms are O 1, F 2 to 12, S 13 to 60, Sb 61 to 72 and W 73 to 84. These are the relaxed atoms nearest to the defect, and any others that moved far or hold much spin, with the moments that VASP found in their spheres.

| Atom | From the defect (Å) | Offset x, y, z (Å) | Moved (Å) | Moment (μB) |
|---|---|---|---|---|
| O1 (the defect's) | 0.00 | 0.00 0.00 0.00 | 0.35 | 0.00 |
| Sb66 | 1.96 | −1.31 0.27 −1.44 | 0.27 | 0.00 |
| Sb63 | 2.02 | 0.79 −1.70 0.75 | 0.76 | 0.00 |
| F5 | 2.78 | −2.76 0.32 −0.11 | 0.13 | 0.00 |
| F6 | 2.79 | −1.53 −1.68 −1.62 | 0.13 | 0.00 |
| F10 | 2.82 | 2.79 0.36 −0.25 | 0.07 | 0.00 |
| F4 | 2.97 | 0.09 2.61 −1.41 | 0.17 | 0.00 |
| Sb61 | 3.02 | 1.39 2.68 0.05 | 0.15 | 0.00 |
| S19 | 3.31 | 0.74 −0.82 3.12 | 0.19 | 0.00 |
| S14 | 3.32 | −1.48 −2.83 0.90 | 0.16 | 0.01 |
| S13 | 3.44 | 0.59 1.21 3.17 | 0.16 | 0.00 |
| S20 | 3.61 | 1.43 −0.10 −3.31 | 0.05 | 0.00 |
| S16 | 3.75 | −1.42 1.75 3.00 | 0.17 | 0.00 |
| S28 | 3.77 | −1.50 3.13 1.48 | 0.08 | 0.00 |
| S40 | 5.31 | 4.21 1.60 2.81 | 0.15 | 0.10 |
| S37 | 5.68 | −4.75 1.14 2.90 | 0.20 | 0.15 |

VASP's levels round the last filled one were these, in eV.

```
 spin component 1
 k-point     1 :       0.1880    0.1870   -0.4580
  band No.  band energies     occupation
    247       3.1866      1.00000
    248       3.2351      1.00000
    249       3.4185      1.00000
    250       3.4344      1.00000
    251       3.5224      1.00000
    252       3.5304      1.00000
    253       5.6818      0.00000
    254       5.7094      0.00000
    255       5.7234      0.00000
    256       5.7578      0.00000
    257       5.8059      0.00000
    258       5.8278      0.00000
 spin component 2
 k-point     1 :       0.1880    0.1870   -0.4580
  band No.  band energies     occupation
    246       3.1295      1.00000
    247       3.2126      1.00000
    248       3.4034      1.00000
    249       3.4421      1.00000
    250       3.5234      1.00000
    251       3.5692      0.99977
    252       3.6683      0.00023
    253       5.6907      0.00000
    254       5.7152      0.00000
    255       5.7285      0.00000
    256       5.7634      0.00000
    257       5.8139      0.00000
```

The mean potential at the atoms differs from the perfect cell's so that +0.004 eV is added to each, and the perfect cell's highest filled level, 3.543 eV, is taken away. The shares are from VASP's projections on the atoms.

| Spin | Band | Level (eV) | Filling | Atoms spanned | Largest shares |
|---|---|---|---|---|---|
| up | 252 | −0.01 | 1.00 | 20 | S54 14%, S27 12%, S15 5% |
| up | 253 | 2.14 | 0.00 | 32.3 | W76 6%, W80 6%, W78 5% |
| down | 251 | 0.03 | 1.00 | 12.9 | S30 20%, S51 16%, Sb68 6% |
| down | 252 | 0.13 | 0.00 | 11.1 | S37 21%, S40 15%, S43 10% |

E_defect − E_perfect = −1410.6919 − (−1409.9047) = −0.787 eV.

With the second sampling of k the same atoms gave this.

```
   1 F= -.14106776E+04 E0= -.14106776E+04  d E =-.356673E-04  mag=     1.0000
```

There the difference is −1410.6776 − (−1409.8923) = −0.785 eV. The error bar is √(0.002² + 0.002²), which is rounded to 0.01 eV.

Against the pure elements, with E_F = 0, E_f = −0.787 + (−2.857) − (−5.676) = 2.03 ± 0.01 eV. It becomes 2.03 + (−3.02) − (−2.18) = 1.20 eV when fixed by the rival phases.

##### Charge −1

VASP printed this energy after each step of the relaxation, in eV, and then these last iterations.

```
   1 F= -.14056940E+04 E0= -.14056940E+04  d E =-.376970E-13
   1 F= -.14065527E+04 E0= -.14065527E+04  d E =-.140655E+04
   2 F= -.14066454E+04 E0= -.14066454E+04  d E =-.140665E+04
   3 F= -.14067342E+04 E0= -.14067342E+04  d E =-.140673E+04
   4 F= -.14067936E+04 E0= -.14067936E+04  d E =-.140679E+04
   5 F= -.14068606E+04 E0= -.14068606E+04  d E =-.140686E+04
   6 F= -.14068817E+04 E0= -.14068817E+04  d E =-.140688E+04
   7 F= -.14069211E+04 E0= -.14069211E+04  d E =-.140692E+04
   8 F= -.14069663E+04 E0= -.14069663E+04  d E =-.140697E+04
   9 F= -.14069937E+04 E0= -.14069937E+04  d E =-.140699E+04
  10 F= -.14070100E+04 E0= -.14070100E+04  d E =-.140701E+04
  11 F= -.14070193E+04 E0= -.14070193E+04  d E =-.140702E+04
  12 F= -.14070267E+04 E0= -.14070267E+04  d E =-.140703E+04
  13 F= -.14070317E+04 E0= -.14070317E+04  d E =-.140703E+04
  14 F= -.14070345E+04 E0= -.14070345E+04  d E =-.140703E+04
  15 F= -.14070366E+04 E0= -.14070366E+04  d E =-.140704E+04
  16 F= -.14070373E+04 E0= -.14070373E+04  d E =-.140704E+04
  17 F= -.14070383E+04 E0= -.14070383E+04  d E =-.140704E+04
   1 F= -.14070386E+04 E0= -.14070386E+04  d E =-.993896E-37
   1 F= -.14069114E+04 E0= -.14069114E+04  d E =-.483954E-30
   1 F= -.14070386E+04 E0= -.14070386E+04  d E =-.190667E-36

       N       E                     dE             d eps       ncg     rms          rms(c)
...
DAV:   7    -0.140706137635E+04    0.12097E-01   -0.31590E-01   600   0.112E+00    0.128E+00
DAV:   8    -0.140703754148E+04    0.23835E-01   -0.12458E-01   720   0.103E+00    0.785E-01
DAV:   9    -0.140703868546E+04   -0.11440E-02   -0.38754E-02   576   0.400E-01    0.628E-01
DAV:  10    -0.140703860304E+04    0.82419E-04   -0.24435E-03   648   0.124E-01    0.421E-01
DAV:  11    -0.140703857963E+04    0.23404E-04   -0.28459E-03   568   0.152E-01    0.235E-01
DAV:  12    -0.140703856617E+04    0.13462E-04   -0.77065E-04   432   0.645E-02
   1 F= -.14070386E+04 E0= -.14070386E+04  d E =-.190667E-36

  free  energy   TOTEN  =     -1407.03856617 eV
  energy  without entropy=    -1407.03856617  energy(sigma->0) =    -1407.03856617
```

At this charge every ion could keep its nominal one. It started from the perfect crystal's positions, slightly shaken. In 21 steps F fell by 1.34 eV, E0 ended at −1407.0386 eV, and the largest force ended at 0.036 eV/Å. Its electrons are even in number, and this run had no unpaired spins. The relaxation and the second sampling of k took 27 min of wall time on 16 CPU cores.

Its atoms are O 1, F 2 to 12, S 13 to 60, Sb 61 to 72 and W 73 to 84. These are the relaxed atoms nearest to the defect, and any others that moved far.

| Atom | From the defect (Å) | Offset x, y, z (Å) | Moved (Å) |
|---|---|---|---|
| O1 (the defect's) | 0.00 | 0.00 0.00 0.00 | 0.38 |
| Sb66 | 1.95 | −1.32 0.28 −1.41 | 0.30 |
| Sb63 | 2.05 | 0.75 −1.72 0.83 | 0.69 |
| F5 | 2.79 | −2.77 0.29 −0.09 | 0.14 |
| F6 | 2.80 | −1.52 −1.66 −1.67 | 0.09 |
| F10 | 2.83 | 2.81 0.33 −0.18 | 0.12 |
| Sb61 | 2.95 | 1.34 2.63 0.04 | 0.11 |
| F4 | 3.01 | −0.01 2.66 −1.41 | 0.12 |
| S14 | 3.27 | −1.57 −2.71 0.92 | 0.16 |
| S19 | 3.33 | 0.70 −0.77 3.17 | 0.16 |
| S13 | 3.47 | 0.52 1.26 3.19 | 0.16 |
| S20 | 3.57 | 1.41 −0.12 −3.28 | 0.09 |
| S16 | 3.81 | −1.50 1.76 3.02 | 0.17 |
| S28 | 3.85 | −1.57 3.17 1.52 | 0.09 |

VASP's levels round the last filled one were these, in eV.

```
 k-point     1 :       0.1880    0.1870   -0.4580
  band No.  band energies     occupation
    247       3.2733      2.00000
    248       3.3892      2.00000
    249       3.3968      2.00000
    250       3.4505      2.00000
    251       3.5829      2.00000
    252       3.6415      2.00000
    253       5.6069      0.00000
    254       5.6168      0.00000
    255       5.6213      0.00000
    256       5.6457      0.00000
    257       5.6952      0.00000
    258       5.7036      0.00000
```

The mean potential at the atoms differs from the perfect cell's so that −0.002 eV is added to each, and the perfect cell's highest filled level, 3.543 eV, is taken away. The shares are from VASP's projections on the atoms.

| Band | Level (eV) | Filling | Atoms spanned | Largest shares |
|---|---|---|---|---|
| 252 | 0.10 | 1.00 | 10.1 | S37 21%, S40 15%, S43 11% |
| 253 | 2.06 | 0.00 | 26.1 | W76 8%, W82 8%, W78 6% |

VASP's potentials at the atoms were these, in eV.

```
       1 -74.6980       2 -80.0218       3 -79.8353       4 -80.1940       5 -79.9625
       6 -80.0242       7 -80.2005       8 -80.0357       9 -80.1019      10 -80.2361
      11 -80.0954      12 -80.2377      13 -91.1979      14 -90.0199      15 -90.7344
      16 -91.2629      17 -89.2213      18 -90.3499      19 -90.5132      20 -91.2628
      21 -91.0794      22 -91.0515      23 -91.0537      24 -91.0884      25 -91.0519
      26 -91.0588      27 -91.4799      28 -90.9343      29 -90.3575      30 -91.3858
      31 -91.0524      32 -91.0392      33 -91.0621      34 -91.1110      35 -91.0463
      36 -91.0831      37 -91.1894      38 -89.7863      39 -90.7428      40 -91.2974
      41 -89.8005      42 -90.3775      43 -90.4568      44 -91.1881      45 -91.0499
      46 -91.0484      47 -91.0596      48 -91.0843      49 -91.0434      50 -91.0604
      51 -91.4943      52 -91.0751      53 -90.3275      54 -91.4187      55 -91.0504
      56 -91.0391      57 -91.0574      58 -91.1167      59 -91.0434      60 -91.0773
      61 -94.8913      62 -94.4297      63 -94.0870      64 -94.1484      65 -94.4606
      66 -94.4515      67 -94.7334      68 -94.4206      69 -93.9308      70 -93.8982
      71 -94.4816      72 -94.9362      73 -47.9463      74 -47.9640      75 -47.9464
      76 -47.9741      77 -47.9533      78 -47.9733      79 -47.9452      80 -47.9633
      81 -47.9562      82 -47.9738      83 -47.9535      84 -47.9695
```

The point-charge model gives +0.100 eV for the images. Beyond 5.45 Å the 50 far atoms' potentials differ from the model's by −0.047 V, with a scatter of 0.096 V. So E_corr = 0.100 − (−1)(−0.047) = +0.053 eV.

E_defect − E_perfect = −1407.0386 − (−1409.9047) = 2.866 eV.

With the second sampling of k the same atoms gave this.

```
   1 F= -.14070251E+04 E0= -.14070251E+04  d E =-.507784E-19
```

There the difference is −1407.0251 − (−1409.8923) = 2.867 eV. The error bar is √(0.001² + 0.096² + 0.000²), which is rounded to 0.10 eV.

Against the pure elements, with E_F = 0, E_f = 2.866 + (0.053) + (−2.857) − (−5.676) + (−1)(3.355) = 2.38 ± 0.10 eV. It becomes 2.38 + (−3.02) − (−2.18) = 1.55 eV when fixed by the rival phases.

##### Its transition levels

Its lowest states cross where E_F = (2.38 − (2.03))/1 = 0.35 eV, from 0 to −1.

#### The P-on-S substitute, on site S1

##### Charge +1, started with one Sb oxidised by two

VASP printed this energy after each step of the relaxation, in eV, and then these last iterations.

```
   1 F= -.14037694E+04 E0= -.14037629E+04  d E =-.130513E-01
   1 F= -.14088117E+04 E0= -.14088117E+04  d E =-.140881E+04
   2 F= -.14099839E+04 E0= -.14099839E+04  d E =-.140998E+04
   3 F= -.14115343E+04 E0= -.14115343E+04  d E =-.141153E+04
   4 F= -.14126693E+04 E0= -.14126693E+04  d E =-.141267E+04
   5 F= -.14134014E+04 E0= -.14134014E+04  d E =-.141340E+04
   6 F= -.14137546E+04 E0= -.14137546E+04  d E =-.141375E+04
   7 F= -.14140340E+04 E0= -.14140340E+04  d E =-.141403E+04
   8 F= -.14141434E+04 E0= -.14141434E+04  d E =-.141414E+04
   9 F= -.14143508E+04 E0= -.14143508E+04  d E =-.141435E+04
  10 F= -.14144103E+04 E0= -.14144103E+04  d E =-.141441E+04
  11 F= -.14144697E+04 E0= -.14144697E+04  d E =-.141447E+04
  12 F= -.14145067E+04 E0= -.14145067E+04  d E =-.141451E+04
  13 F= -.14145261E+04 E0= -.14145261E+04  d E =-.141453E+04
  14 F= -.14145465E+04 E0= -.14145465E+04  d E =-.141455E+04
  15 F= -.14145642E+04 E0= -.14145642E+04  d E =-.141456E+04
  16 F= -.14145754E+04 E0= -.14145754E+04  d E =-.141458E+04
  17 F= -.14145846E+04 E0= -.14145846E+04  d E =-.141458E+04
  18 F= -.14145912E+04 E0= -.14145912E+04  d E =-.141459E+04
  19 F= -.14145951E+04 E0= -.14145951E+04  d E =-.141460E+04
  20 F= -.14145987E+04 E0= -.14145987E+04  d E =-.141460E+04
  21 F= -.14146014E+04 E0= -.14146014E+04  d E =-.141460E+04
   1 F= -.14146033E+04 E0= -.14146033E+04  d E =-.106594E-22
   1 F= -.14145825E+04 E0= -.14145825E+04  d E =-.119827E-22
   1 F= -.14146048E+04 E0= -.14146048E+04  d E =-.956534E-23

       N       E                     dE             d eps       ncg     rms          rms(c)
...
DAV:   7    -0.141460953792E+04    0.12293E-01   -0.75042E-02   648   0.592E-01    0.106E+00
DAV:   8    -0.141460484720E+04    0.46907E-02   -0.28720E-02   728   0.374E-01    0.583E-01
DAV:   9    -0.141460504085E+04   -0.19365E-03   -0.99732E-03   640   0.255E-01    0.453E-01
DAV:  10    -0.141460516425E+04   -0.12340E-03   -0.21985E-03   536   0.110E-01    0.308E-01
DAV:  11    -0.141460471936E+04    0.44489E-03   -0.35476E-03   704   0.180E-01    0.941E-02
DAV:  12    -0.141460481888E+04   -0.99526E-04   -0.15988E-03   488   0.885E-02
   1 F= -.14146048E+04 E0= -.14146048E+04  d E =-.956534E-23

  free  energy   TOTEN  =     -1414.60481888 eV
  energy  without entropy=    -1414.60481888  energy(sigma->0) =    -1414.60481888
```

It has 2 holes more than the nominal charges would give. It started from the atoms of charge 0, with that cation's neighbours drawn in. In 25 steps F fell by 10.84 eV, E0 ended at −1414.6048 eV, and the largest force ended at 0.065 eV/Å. Its electrons are even in number, and this run had no unpaired spins. The relaxation and the second sampling of k took 52 min of wall time on 16 CPU cores.

Its atoms are F 1 to 12, P 13, S 14 to 60, Sb 61 to 72 and W 73 to 84. These are the relaxed atoms nearest to the defect, and any others that moved far.

| Atom | From the defect (Å) | Offset x, y, z (Å) | Moved (Å) |
|---|---|---|---|
| P13 (the defect's) | 0.00 | 0.00 0.00 0.00 | 0.38 |
| S19 | 1.96 | 0.36 −1.89 0.34 | 0.44 |
| S16 | 2.09 | −2.07 0.15 −0.20 | 0.54 |
| S28 | 3.19 | −2.21 1.94 −1.23 | 0.20 |
| Sb61 | 3.30 | 0.46 1.46 −2.92 | 0.07 |
| S40 | 3.32 | 3.29 0.45 0.13 | 0.10 |
| F6 | 3.40 | −1.00 −0.85 −3.13 | 0.12 |
| F10 | 3.66 | 1.90 −0.85 −3.01 | 0.10 |
| S25 | 3.86 | 1.63 0.29 3.48 | 0.04 |
| S52 | 3.88 | 3.12 1.90 −1.31 | 0.08 |
| S35 | 3.89 | −1.14 −1.28 3.50 | 0.05 |
| S31 | 4.10 | −1.12 1.87 3.47 | 0.04 |
| Sb63 | 4.23 | 0.21 −3.86 −1.71 | 0.49 |
| S41 | 4.33 | 0.51 4.29 0.22 | 0.10 |
| F11 | 6.08 | 3.38 −2.74 −4.25 | 0.30 |

VASP's levels round the last filled one were these, in eV.

```
 k-point     1 :       0.1880    0.1870   -0.4580
  band No.  band energies     occupation
    246       3.3093      2.00000
    247       3.3360      2.00000
    248       3.3528      2.00000
    249       3.5340      2.00000
    250       3.5839      2.00000
    251       3.6483      2.00000
    252       4.2425      0.00000
    253       5.6089      0.00000
    254       5.6740      0.00000
    255       5.7304      0.00000
    256       5.8237      0.00000
    257       5.8661      0.00000
```

The mean potential at the atoms differs from the perfect cell's so that −0.007 eV is added to each, and the perfect cell's highest filled level, 3.543 eV, is taken away. The shares are from VASP's projections on the atoms.

| Band | Level (eV) | Filling | Atoms spanned | Largest shares |
|---|---|---|---|---|
| 251 | 0.10 | 1.00 | 29.9 | S30 6%, S51 6%, W75 5% |
| 252 | 0.69 | 0.00 | 5.2 | P13 38%, S16 13%, S19 12% |

VASP's potentials at the atoms were these, in eV.

```
       1 -80.3648       2 -81.0121       3 -80.4239       4 -80.5506       5 -80.1988
       6 -80.2763       7 -80.4251       8 -80.3803       9 -80.4885      10 -80.2838
      11 -80.2430      12 -80.4960      13 -88.8337      14 -90.5934      15 -90.5748
      16 -91.9266      17 -90.5508      18 -90.2198      19 -90.7213      20 -91.1477
      21 -90.7782      22 -90.7492      23 -90.6807      24 -90.7120      25 -90.7303
      26 -90.6904      27 -91.3016      28 -91.4692      29 -90.2072      30 -91.2245
      31 -90.7703      32 -90.7249      33 -90.6867      34 -90.7371      35 -90.7200
      36 -90.7108      37 -91.4145      38 -90.5645      39 -90.5622      40 -91.5004
      41 -90.5344      42 -90.2017      43 -90.7567      44 -91.1701      45 -90.7924
      46 -90.7577      47 -90.6804      48 -90.7074      49 -90.7048      50 -90.6804
      51 -91.2804      52 -91.3632      53 -90.1617      54 -91.2213      55 -90.7231
      56 -90.6957      57 -90.6842      58 -90.7335      59 -90.6989      60 -90.7014
      61 -95.1960      62 -94.2125      63 -95.0766      64 -94.6521      65 -94.3409
      66 -95.0233      67 -95.3734      68 -94.1981      69 -94.5265      70 -94.7479
      71 -94.3439      72 -95.0437      73 -47.6046      74 -47.6328      75 -47.6115
      76 -47.6317      77 -47.6021      78 -47.6399      79 -47.6059      80 -47.6174
      81 -47.6119      82 -47.6284      83 -47.6146      84 -47.6323
```

The point-charge model gives +0.100 eV for the images. Beyond 5.45 Å the 56 far atoms' potentials differ from the model's by +0.043 V, with a scatter of 0.146 V. So E_corr = 0.100 − (+1)(0.043) = +0.057 eV.

E_defect − E_perfect = −1414.6048 − (−1409.9047) = −4.700 eV.

With the second sampling of k the same atoms gave this.

```
   1 F= -.14145997E+04 E0= -.14145997E+04  d E =-.717761E-37
```

There the difference is −1414.5997 − (−1409.8923) = −4.707 eV. The error bar is √(0.007² + 0.146² + 0.001²), which is rounded to 0.15 eV.

Against the pure elements, with E_F = 0, E_f = −4.700 + (0.057) + (−7.878) − (−8.894) + (+1)(3.355) = −0.27 ± 0.15 eV. It becomes −0.27 + (0.05) − (0.00) = −0.22 eV when fixed by the rival phases.

##### Charge +1, another start, with two parallel spins

VASP printed this energy after each step of the relaxation, in eV, and then these last iterations.

```
   1 F= -.14141660E+04 E0= -.14141637E+04  d E =-.452192E-02  mag=     2.0000
   1 F= -.14141858E+04 E0= -.14141840E+04  d E =-.141419E+04  mag=     2.0000
   2 F= -.14141924E+04 E0= -.14141906E+04  d E =-.141419E+04  mag=     2.0000
   3 F= -.14141395E+04 E0= -.14141382E+04  d E =-.141414E+04  mag=     2.0000
   4 F= -.14141935E+04 E0= -.14141918E+04  d E =-.141419E+04  mag=     2.0000
   5 F= -.14141995E+04 E0= -.14141982E+04  d E =-.141420E+04  mag=     2.0000
   6 F= -.14141095E+04 E0= -.14141089E+04  d E =-.141411E+04  mag=     2.0000
   7 F= -.14141993E+04 E0= -.14141983E+04  d E =-.141420E+04  mag=     2.0000
   8 F= -.14142068E+04 E0= -.14142057E+04  d E =-.141421E+04  mag=     2.0000
   9 F= -.14142053E+04 E0= -.14142042E+04  d E =-.141421E+04  mag=     2.0000
  10 F= -.14142035E+04 E0= -.14142026E+04  d E =-.141420E+04  mag=     2.0000
  11 F= -.14139941E+04 E0= -.14139939E+04  d E =-.141399E+04  mag=     2.0000
  12 F= -.14141860E+04 E0= -.14141856E+04  d E =-.141419E+04  mag=     2.0000
  13 F= -.14141956E+04 E0= -.14141953E+04  d E =-.141420E+04  mag=     2.0000
  14 F= -.14141896E+04 E0= -.14141894E+04  d E =-.141419E+04  mag=     2.0000
  15 F= -.14142009E+04 E0= -.14142007E+04  d E =-.141420E+04  mag=     2.0000
   1 F= -.14142031E+04 E0= -.14142028E+04  d E =-.545011E-03  mag=     2.0000

       N       E                     dE             d eps       ncg     rms          rms(c)
DAV:   1    -0.141420310436E+04   -0.14142E+04   -0.14512E-03   624   0.408E-02    0.843E-02
DAV:   2    -0.141420310027E+04    0.40835E-05   -0.19521E-04   600   0.255E-02    0.865E-02
DAV:   3    -0.141420308996E+04    0.10312E-04   -0.63469E-05   576   0.124E-02
   1 F= -.14142031E+04 E0= -.14142028E+04  d E =-.545011E-03  mag=     2.0000

  free  energy   TOTEN  =     -1414.20308996 eV
  energy  without entropy=    -1414.20254495  energy(sigma->0) =    -1414.20281745
```

It started from the neutral state's atoms. In 17 steps F fell by 0.04 eV, E0 ended at −1414.2028 eV, and the largest force ended at 0.127 eV/Å. The cell's moment was held at 2.00 μB. The relaxation and the second sampling of k took 87 min of wall time on 16 CPU cores.

Its atoms are F 1 to 12, P 13, S 14 to 60, Sb 61 to 72 and W 73 to 84. These are the relaxed atoms nearest to the defect, and any others that moved far or hold much spin, with the moments that VASP found in their spheres.

| Atom | From the defect (Å) | Offset x, y, z (Å) | Moved (Å) | Moment (μB) |
|---|---|---|---|---|
| P13 (the defect's) | 0.00 | 0.00 0.00 0.00 | 0.22 | 0.31 |
| S19 | 2.05 | 0.14 −2.01 0.38 | 0.08 | 0.00 |
| S16 | 2.13 | −2.10 0.25 −0.24 | 0.37 | 0.07 |
| S28 | 3.25 | −2.18 1.95 −1.42 | 0.09 | 0.01 |
| S40 | 3.36 | 3.35 0.33 −0.05 | 0.18 | 0.07 |
| F6 | 3.41 | −0.82 −0.87 −3.19 | 0.11 | 0.00 |
| Sb61 | 3.44 | 0.56 1.52 −3.03 | 0.06 | 0.01 |
| F10 | 3.73 | 1.97 −0.82 −3.06 | 0.07 | 0.00 |
| S35 | 3.79 | −1.01 −1.27 3.43 | 0.02 | 0.00 |
| S25 | 3.85 | 1.76 0.29 3.42 | 0.01 | 0.01 |
| Sb63 | 3.90 | 0.29 −3.52 −1.65 | 0.14 | 0.06 |
| S52 | 4.01 | 3.27 1.92 −1.32 | 0.07 | 0.02 |
| S31 | 4.01 | −0.99 1.87 3.41 | 0.02 | 0.00 |
| S41 | 4.29 | 0.60 4.25 0.12 | 0.10 | 0.00 |

VASP's levels round the last filled one were these, in eV.

```
 spin component 1
 k-point     1 :       0.1880    0.1870   -0.4580
  band No.  band energies     occupation
    247       3.1796      1.00000
    248       3.3277      1.00000
    249       3.3433      1.00000
    250       3.4716      1.00000
    251       3.5293      1.00000
    252       3.9664      1.00000
    253       5.6912      0.00000
    254       5.7258      0.00000
    255       5.7345      0.00000
    256       5.7724      0.00000
    257       5.8204      0.00000
    258       5.8663      0.00000
 spin component 2
 k-point     1 :       0.1880    0.1870   -0.4580
  band No.  band energies     occupation
    245       3.1062      1.00000
    246       3.1703      1.00000
    247       3.1903      1.00000
    248       3.4282      1.00000
    249       3.5245      1.00000
    250       3.5649      0.99309
    251       3.6346      0.00691
    252       5.1088      0.00000
    253       5.7087      0.00000
    254       5.7437      0.00000
    255       5.7497      0.00000
    256       5.7932      0.00000
```

The mean potential at the atoms differs from the perfect cell's so that +0.009 eV is added to each, and the perfect cell's highest filled level, 3.543 eV, is taken away. The shares are from VASP's projections on the atoms.

| Spin | Band | Level (eV) | Filling | Atoms spanned | Largest shares |
|---|---|---|---|---|---|
| up | 252 | 0.43 | 1.00 | 4.7 | P13 39%, S16 20%, Sb63 11% |
| up | 253 | 2.16 | 0.00 | 34.4 | W84 6%, W78 6%, W82 5% |
| down | 250 | 0.03 | 0.99 | 17.2 | S37 14%, S40 10%, S54 9% |
| down | 251 | 0.10 | 0.01 | 22.9 | S37 9%, S54 9%, S40 9% |
| down | 252 | 1.57 | 0.00 | 4.5 | P13 43%, Sb63 14%, S16 12% |

The orbital that holds the hole, or part of it, spans 22.9 atoms and lies near the valence band's edge, so the hole has gone to the band. Another start for this charge left no carrier in a band, and that one counts as the defect's own state. Its cell's energy is 0.40 eV lower than this.

##### Charge 0

VASP printed this energy after each step of the relaxation, in eV, and then these last iterations.

```
   1 F= -.14103066E+04 E0= -.14103066E+04  d E =-.255092E-29  mag=     1.0000
   1 F= -.14105546E+04 E0= -.14105546E+04  d E =-.141055E+04  mag=     1.0000
   2 F= -.14105787E+04 E0= -.14105787E+04  d E =-.141058E+04  mag=     1.0000
   3 F= -.14106075E+04 E0= -.14106075E+04  d E =-.141061E+04  mag=     1.0000
   4 F= -.14106170E+04 E0= -.14106170E+04  d E =-.141062E+04  mag=     1.0000
   5 F= -.14106185E+04 E0= -.14106185E+04  d E =-.141062E+04  mag=     1.0000
   6 F= -.14106284E+04 E0= -.14106284E+04  d E =-.141063E+04  mag=     1.0000
   7 F= -.14106174E+04 E0= -.14106174E+04  d E =-.141062E+04  mag=     1.0000
   8 F= -.14106301E+04 E0= -.14106301E+04  d E =-.141063E+04  mag=     1.0000
   9 F= -.14106175E+04 E0= -.14106175E+04  d E =-.141062E+04  mag=     1.0000
  10 F= -.14106304E+04 E0= -.14106304E+04  d E =-.141063E+04  mag=     1.0000
  11 F= -.14106304E+04 E0= -.14106304E+04  d E =-.141063E+04  mag=     1.0000
  12 F= -.14106308E+04 E0= -.14106308E+04  d E =-.141063E+04  mag=     1.0000
  13 F= -.14098387E+04 E0= -.14098387E+04  d E =-.140984E+04  mag=     1.0000
   1 F= -.14106322E+04 E0= -.14106322E+04  d E =-.365914E-13  mag=     1.0000

       N       E                     dE             d eps       ncg     rms          rms(c)
DAV:   1    -0.141063218911E+04   -0.14106E+04   -0.94095E-04   624   0.547E-02    0.306E-02
DAV:   2    -0.141063219841E+04   -0.93053E-05   -0.21216E-04   624   0.283E-02    0.239E-02
DAV:   3    -0.141063220299E+04   -0.45737E-05   -0.87072E-05   624   0.147E-02
   1 F= -.14106322E+04 E0= -.14106322E+04  d E =-.365914E-13  mag=     1.0000

  free  energy   TOTEN  =     -1410.63220299 eV
  energy  without entropy=    -1410.63220299  energy(sigma->0) =    -1410.63220299
```

It has 1 hole more than the nominal charges would give. It started from PET-MAD's structure, with the bonds round one or two ions bent to hold the extra charge, slightly shaken. In 15 steps F fell by 0.33 eV, E0 ended at −1410.6322 eV, and the largest force ended at 0.042 eV/Å. The cell's moment is 1.00 μB. The relaxation and the second sampling of k took 57 min of wall time on 16 CPU cores.

Its atoms are F 1 to 12, P 13, S 14 to 60, Sb 61 to 72 and W 73 to 84. These are the relaxed atoms nearest to the defect, and any others that moved far or hold much spin, with the moments that VASP found in their spheres.

| Atom | From the defect (Å) | Offset x, y, z (Å) | Moved (Å) | Moment (μB) |
|---|---|---|---|---|
| P13 (the defect's) | 0.00 | 0.00 0.00 0.00 | 0.20 | 0.30 |
| S19 | 2.05 | 0.16 −2.01 0.35 | 0.10 | 0.00 |
| S16 | 2.13 | −2.10 0.23 −0.25 | 0.34 | 0.07 |
| S28 | 3.24 | −2.17 1.92 −1.45 | 0.10 | 0.01 |
| S40 | 3.36 | 3.34 0.40 −0.02 | 0.06 | 0.00 |
| Sb61 | 3.41 | 0.57 1.42 −3.04 | 0.04 | 0.02 |
| F6 | 3.45 | −0.88 −0.96 −3.20 | 0.07 | 0.00 |
| S35 | 3.78 | −0.99 −1.31 3.40 | 0.01 | 0.00 |
| F10 | 3.82 | 1.97 −0.91 −3.15 | 0.02 | 0.00 |
| S25 | 3.83 | 1.77 0.25 3.39 | 0.01 | 0.00 |
| Sb63 | 3.92 | 0.29 −3.52 −1.69 | 0.11 | 0.06 |
| S31 | 3.96 | −0.97 1.83 3.38 | 0.01 | 0.00 |
| S52 | 4.00 | 3.23 1.86 −1.45 | 0.06 | 0.00 |
| S41 | 4.30 | 0.60 4.26 0.06 | 0.03 | 0.00 |

VASP's levels round the last filled one were these, in eV.

```
 spin component 1
 k-point     1 :       0.1880    0.1870   -0.4580
  band No.  band energies     occupation
    247       3.1715      1.00000
    248       3.3911      1.00000
    249       3.4468      1.00000
    250       3.5061      1.00000
    251       3.5414      1.00000
    252       3.9259      1.00000
    253       5.6969      0.00000
    254       5.7235      0.00000
    255       5.7341      0.00000
    256       5.7817      0.00000
    257       5.8144      0.00000
    258       5.8707      0.00000
 spin component 2
 k-point     1 :       0.1880    0.1870   -0.4580
  band No.  band energies     occupation
    246       3.1477      1.00000
    247       3.1724      1.00000
    248       3.3959      1.00000
    249       3.4520      1.00000
    250       3.5091      1.00000
    251       3.5441      1.00000
    252       5.0379      0.00000
    253       5.7023      0.00000
    254       5.7286      0.00000
    255       5.7392      0.00000
    256       5.7876      0.00000
    257       5.8329      0.00000
```

The mean potential at the atoms differs from the perfect cell's so that −0.009 eV is added to each, and the perfect cell's highest filled level, 3.543 eV, is taken away. The shares are from VASP's projections on the atoms.

| Spin | Band | Level (eV) | Filling | Atoms spanned | Largest shares |
|---|---|---|---|---|---|
| up | 252 | 0.37 | 1.00 | 5 | P13 37%, S16 19%, Sb63 11% |
| up | 253 | 2.14 | 0.00 | 34.3 | W84 6%, W82 6%, W78 5% |
| down | 251 | −0.01 | 1.00 | 33.8 | S54 7%, S27 6%, S30 5% |
| down | 252 | 1.49 | 0.00 | 4.6 | P13 42%, Sb63 14%, S16 11% |

E_defect − E_perfect = −1410.6322 − (−1409.9047) = −0.728 eV.

With the second sampling of k the same atoms gave this.

```
   1 F= -.14106219E+04 E0= -.14106219E+04  d E =-.286859E-13  mag=     1.0000
```

There the difference is −1410.6219 − (−1409.8923) = −0.730 eV. The error bar is √(0.002² + 0.004²), which is rounded to 0.01 eV.

Against the pure elements, with E_F = 0, E_f = −0.728 + (−7.878) − (−8.894) = 0.29 ± 0.01 eV. It becomes 0.29 + (0.05) − (0.00) = 0.34 eV when fixed by the rival phases.

##### Charge −1

VASP printed this energy after each step of the relaxation, in eV, and then these last iterations.

```
   1 F= -.14053742E+04 E0= -.14053742E+04  d E =-.396107E-17
   1 F= -.14055853E+04 E0= -.14055853E+04  d E =-.140559E+04
   2 F= -.14056953E+04 E0= -.14056953E+04  d E =-.140570E+04
   3 F= -.14057329E+04 E0= -.14057329E+04  d E =-.140573E+04
   4 F= -.14057591E+04 E0= -.14057591E+04  d E =-.140576E+04
   5 F= -.14057799E+04 E0= -.14057799E+04  d E =-.140578E+04
   6 F= -.14058001E+04 E0= -.14058001E+04  d E =-.140580E+04
   7 F= -.14058294E+04 E0= -.14058294E+04  d E =-.140583E+04
   8 F= -.14058685E+04 E0= -.14058685E+04  d E =-.140587E+04
   9 F= -.14059212E+04 E0= -.14059212E+04  d E =-.140592E+04
  10 F= -.14059798E+04 E0= -.14059798E+04  d E =-.140598E+04
  11 F= -.14060263E+04 E0= -.14060263E+04  d E =-.140603E+04
  12 F= -.14060590E+04 E0= -.14060590E+04  d E =-.140606E+04
  13 F= -.14060845E+04 E0= -.14060845E+04  d E =-.140608E+04
  14 F= -.14061034E+04 E0= -.14061034E+04  d E =-.140610E+04
  15 F= -.14061212E+04 E0= -.14061212E+04  d E =-.140612E+04
  16 F= -.14061314E+04 E0= -.14061314E+04  d E =-.140613E+04
  17 F= -.14061447E+04 E0= -.14061447E+04  d E =-.140614E+04
  18 F= -.14061557E+04 E0= -.14061557E+04  d E =-.140616E+04
  19 F= -.14061639E+04 E0= -.14061639E+04  d E =-.140616E+04
  20 F= -.14061729E+04 E0= -.14061729E+04  d E =-.140617E+04
  21 F= -.14061799E+04 E0= -.14061799E+04  d E =-.140618E+04
  22 F= -.14061911E+04 E0= -.14061911E+04  d E =-.140619E+04
  23 F= -.14062004E+04 E0= -.14062004E+04  d E =-.140620E+04
  24 F= -.14062093E+04 E0= -.14062093E+04  d E =-.140621E+04
  25 F= -.14062143E+04 E0= -.14062143E+04  d E =-.140621E+04
  26 F= -.14062186E+04 E0= -.14062186E+04  d E =-.140622E+04
  27 F= -.14062260E+04 E0= -.14062260E+04  d E =-.140623E+04
  28 F= -.14062304E+04 E0= -.14062304E+04  d E =-.140623E+04
  29 F= -.14062339E+04 E0= -.14062339E+04  d E =-.140623E+04
  30 F= -.14062331E+04 E0= -.14062331E+04  d E =-.140623E+04
  31 F= -.14062372E+04 E0= -.14062372E+04  d E =-.140624E+04
  32 F= -.14062408E+04 E0= -.14062408E+04  d E =-.140624E+04
  33 F= -.14062423E+04 E0= -.14062423E+04  d E =-.140624E+04
  34 F= -.14062442E+04 E0= -.14062442E+04  d E =-.140624E+04
   1 F= -.14062444E+04 E0= -.14062444E+04  d E =-.222190E-33
   1 F= -.14062008E+04 E0= -.14062008E+04  d E =-.989981E-30
   1 F= -.14062437E+04 E0= -.14062437E+04  d E =-.138929E-35

       N       E                     dE             d eps       ncg     rms          rms(c)
...
DAV:   6    -0.140627875793E+04    0.54549E-01   -0.12255E+00   608   0.230E+00    0.334E+00
DAV:   7    -0.140625954424E+04    0.19214E-01   -0.20187E-01   736   0.132E+00    0.159E+00
DAV:   8    -0.140624617745E+04    0.13367E-01   -0.75677E-02   616   0.673E-01    0.654E-01
DAV:   9    -0.140624361393E+04    0.25635E-02   -0.46865E-02   672   0.565E-01    0.561E-01
DAV:  10    -0.140624376059E+04   -0.14666E-03   -0.12961E-02   560   0.255E-01    0.453E-01
DAV:  11    -0.140624371857E+04    0.42020E-04   -0.10690E-03   544   0.870E-02
   1 F= -.14062437E+04 E0= -.14062437E+04  d E =-.138929E-35

  free  energy   TOTEN  =     -1406.24371857 eV
  energy  without entropy=    -1406.24371857  energy(sigma->0) =    -1406.24371857
```

At this charge every ion could keep its nominal one. It started from the perfect crystal's positions, slightly shaken. In 38 steps F fell by 0.87 eV, E0 ended at −1406.2437 eV, and the largest force ended at 0.094 eV/Å. Its electrons are even in number, and this run had no unpaired spins. The relaxation and the second sampling of k took 46 min of wall time on 16 CPU cores.

Its atoms are F 1 to 12, P 13, S 14 to 60, Sb 61 to 72 and W 73 to 84. These are the relaxed atoms nearest to the defect, and any others that moved far.

| Atom | From the defect (Å) | Offset x, y, z (Å) | Moved (Å) |
|---|---|---|---|
| P13 (the defect's) | 0.00 | 0.00 0.00 0.00 | 0.92 |
| S16 | 1.94 | −1.00 1.44 0.83 | 1.48 |
| S19 | 2.04 | −1.01 −1.72 0.41 | 0.99 |
| F6 | 3.18 | −1.24 −0.21 −2.92 | 0.15 |
| F10 | 3.20 | 1.57 −0.54 −2.73 | 0.45 |
| Sb61 | 3.45 | 0.03 2.15 −2.69 | 0.31 |
| Sb63 | 3.52 | −0.14 −3.20 −1.46 | 0.54 |
| S40 | 3.55 | 3.35 1.00 0.60 | 0.40 |
| S52 | 3.73 | 2.85 2.21 −0.97 | 0.49 |
| S35 | 3.91 | −1.19 −0.49 3.69 | 0.08 |
| S38 | 4.05 | 2.87 −2.79 −0.60 | 1.11 |
| S25 | 4.14 | 1.56 1.08 3.68 | 0.09 |
| S32 | 4.49 | 1.55 −2.06 3.68 | 0.08 |
| S28 | 4.60 | −2.54 3.24 −2.06 | 1.12 |
| F7 | 4.65 | 1.56 1.87 −3.96 | 0.42 |
| S14 | 4.89 | −2.56 −3.74 −1.83 | 0.58 |
| F12 | 4.93 | 4.23 −0.40 −2.49 | 0.45 |
| Sb72 | 5.02 | 3.00 −0.32 −4.02 | 0.37 |
| S17 | 5.03 | 0.21 −5.02 0.20 | 0.66 |
| Sb70 | 5.05 | −2.68 4.27 0.11 | 0.53 |
| Sb64 | 5.21 | 2.73 4.43 0.21 | 0.39 |
| S43 | 5.41 | −5.22 −1.25 0.66 | 0.44 |
| F11 | 5.63 | 3.15 −2.29 −4.07 | 0.32 |
| Sb69 | 6.07 | 5.26 −2.72 −1.30 | 0.36 |

VASP's levels round the last filled one were these, in eV.

```
 k-point     1 :       0.1880    0.1870   -0.4580
  band No.  band energies     occupation
    247       3.2354      2.00000
    248       3.2828      2.00000
    249       3.4095      2.00000
    250       3.4716      2.00000
    251       3.4932      2.00000
    252       3.6762      2.00000
    253       5.3604      0.00000
    254       5.5707      0.00000
    255       5.5858      0.00000
    256       5.6090      0.00000
    257       5.6421      0.00000
    258       5.6633      0.00000
```

The mean potential at the atoms differs from the perfect cell's so that −0.018 eV is added to each, and the perfect cell's highest filled level, 3.543 eV, is taken away. The shares are from VASP's projections on the atoms.

| Band | Level (eV) | Filling | Atoms spanned | Largest shares |
|---|---|---|---|---|
| 252 | 0.11 | 1.00 | 9.1 | S37 23%, S40 18%, S43 9% |
| 253 | 1.80 | 0.00 | 5.9 | P13 35%, S16 18%, S19 11% |
| 254 | 2.01 | 0.00 | 25.8 | W79 8%, W84 8%, W82 6% |
| 255 | 2.02 | 0.00 | 21.4 | W73 10%, W83 8%, W76 6% |
| 256 | 2.05 | 0.00 | 19.1 | W81 11%, W74 8%, W73 8% |

VASP's potentials at the atoms were these, in eV.

```
       1 -80.0570       2 -80.2069       3 -80.1093       4 -80.2438       5 -80.1624
       6 -80.2091       7 -79.6927       8 -79.8735       9 -79.6910      10 -79.8826
      11 -79.8452      12 -80.1709      13 -87.9087      14 -90.0834      15 -90.7333
      16 -89.8195      17 -89.9796      18 -90.3600      19 -90.3896      20 -91.2098
      21 -91.1256      22 -91.0943      23 -91.0880      24 -91.1241      25 -91.0915
      26 -91.0774      27 -91.4651      28 -89.4691      29 -90.3349      30 -91.3904
      31 -91.1098      32 -91.0794      33 -91.0818      34 -91.1416      35 -91.0742
      36 -91.1081      37 -91.2248      38 -89.8707      39 -90.7003      40 -91.2768
      41 -90.0977      42 -90.3140      43 -90.5429      44 -91.2588      45 -91.1032
      46 -91.0841      47 -91.0914      48 -91.1197      49 -91.0704      50 -91.0840
      51 -91.4498      52 -90.9340      53 -90.2899      54 -91.3839      55 -91.0935
      56 -91.0736      57 -91.0882      58 -91.1454      59 -91.0870      60 -91.1015
      61 -94.6276      62 -94.4083      63 -94.2692      64 -94.2335      65 -94.4538
      66 -94.9320      67 -94.6637      68 -94.4035      69 -94.1551      70 -93.9920
      71 -94.4353      72 -94.7646      73 -47.9801      74 -47.9967      75 -47.9779
      76 -48.0005      77 -47.9903      78 -47.9946      79 -47.9885      80 -47.9998
      81 -47.9914      82 -48.0114      83 -47.9944      84 -47.9968
```

S28, 4.6 Å away, lies 1.6 V from the far atoms' median. So the alignment leaves out F1 and Sb67.

The point-charge model gives +0.100 eV for the images. Beyond 5.45 Å the 51 remaining far atoms' potentials differ from the model's by −0.011 V, with a scatter of 0.163 V. So E_corr = 0.100 − (−1)(−0.011) = +0.089 eV.

E_defect − E_perfect = −1406.2437 − (−1409.9047) = 3.661 eV.

With the second sampling of k the same atoms gave this.

```
   1 F= -.14062372E+04 E0= -.14062372E+04  d E =-.240372E-14
```

There the difference is −1406.2372 − (−1409.8923) = 3.655 eV. The error bar is √(0.006² + 0.163² + 0.002²), which is rounded to 0.17 eV.

Against the pure elements, with E_F = 0, E_f = 3.661 + (0.089) + (−7.878) − (−8.894) + (−1)(3.355) = 1.41 ± 0.17 eV. It becomes 1.41 + (0.05) − (0.00) = 1.47 eV when fixed by the rival phases.

##### Its transition levels

Its lowest states cross where E_F = (0.29 − (−0.27))/1 = 0.56 eV, from +1 to 0 and E_F = (1.41 − (0.29))/1 = 1.12 eV, from 0 to −1.

#### The H interstitial, from void 7

##### Charge +1

VASP printed this energy after each step of the relaxation, in eV, and then these last iterations.

```
   1 F= -.14170821E+04 E0= -.14170821E+04  d E =-.185855E-29
   1 F= -.14171244E+04 E0= -.14171244E+04  d E =-.141712E+04
   2 F= -.14172676E+04 E0= -.14172676E+04  d E =-.141727E+04
   3 F= -.14173040E+04 E0= -.14173040E+04  d E =-.141730E+04
   4 F= -.14173647E+04 E0= -.14173647E+04  d E =-.141736E+04
   5 F= -.14173801E+04 E0= -.14173801E+04  d E =-.141738E+04
   6 F= -.14173924E+04 E0= -.14173924E+04  d E =-.141739E+04
   7 F= -.14173987E+04 E0= -.14173987E+04  d E =-.141740E+04
   8 F= -.14174021E+04 E0= -.14174021E+04  d E =-.141740E+04
   9 F= -.14174056E+04 E0= -.14174056E+04  d E =-.141741E+04
  10 F= -.14174072E+04 E0= -.14174072E+04  d E =-.141741E+04
  11 F= -.14174082E+04 E0= -.14174082E+04  d E =-.141741E+04
  12 F= -.14174086E+04 E0= -.14174086E+04  d E =-.141741E+04
  13 F= -.14174096E+04 E0= -.14174096E+04  d E =-.141741E+04
  14 F= -.14174102E+04 E0= -.14174102E+04  d E =-.141741E+04
   1 F= -.14174104E+04 E0= -.14174104E+04  d E =-.225165E-23
   1 F= -.14173216E+04 E0= -.14173216E+04  d E =-.231999E-32
   1 F= -.14174104E+04 E0= -.14174104E+04  d E =-.326273E-24

       N       E                     dE             d eps       ncg     rms          rms(c)
...
DAV:   8    -0.141740912059E+04    0.42053E-01   -0.23732E-01   704   0.123E+00    0.105E+00
DAV:   9    -0.141741056172E+04   -0.14411E-02   -0.64715E-02   584   0.556E-01    0.704E-01
DAV:  10    -0.141741063211E+04   -0.70385E-04   -0.80306E-03   640   0.216E-01    0.479E-01
DAV:  11    -0.141741042167E+04    0.21044E-03   -0.97643E-03   640   0.287E-01    0.215E-01
DAV:  12    -0.141741051941E+04   -0.97742E-04   -0.22439E-03   504   0.106E-01    0.135E-01
DAV:  13    -0.141741044975E+04    0.69653E-04   -0.84997E-04   432   0.814E-02
   1 F= -.14174104E+04 E0= -.14174104E+04  d E =-.326273E-24

  free  energy   TOTEN  =     -1417.41044975 eV
  energy  without entropy=    -1417.41044975  energy(sigma->0) =    -1417.41044975
```

At this charge every ion could keep its nominal one. It started from PET-MAD's structure, slightly shaken. In 18 steps F fell by 0.33 eV, E0 ended at −1417.4105 eV, and the largest force ended at 0.035 eV/Å. Its electrons are even in number, and this run had no unpaired spins. The relaxation and the second sampling of k took 33 min of wall time on 16 CPU cores.

Its atoms are H 1, F 2 to 13, S 14 to 61, Sb 62 to 73 and W 74 to 85. These are the relaxed atoms nearest to the defect, and any others that moved far.

| Atom | From the defect (Å) | Offset x, y, z (Å) | Moved (Å) |
|---|---|---|---|
| H1 (the defect's) | 0.00 | 0.00 0.00 0.00 |  |
| S40 | 1.35 | 0.64 0.48 −1.09 | 0.99 |
| F2 | 1.92 | −0.65 −0.29 1.78 | 0.08 |
| S31 | 2.67 | 1.46 −1.29 −1.82 | 0.32 |
| F4 | 2.92 | 2.30 −0.34 1.77 | 0.13 |
| S28 | 3.11 | −2.15 −1.62 −1.55 | 0.20 |
| Sb69 | 3.15 | 1.09 2.89 0.61 | 0.62 |
| Sb67 | 3.18 | 0.83 −2.61 1.62 | 0.04 |
| S30 | 3.46 | −1.90 2.85 0.46 | 0.06 |
| S45 | 3.53 | −1.88 −2.98 −0.03 | 0.06 |
| F10 | 3.77 | −3.30 −0.41 1.78 | 0.20 |
| Sb68 | 3.81 | −1.94 −0.33 3.26 | 0.10 |
| S52 | 3.97 | 3.42 −1.52 −1.32 | 0.14 |
| F3 | 4.03 | −2.06 1.60 3.07 | 0.18 |

VASP's levels round the last filled one were these, in eV.

```
 k-point     1 :       0.1880    0.1870   -0.4580
  band No.  band energies     occupation
    247       3.3003      2.00000
    248       3.3854      2.00000
    249       3.4175      2.00000
    250       3.4831      2.00000
    251       3.5130      2.00000
    252       3.6637      2.00000
    253       5.3313      0.00000
    254       5.6442      0.00000
    255       5.7094      0.00000
    256       5.8057      0.00000
    257       5.8498      0.00000
    258       5.8793      0.00000
```

The mean potential at the atoms differs from the perfect cell's so that −0.007 eV is added to each, and the perfect cell's highest filled level, 3.543 eV, is taken away. The shares are from VASP's projections on the atoms.

| Band | Level (eV) | Filling | Atoms spanned | Largest shares |
|---|---|---|---|---|
| 252 | 0.11 | 1.00 | 24.4 | W81 6%, W74 6%, W75 6% |
| 253 | 1.78 | 0.00 | 7.8 | Sb69 28%, S31 17%, S40 12% |

VASP's potentials at the atoms were these, in eV.

```
       1 -36.7293       2 -80.4744       3 -80.2348       4 -80.3406       5 -80.3298
       6 -80.3168       7 -80.3928       8 -80.6244       9 -80.2375      10 -80.6386
      11 -80.4098      12 -81.1620      13 -80.4995      14 -91.2722      15 -90.2052
      16 -90.7115      17 -91.3432      18 -90.2373      19 -90.4746      20 -90.5955
      21 -91.3242      22 -90.6964      23 -90.6669      24 -90.6536      25 -90.6958
      26 -90.6433      27 -90.6803      28 -91.4823      29 -91.2368      30 -90.5113
      31 -91.7678      32 -90.6622      33 -90.6403      34 -90.6630      35 -90.7282
      36 -90.6463      37 -90.7096      38 -91.2705      39 -90.2500      40 -91.3906
      41 -91.3367      42 -90.2482      43 -90.5348      44 -90.6153      45 -91.3081
      46 -90.6974      47 -90.6746      48 -90.6691      49 -90.7051      50 -90.6392
      51 -90.6536      52 -91.7705      53 -91.2075      54 -90.6044      55 -91.4402
      56 -90.6650      57 -90.6358      58 -90.6610      59 -90.7292      60 -90.6461
      61 -90.6763      62 -95.0937      63 -94.5030      64 -94.2320      65 -94.3646
      66 -94.6259      67 -95.0678      68 -95.1335      69 -95.0565      70 -94.2458
      71 -94.4025      72 -94.6446      73 -95.4265      74 -47.5489      75 -47.5789
      76 -47.5639      77 -47.5841      78 -47.5634      79 -47.5865      80 -47.5673
      81 -47.5708      82 -47.5747      83 -47.5853      84 -47.5657      85 -47.5853
```

The point-charge model gives +0.100 eV for the images. Beyond 5.45 Å the 52 far atoms' potentials differ from the model's by +0.012 V, with a scatter of 0.082 V. So E_corr = 0.100 − (+1)(0.012) = +0.088 eV.

E_defect − E_perfect = −1417.4105 − (−1409.9047) = −7.506 eV.

With the second sampling of k the same atoms gave this.

```
   1 F= -.14173993E+04 E0= -.14173993E+04  d E =-.935181E-32
```

There the difference is −1417.3993 − (−1409.8923) = −7.507 eV. The error bar is √(0.001² + 0.082² + 0.001²), which is rounded to 0.08 eV.

Against the pure elements, with E_F = 0, E_f = −7.506 + (0.088) − (−3.410) + (+1)(3.355) = −0.65 ± 0.08 eV. It becomes −0.65 − (−0.29) = −0.37 eV when fixed by the rival phases.

##### Charge 0

VASP printed this energy after each step of the relaxation, in eV, and then these last iterations.

```
   1 F= -.14116717E+04 E0= -.14116717E+04  d E =-.190923E-28  mag=     1.0000
   1 F= -.14115748E+04 E0= -.14115748E+04  d E =-.141157E+04  mag=     1.0000
   2 F= -.14120316E+04 E0= -.14120316E+04  d E =-.141203E+04  mag=     1.0000
   3 F= -.14124853E+04 E0= -.14124853E+04  d E =-.141249E+04  mag=     1.0000
   4 F= -.14125223E+04 E0= -.14125223E+04  d E =-.141252E+04  mag=     1.0000
   5 F= -.14127180E+04 E0= -.14127180E+04  d E =-.141272E+04  mag=     1.0000
   6 F= -.14127828E+04 E0= -.14127828E+04  d E =-.141278E+04  mag=     1.0000
   7 F= -.14128547E+04 E0= -.14128547E+04  d E =-.141285E+04  mag=     1.0000
   8 F= -.14128977E+04 E0= -.14128977E+04  d E =-.141290E+04  mag=     1.0000
   9 F= -.14129408E+04 E0= -.14129408E+04  d E =-.141294E+04  mag=     1.0000
  10 F= -.14129531E+04 E0= -.14129531E+04  d E =-.141295E+04  mag=     1.0000
  11 F= -.14129746E+04 E0= -.14129746E+04  d E =-.141297E+04  mag=     1.0000
  12 F= -.14129677E+04 E0= -.14129677E+04  d E =-.141297E+04  mag=     1.0000
  13 F= -.14129905E+04 E0= -.14129905E+04  d E =-.141299E+04  mag=     1.0000
  14 F= -.14129900E+04 E0= -.14129900E+04  d E =-.141299E+04  mag=     1.0000
  15 F= -.14129982E+04 E0= -.14129982E+04  d E =-.141300E+04  mag=     1.0000
  16 F= -.14129959E+04 E0= -.14129959E+04  d E =-.141300E+04  mag=     1.0000
  17 F= -.14129972E+04 E0= -.14129972E+04  d E =-.141300E+04  mag=     1.0000
  18 F= -.14119537E+04 E0= -.14119537E+04  d E =-.141195E+04  mag=     1.0000
  19 F= -.14129934E+04 E0= -.14129934E+04  d E =-.141299E+04  mag=     1.0000
  20 F= -.14129897E+04 E0= -.14129897E+04  d E =-.141299E+04  mag=     1.0000
  21 F= -.14129965E+04 E0= -.14129965E+04  d E =-.141300E+04  mag=     1.0000
  22 F= -.14129972E+04 E0= -.14129972E+04  d E =-.141300E+04  mag=     1.0000
   1 F= -.14129978E+04 E0= -.14129978E+04  d E =-.581240E-16  mag=     1.0000

       N       E                     dE             d eps       ncg     rms          rms(c)
DAV:   1    -0.141299781916E+04   -0.14130E+04   -0.76001E-05   608   0.158E-02    0.104E-02
DAV:   2    -0.141299782212E+04   -0.29620E-05   -0.20576E-05   560   0.824E-03    0.718E-03
DAV:   3    -0.141299782241E+04   -0.28851E-06   -0.70253E-06   560   0.471E-03
   1 F= -.14129978E+04 E0= -.14129978E+04  d E =-.581240E-16  mag=     1.0000

  free  energy   TOTEN  =     -1412.99782241 eV
  energy  without entropy=    -1412.99782241  energy(sigma->0) =    -1412.99782241
```

It has 1 electron more than the nominal charges would give. It started from PET-MAD's structure, with the bonds round one or two ions bent to hold the extra charge, slightly shaken. In 24 steps F fell by 1.33 eV, E0 ended at −1412.9978 eV, and the largest force ended at 0.115 eV/Å. The cell's moment is 1.00 μB. The relaxation and the second sampling of k took 71 min of wall time on 16 CPU cores.

Its atoms are H 1, F 2 to 13, S 14 to 61, Sb 62 to 73 and W 74 to 85. These are the relaxed atoms nearest to the defect, and any others that moved far or hold much spin, with the moments that VASP found in their spheres.

| Atom | From the defect (Å) | Offset x, y, z (Å) | Moved (Å) | Moment (μB) |
|---|---|---|---|---|
| H1 (the defect's) | 0.00 | 0.00 0.00 0.00 |  | 0.00 |
| S40 | 1.35 | 0.73 0.71 −0.88 | 0.92 | 0.08 |
| F2 | 2.16 | −0.38 −0.25 2.11 | 0.09 | 0.00 |
| S28 | 2.80 | −1.84 −1.82 −1.09 | 0.19 | 0.00 |
| Sb69 | 2.83 | 1.19 2.44 0.81 | 0.23 | 0.02 |
| S31 | 3.05 | 1.78 −1.88 −1.61 | 0.81 | 0.35 |
| F4 | 3.27 | 2.47 −0.29 2.12 | 0.05 | 0.00 |
| S30 | 3.40 | −1.77 2.75 0.95 | 0.12 | 0.01 |
| Sb67 | 3.42 | 1.07 −2.64 1.90 | 0.06 | 0.00 |
| S45 | 3.60 | −1.64 −3.18 0.45 | 0.13 | 0.00 |
| F10 | 3.69 | −3.01 −0.29 2.11 | 0.04 | 0.00 |
| Sb68 | 3.97 | −1.68 −0.36 3.57 | 0.05 | 0.00 |
| S52 | 4.18 | 3.63 −1.80 −1.02 | 0.20 | 0.12 |
| S55 | 4.25 | −3.86 −1.28 −1.21 | 0.10 | 0.00 |
| S54 | 4.57 | 3.77 2.51 0.65 | 0.32 | 0.00 |

VASP's levels round the last filled one were these, in eV.

```
 spin component 1
 k-point     1 :       0.1880    0.1870   -0.4580
  band No.  band energies     occupation
    248       3.1848      1.00000
    249       3.3457      1.00000
    250       3.3904      1.00000
    251       3.4594      1.00000
    252       3.5090      1.00000
    253       3.7982      1.00000
    254       5.6842      0.00000
    255       5.7356      0.00000
    256       5.7525      0.00000
    257       5.7913      0.00000
    258       5.8186      0.00000
    259       5.8721      0.00000
 spin component 2
 k-point     1 :       0.1880    0.1870   -0.4580
  band No.  band energies     occupation
    247       3.1770      1.00000
    248       3.1934      1.00000
    249       3.3624      1.00000
    250       3.3957      1.00000
    251       3.4638      1.00000
    252       3.5160      1.00000
    253       4.7797      0.00000
    254       5.6879      0.00000
    255       5.7394      0.00000
    256       5.7553      0.00000
    257       5.7947      0.00000
    258       5.8319      0.00000
```

The mean potential at the atoms differs from the perfect cell's so that −0.019 eV is added to each, and the perfect cell's highest filled level, 3.543 eV, is taken away. The shares are from VASP's projections on the atoms.

| Spin | Band | Level (eV) | Filling | Atoms spanned | Largest shares |
|---|---|---|---|---|---|
| up | 253 | 0.24 | 1.00 | 5.3 | S31 34%, S40 19%, S52 16% |
| up | 254 | 2.12 | 0.00 | 33.3 | W85 6%, W83 6%, W74 6% |
| down | 252 | −0.05 | 1.00 | 31.2 | S17 6%, S14 6%, W75 5% |
| down | 253 | 1.22 | 0.00 | 3.6 | S31 48%, S52 18%, S40 11% |

E_defect − E_perfect = −1412.9978 − (−1409.9047) = −3.093 eV.

With the second sampling of k the same atoms gave this.

```
   1 F= -.14129876E+04 E0= -.14129876E+04  d E =-.648168E-17  mag=     1.0000
```

There the difference is −1412.9876 − (−1409.8923) = −3.095 eV. The error bar is √(0.002² + 0.006²), which is rounded to 0.01 eV.

Against the pure elements, with E_F = 0, E_f = −3.093 − (−3.410) = 0.32 ± 0.01 eV. It becomes 0.32 − (−0.29) = 0.60 eV when fixed by the rival phases.

##### Charge −1

VASP printed this energy after each step of the relaxation, in eV, and then these last iterations.

```
   1 F= -.14053829E+04 E0= -.14053829E+04  d E =-.700395E-04  mag=    -0.0013
   1 F= -.14061310E+04 E0= -.14061310E+04  d E =-.140613E+04  mag=    -0.0000
   2 F= -.14064026E+04 E0= -.14064026E+04  d E =-.140640E+04  mag=     0.0000
   3 F= -.14071373E+04 E0= -.14071373E+04  d E =-.140714E+04  mag=     0.0000
   4 F= -.14076256E+04 E0= -.14076256E+04  d E =-.140763E+04  mag=     0.0000
   5 F= -.14078050E+04 E0= -.14078050E+04  d E =-.140781E+04  mag=    -0.0000
   6 F= -.14078985E+04 E0= -.14078985E+04  d E =-.140790E+04  mag=     0.0000
   7 F= -.14081137E+04 E0= -.14081137E+04  d E =-.140811E+04  mag=     0.0000
   8 F= -.14082182E+04 E0= -.14082182E+04  d E =-.140822E+04  mag=    -0.0000
   9 F= -.14082702E+04 E0= -.14082702E+04  d E =-.140827E+04  mag=    -0.0000
  10 F= -.14083094E+04 E0= -.14083094E+04  d E =-.140831E+04  mag=    -0.0000
  11 F= -.14083435E+04 E0= -.14083435E+04  d E =-.140834E+04  mag=     0.0000
  12 F= -.14083498E+04 E0= -.14083498E+04  d E =-.140835E+04  mag=     0.0000
  13 F= -.14083655E+04 E0= -.14083655E+04  d E =-.140837E+04  mag=     0.0000
  14 F= -.14083721E+04 E0= -.14083721E+04  d E =-.140837E+04  mag=    -0.0000
  15 F= -.14083900E+04 E0= -.14083900E+04  d E =-.140839E+04  mag=    -0.0000
  16 F= -.14083944E+04 E0= -.14083944E+04  d E =-.140839E+04  mag=     0.0000
  17 F= -.14084039E+04 E0= -.14084039E+04  d E =-.140840E+04  mag=     0.0000
  18 F= -.14081233E+04 E0= -.14081233E+04  d E =-.140812E+04  mag=     0.0000
  19 F= -.14084160E+04 E0= -.14084160E+04  d E =-.140842E+04  mag=    -0.0000
  20 F= -.14084229E+04 E0= -.14084229E+04  d E =-.140842E+04  mag=    -0.0000
  21 F= -.14084192E+04 E0= -.14084192E+04  d E =-.140842E+04  mag=    -0.0000
  22 F= -.14084079E+04 E0= -.14084079E+04  d E =-.140841E+04  mag=    -0.0000
  23 F= -.14084367E+04 E0= -.14084367E+04  d E =-.140844E+04  mag=     0.0000
  24 F= -.14084396E+04 E0= -.14084396E+04  d E =-.140844E+04  mag=    -0.0000
  25 F= -.14084414E+04 E0= -.14084414E+04  d E =-.140844E+04  mag=    -0.0000
  26 F= -.14084330E+04 E0= -.14084330E+04  d E =-.140843E+04  mag=    -0.0000
  27 F= -.14084445E+04 E0= -.14084445E+04  d E =-.140844E+04  mag=     0.0000
  28 F= -.14084457E+04 E0= -.14084457E+04  d E =-.140845E+04  mag=     0.0000
  29 F= -.14082919E+04 E0= -.14082919E+04  d E =-.140829E+04  mag=     0.0000
  30 F= -.14084445E+04 E0= -.14084445E+04  d E =-.140844E+04  mag=    -0.0000
  31 F= -.14084382E+04 E0= -.14084382E+04  d E =-.140844E+04  mag=    -0.0000
  32 F= -.14084487E+04 E0= -.14084487E+04  d E =-.140845E+04  mag=     0.0000
  33 F= -.14084472E+04 E0= -.14084472E+04  d E =-.140845E+04  mag=     0.0000
  34 F= -.14084524E+04 E0= -.14084524E+04  d E =-.140845E+04  mag=    -0.0000
  35 F= -.14084523E+04 E0= -.14084523E+04  d E =-.140845E+04  mag=    -0.0000
   1 F= -.14084543E+04 E0= -.14084543E+04  d E =-.247580E-27  mag=     0.0000

       N       E                     dE             d eps       ncg     rms          rms(c)
DAV:   1    -0.140845430911E+04   -0.14085E+04   -0.36514E-04   608   0.332E-02    0.297E-02
DAV:   2    -0.140845431926E+04   -0.10151E-04   -0.12703E-04   560   0.208E-02    0.175E-02
DAV:   3    -0.140845432328E+04   -0.40169E-05   -0.45097E-05   548   0.108E-02
   1 F= -.14084543E+04 E0= -.14084543E+04  d E =-.247580E-27  mag=     0.0000

  free  energy   TOTEN  =     -1408.45432328 eV
  energy  without entropy=    -1408.45432328  energy(sigma->0) =    -1408.45432328
```

It has 2 electrons more than the nominal charges would give. It started from PET-MAD's structure, with the bonds round one or two ions bent to hold the extra charge, slightly shaken. In 37 steps F fell by 3.07 eV, E0 ended at −1408.4543 eV, and the largest force ended at 0.090 eV/Å. The cell's moment is 0.00 μB. The relaxation and the second sampling of k took 133 min of wall time on 16 CPU cores.

Its atoms are H 1, F 2 to 13, S 14 to 61, Sb 62 to 73 and W 74 to 85. These are the relaxed atoms nearest to the defect, and any others that moved far or hold much spin, with the moments that VASP found in their spheres.

| Atom | From the defect (Å) | Offset x, y, z (Å) | Moved (Å) | Moment (μB) |
|---|---|---|---|---|
| H1 (the defect's) | 0.00 | 0.00 0.00 0.00 |  | 0.00 |
| S40 | 1.35 | 0.13 1.12 −0.75 | 0.54 | 0.00 |
| S31 | 2.49 | 0.56 −2.12 −1.19 | 1.21 | 0.00 |
| F2 | 2.76 | −1.26 0.01 2.46 | 0.17 | 0.00 |
| Sb69 | 2.88 | 0.24 2.64 1.12 | 0.27 | 0.00 |
| S52 | 2.93 | 2.40 −1.58 −0.59 | 0.46 | 0.00 |
| F4 | 2.96 | 1.55 −0.02 2.52 | 0.09 | 0.00 |
| S28 | 3.13 | −2.66 −1.51 −0.65 | 0.05 | 0.00 |
| Sb67 | 3.30 | 0.17 −2.44 2.21 | 0.16 | 0.00 |
| S45 | 3.96 | −2.54 −2.93 0.83 | 0.06 | 0.00 |
| S30 | 4.15 | −2.70 2.89 1.26 | 0.10 | 0.00 |
| S21 | 4.23 | 2.85 −2.98 0.93 | 0.20 | 0.00 |
| S54 | 4.23 | 2.85 2.88 1.23 | 0.09 | 0.00 |
| S27 | 4.35 | −1.01 −1.41 −3.99 | 0.03 | 0.00 |
| S43 | 4.47 | 0.06 4.42 −0.64 | 0.31 | 0.00 |

VASP's levels round the last filled one were these, in eV. The second spin's were the same.

```
 spin component 1
 k-point     1 :       0.1880    0.1870   -0.4580
  band No.  band energies     occupation
    248       3.2601      1.00000
    249       3.2842      1.00000
    250       3.4087      1.00000
    251       3.5451      1.00000
    252       3.6919      1.00000
    253       4.5485      1.00000
    254       5.6203      0.00000
    255       5.6515      0.00000
    256       5.6662      0.00000
    257       5.7107      0.00000
    258       5.7379      0.00000
    259       5.7725      0.00000
```

The mean potential at the atoms differs from the perfect cell's so that −0.022 eV is added to each, and the perfect cell's highest filled level, 3.543 eV, is taken away. The shares are from VASP's projections on the atoms.

| Band | Level (eV) | Filling | Atoms spanned | Largest shares |
|---|---|---|---|---|
| 252 | 0.13 | 1.00 | 5.7 | S31 39%, S55 9%, S21 7% |
| 253 | 0.98 | 1.00 | 3.2 | S31 48%, S52 28%, S21 3% |
| 254 | 2.05 | 0.00 | 32.1 | W85 6%, Sb71 6%, W74 6% |

VASP's potentials at the atoms were these, in eV.

```
       1 -35.6843       2 -80.1903       3 -80.0770       4 -80.2388       5 -80.0110
       6 -80.0331       7 -80.0521       8 -80.3529       9 -80.1542      10 -80.3278
      11 -80.2462      12 -80.2318      13 -80.2313      14 -91.4916      15 -90.4152
      16 -90.4729      17 -91.5750      18 -90.4368      19 -90.1399      20 -90.8113
      21 -90.7930      22 -91.0382      23 -91.0180      24 -90.9657      25 -90.9891
      26 -90.9685      27 -90.9443      28 -91.2395      29 -91.3614      30 -89.9854
      31 -89.1643      32 -90.9996      33 -90.9787      34 -90.9392      35 -91.0024
      36 -90.9879      37 -90.9237      38 -91.4954      39 -90.4241      40 -89.6434
      41 -91.5740      42 -90.4527      43 -89.9292      44 -90.8202      45 -91.0848
      46 -91.0474      47 -91.0189      48 -90.9574      49 -91.0070      50 -90.9926
      51 -90.9522      52 -90.7961      53 -91.3319      54 -89.9962      55 -91.1298
      56 -91.0060      57 -90.9940      58 -90.9718      59 -90.9949      60 -90.9852
      61 -90.9883      62 -94.9971      63 -94.1203      64 -94.5052      65 -94.5739
      66 -94.2375      67 -94.7843      68 -94.9600      69 -93.9489      70 -94.5072
      71 -94.5640      72 -94.1843      73 -94.9716      74 -47.8742      75 -47.8654
      76 -47.8684      77 -47.8998      78 -47.8843      79 -47.8987      80 -47.8761
      81 -47.8906      82 -47.8627      83 -47.8983      84 -47.8321      85 -47.9018
```

The point-charge model gives +0.100 eV for the images. Beyond 5.45 Å the 54 far atoms' potentials differ from the model's by −0.024 V, with a scatter of 0.066 V. So E_corr = 0.100 − (−1)(−0.024) = +0.076 eV.

E_defect − E_perfect = −1408.4543 − (−1409.9047) = 1.450 eV.

With the second sampling of k the same atoms gave this.

```
   1 F= -.14084494E+04 E0= -.14084494E+04  d E =-.411931E-18  mag=     0.0000
```

There the difference is −1408.4494 − (−1409.8923) = 1.443 eV. The error bar is √(0.008² + 0.066² + 0.006²), which is rounded to 0.07 eV.

Against the pure elements, with E_F = 0, E_f = 1.450 + (0.076) − (−3.410) + (−1)(3.355) = 1.58 ± 0.07 eV. It becomes 1.58 − (−0.29) = 1.87 eV when fixed by the rival phases.

##### Charge −1, another start, started in void 2, away from the host's anions

VASP printed this energy after each step of the relaxation, in eV, and then these last iterations.

```
   1 F= -.14057449E+04 E0= -.14057449E+04  d E =-.225428E-20
   1 F= -.14066378E+04 E0= -.14066378E+04  d E =-.140664E+04
   2 F= -.14073306E+04 E0= -.14073306E+04  d E =-.140733E+04
   3 F= -.14075331E+04 E0= -.14075331E+04  d E =-.140753E+04
   4 F= -.14077877E+04 E0= -.14077877E+04  d E =-.140779E+04
   5 F= -.14079008E+04 E0= -.14079008E+04  d E =-.140790E+04
   6 F= -.14079719E+04 E0= -.14079719E+04  d E =-.140797E+04
   7 F= -.14080019E+04 E0= -.14080019E+04  d E =-.140800E+04
   8 F= -.14080133E+04 E0= -.14080133E+04  d E =-.140801E+04
   9 F= -.14080228E+04 E0= -.14080228E+04  d E =-.140802E+04
  10 F= -.14080266E+04 E0= -.14080266E+04  d E =-.140803E+04
  11 F= -.14080285E+04 E0= -.14080285E+04  d E =-.140803E+04
  12 F= -.14080293E+04 E0= -.14080293E+04  d E =-.140803E+04
   1 F= -.14080299E+04 E0= -.14080299E+04  d E =-.441608E-35
   1 F= -.14079381E+04 E0= -.14079381E+04  d E =-.287466E-28
   1 F= -.14080288E+04 E0= -.14080288E+04  d E =-.665544E-15

       N       E                     dE             d eps       ncg     rms          rms(c)
...
DAV:   7    -0.140804875844E+04    0.47912E-01   -0.36028E-01   640   0.125E+00    0.173E+00
DAV:   8    -0.140802814297E+04    0.20615E-01   -0.97617E-02   680   0.801E-01    0.841E-01
DAV:   9    -0.140802922103E+04   -0.10781E-02   -0.29162E-02   608   0.358E-01    0.561E-01
DAV:  10    -0.140802883695E+04    0.38408E-03   -0.35340E-03   688   0.137E-01    0.427E-01
DAV:  11    -0.140802874221E+04    0.94746E-04   -0.40234E-03   704   0.199E-01    0.143E-01
DAV:  12    -0.140802879752E+04   -0.55318E-04   -0.10744E-03   520   0.768E-02
   1 F= -.14080288E+04 E0= -.14080288E+04  d E =-.665544E-15

  free  energy   TOTEN  =     -1408.02879752 eV
  energy  without entropy=    -1408.02879752  energy(sigma->0) =    -1408.02879752
```

It has 2 electrons more than the nominal charges would give. It started from the perfect crystal's positions, slightly shaken. In 16 steps F fell by 2.28 eV, E0 ended at −1408.0288 eV, and the largest force ended at 0.081 eV/Å. Its electrons are even in number, and this run had no unpaired spins. The relaxation and the second sampling of k took 27 min of wall time on 16 CPU cores.

Its atoms are H 1, F 2 to 13, S 14 to 61, Sb 62 to 73 and W 74 to 85. These are the relaxed atoms nearest to the defect, and any others that moved far.

| Atom | From the defect (Å) | Offset x, y, z (Å) | Moved (Å) |
|---|---|---|---|
| H1 (the defect's) | 0.00 | 0.00 0.00 0.00 |  |
| Sb65 | 1.75 | 0.08 −1.52 −0.87 | 0.31 |
| S57 | 2.77 | −1.23 0.77 2.35 | 0.04 |
| S23 | 2.93 | 1.54 −0.80 2.36 | 0.02 |
| S15 | 3.00 | 0.28 −0.24 −2.98 | 0.10 |
| S42 | 3.12 | −2.49 −1.56 −1.06 | 0.13 |
| S20 | 3.23 | 2.63 1.72 −0.73 | 0.12 |
| S18 | 3.49 | 3.04 −1.41 −0.97 | 0.12 |
| S44 | 3.51 | −3.04 1.58 −0.76 | 0.15 |
| S22 | 3.56 | −1.22 −2.38 2.35 | 0.03 |
| S36 | 3.66 | 1.53 2.34 2.36 | 0.02 |
| Sb64 | 3.93 | 2.72 0.26 −2.83 | 0.14 |
| Sb70 | 3.94 | −2.73 0.17 −2.84 | 0.05 |
| W74 | 4.00 | −0.30 −0.80 3.91 | 0.03 |
| S53 | 4.94 | 0.31 −4.03 −2.84 | 0.43 |

VASP's levels round the last filled one were these, in eV.

```
 k-point     1 :       0.1880    0.1870   -0.4580
  band No.  band energies     occupation
    248       3.2566      2.00000
    249       3.3516      2.00000
    250       3.3773      2.00000
    251       3.4170      2.00000
    252       3.7248      2.00000
    253       3.9608      2.00000
    254       5.5617      0.00000
    255       5.5722      0.00000
    256       5.5950      0.00000
    257       5.6274      0.00000
    258       5.6566      0.00000
    259       5.6688      0.00000
```

The mean potential at the atoms differs from the perfect cell's so that −0.007 eV is added to each, and the perfect cell's highest filled level, 3.543 eV, is taken away. The shares are from VASP's projections on the atoms.

| Band | Level (eV) | Filling | Atoms spanned | Largest shares |
|---|---|---|---|---|
| 252 | 0.17 | 1.00 | 8 | S14 25%, S17 18%, S20 11% |
| 253 | 0.41 | 1.00 | 4.5 | S53 34%, S41 31%, S38 7% |
| 254 | 2.01 | 0.00 | 22.9 | W79 10%, W77 9%, W82 8% |
| 255 | 2.02 | 0.00 | 22.6 | W80 9%, W83 8%, W85 7% |
| 256 | 2.04 | 0.00 | 20.2 | W77 10%, W81 9%, W76 9% |

VASP's potentials at the atoms were these, in eV.

```
       1 -33.5683       2 -79.8325       3 -79.9453       4 -79.7695       5 -80.1103
       6 -79.9592       7 -80.1765       8 -80.1264       9 -79.9302      10 -80.0937
      11 -80.1834      12 -80.0650      13 -80.2014      14 -91.1435      15 -89.7582
      16 -90.7469      17 -91.2191      18 -90.0341      19 -90.3688      20 -90.4313
      21 -91.2544      22 -91.1351      23 -91.1027      24 -91.0931      25 -91.1249
      26 -91.0753      27 -91.1009      28 -91.5078      29 -90.9348      30 -90.3372
      31 -91.4362      32 -91.0971      33 -91.0761      34 -91.0989      35 -91.1528
      36 -91.0757      37 -91.1169      38 -91.0797      39 -90.0174      40 -90.7538
      41 -90.9222      42 -89.9399      43 -90.3525      44 -90.3611      45 -91.2652
      46 -91.1302      47 -91.0991      48 -91.0936      49 -91.1190      50 -91.0803
      51 -91.0963      52 -91.5073      53 -89.9542      54 -90.3409      55 -91.4288
      56 -91.0863      57 -91.0658      58 -91.0968      59 -91.1471      60 -91.0722
      61 -91.1163      62 -94.6496      63 -94.4367      64 -94.0428      65 -93.4592
      66 -94.4797      67 -94.8560      68 -94.6641      69 -94.4427      70 -94.0664
      71 -94.1832      72 -94.4720      73 -94.8859      74 -47.9843      75 -48.0036
      76 -47.9934      77 -48.0170      78 -47.9880      79 -48.0158      80 -47.9866
      81 -47.9948      82 -47.9930      83 -47.9974      84 -47.9877      85 -48.0026
```

The point-charge model gives +0.100 eV for the images. Beyond 5.45 Å the 53 far atoms' potentials differ from the model's by −0.075 V, with a scatter of 0.213 V. So E_corr = 0.100 − (−1)(−0.075) = +0.025 eV.

E_defect − E_perfect = −1408.0288 − (−1409.9047) = 1.876 eV.

With the second sampling of k the same atoms gave this.

```
   1 F= -.14080214E+04 E0= -.14080214E+04  d E =-.202205E-34
```

There the difference is −1408.0214 − (−1409.8923) = 1.871 eV. The error bar is √(0.005² + 0.213² + 0.003²), which is rounded to 0.22 eV.

Against the pure elements, with E_F = 0, E_f = 1.876 + (0.025) − (−3.410) + (−1)(3.355) = 1.96 ± 0.22 eV. It becomes 1.96 − (−0.29) = 2.24 eV when fixed by the rival phases. The first start shown for this charge has a formation energy lower by 0.375 eV, and that one counts.

##### Its transition levels

Its lowest states cross where E_F = (0.32 − (−0.65))/1 = 0.97 eV, from +1 to 0 and E_F = (1.58 − (0.32))/1 = 1.26 eV, from 0 to −1.

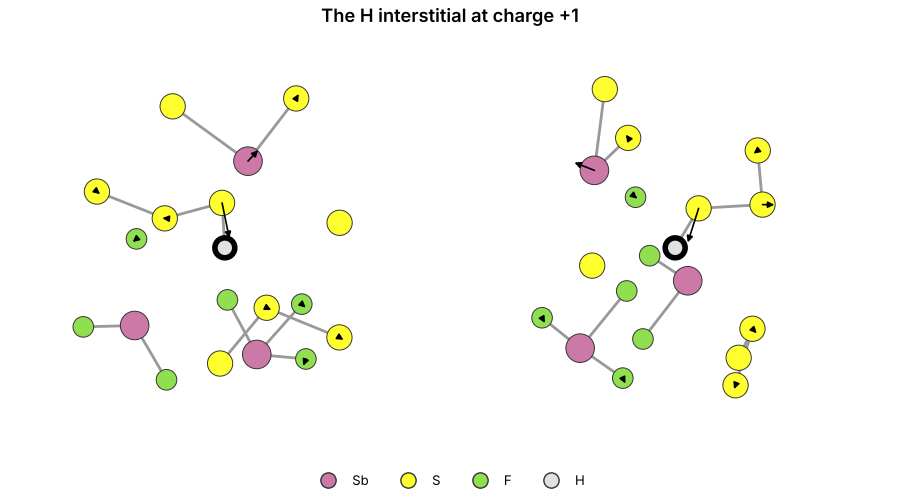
The relaxed atoms within 4.7 Å of the H interstitial at charge +1, in two views. The defect's own atom has a thick black ring. An arrow starts at an atom's new place and shows the move that brought it there, at true scale, where that is over 0.1 Å.

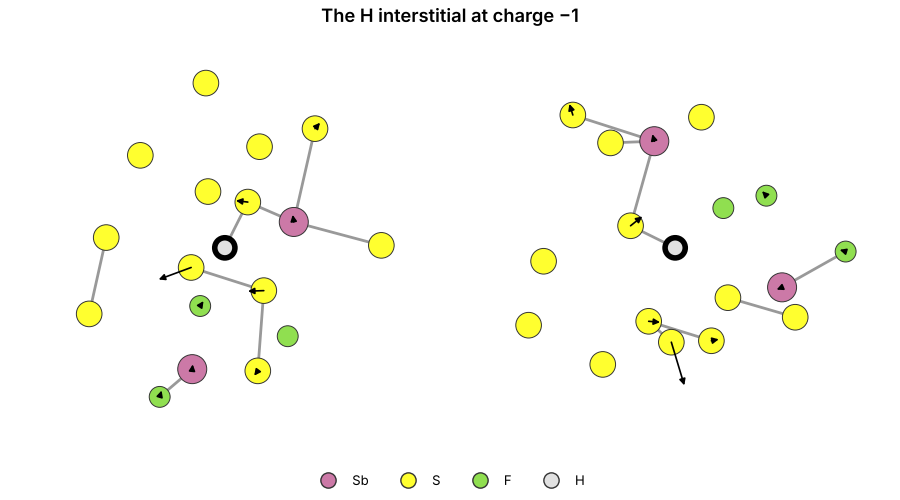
The relaxed atoms within 4.6 Å of the H interstitial at charge −1, in two views. The defect's own atom has a thick black ring. An arrow starts at an atom's new place and shows the move that brought it there, at true scale, where that is over 0.1 Å.

### All the dopants' energies

| Dopant | Charge | fixed by the rival phases (eV) | Error bar (eV) |
|---|---|---|---|
| Zn-on-Sb substitute | 0 | 1.76 | 0.01 |
| Zn-on-Sb substitute | −1 | 2.34 | 0.06 |
| Cl-on-S substitute | +1 | 0.33 | 0.16 |
| Cl-on-S substitute | 0 | 0.58 | 0.01 |
| Cl-on-S substitute | −1 | 1.86 | 0.09 |
| Nb-on-W substitute | −1 | 1.22 | 0.06 |
| Zr-on-Sb substitute | +1 | 1.13 | 0.10 |
| Zr-on-Sb substitute | 0 | 2.81 | 0.02 |
| Zr-on-Sb substitute | −1 | 3.76 | 0.17 |
| O-on-F substitute | 0 | 1.20 | 0.01 |
| O-on-F substitute | −1 | 1.55 | 0.10 |
| P-on-S substitute | +1 | −0.22 | 0.15 |
| P-on-S substitute | 0 | 0.34 | 0.01 |
| P-on-S substitute | −1 | 1.47 | 0.17 |
| H interstitial | +1 | −0.37 | 0.08 |
| H interstitial | 0 | 0.60 | 0.01 |
| H interstitial | −1 | 1.87 | 0.07 |

These are for a Fermi level at the valence band's top. A value that stays negative at the crystal's own Fermi level means that the dopant would alloy with it, or form a compound that wasn't counted.

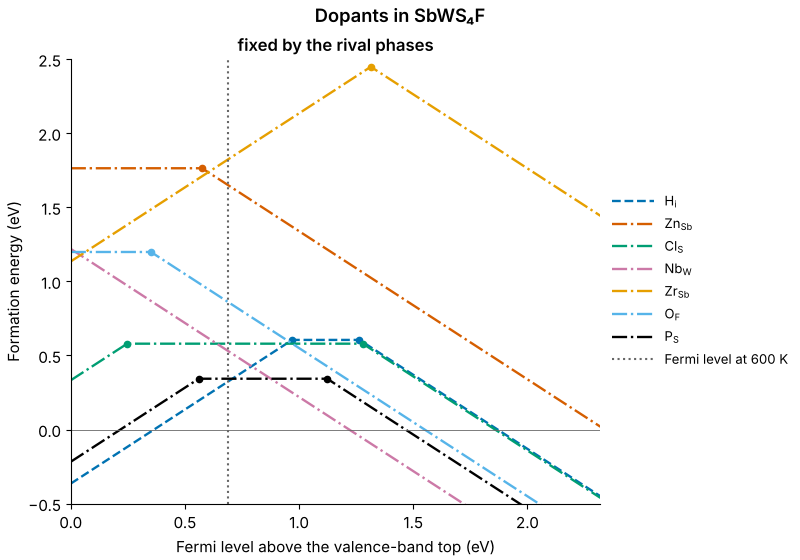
Each dopant's formation energy against the Fermi level, in the lowest of the charge states that gave an energy, at the chemical potentials that the neighbouring phases fix. A line's slope is the charge, and a dot is a transition level. Each dopant is as rich as its element and the binaries that were calculated allow, and its subscript is the site that it takes, or i between the sites. The dotted line is the Fermi level at which the undoped crystal is neutral at 600 K. Lines above 2.5 eV or below −0.5 eV are cut off.

| Dopant | Transition levels (eV above the valence band's top) |
|---|---|
| Zn-on-Sb substitute | (0/−1) at 0.58 ± 0.06 |
| Cl-on-S substitute | (+1/0) at 0.25 ± 0.16; (0/−1) at 1.28 ± 0.09 |
| Nb-on-W substitute | −1 throughout, of the charges tried |
| Zr-on-Sb substitute | (+1/−1) at 1.31 ± 0.10 |
| O-on-F substitute | (0/−1) at 0.35 ± 0.10 |
| P-on-S substitute | (+1/0) at 0.56 ± 0.15; (0/−1) at 1.12 ± 0.16 |
| H interstitial | (+1/0) at 0.97 ± 0.08; (0/−1) at 1.26 ± 0.07 |

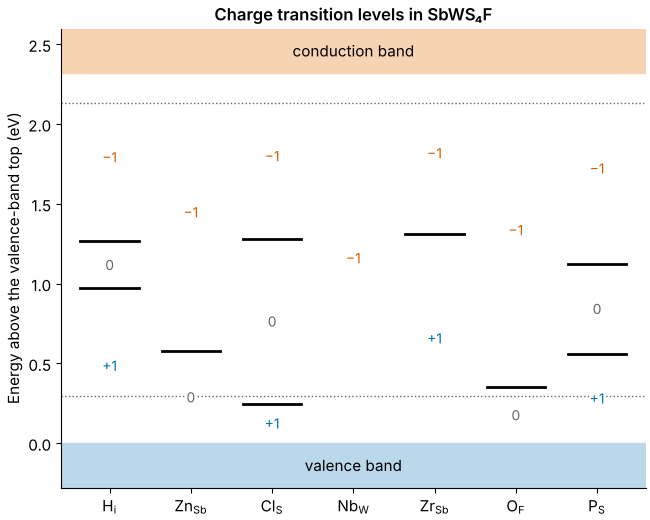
Each dopant's transition levels in the gap, as black bars, with the charge that it takes for a Fermi level between them. Only some charges were tried, so a level can be missing, most of all for a dear defect. One without a bar keeps one of those charges across the gap, and a range too narrow for a label has none. The band edges are HSE06's, and the dotted lines are those of r²SCAN+rVV10.

### What doping would give

For each dopant the neutrality of the crystal was solved again, with 1.0×10¹⁸ of its atoms per cm³ put in whether or not they would dissolve. The native defects reach equilibrium with them at 600 K, and all are then frozen and cooled to 300 K. Where native defects are cheap they take up a dopant's charge, and the carriers stay near the undoped crystal's, which has 1.2×10⁹ holes and under 1 electrons per cm³ when fixed by the rival phases. Electrons are taken to trap themselves, by 0.04 ± 0.14 eV with HSE06's edge, though with the semilocal edge they wouldn't, and those that have aren't counted as free.

| Dopant | Condition | Fermi level at 600 K (eV) | Commonest native defect (cm⁻³) | Fermi level at 300 K (eV) | Free holes (cm⁻³) | Free electrons (cm⁻³) | Self-trapped carriers (cm⁻³) | The sought free carrier, middle 68% of 150 draws from the error bars |
|---|---|---|---|---|---|---|---|---|
| Zn-on-Sb substitute | fixed by the rival phases | 0.48 | S interstitial, 9.0×10¹⁶ | 0.52 | 1.9×10¹¹ | under 1 | under 1 | holes, 5.7×10⁹ to 5.8×10¹¹ |
| Cl-on-S substitute | fixed by the rival phases | 0.69 | S interstitial, 9.0×10¹⁶ | 0.65 | 1.4×10⁹ | under 1 | under 1 | electrons, under 1 |
| Nb-on-W substitute | fixed by the rival phases | 0.38 | F vacancy, 6.5×10¹⁷ | 0.16 | 2.0×10¹⁷ | under 1 | under 1 | holes, 6.4×10¹⁴ to 2.8×10¹⁷ |
| Zr-on-Sb substitute | fixed by the rival phases | 1.00 | F interstitial, 9.3×10¹⁷ | 0.82 | 1.5×10⁶ | under 1 | under 1 | electrons, under 1 |
| O-on-F substitute | fixed by the rival phases | 0.40 | F vacancy, 4.6×10¹⁷ | 0.36 | 1.1×10¹⁴ | under 1 | under 1 | holes, 2.3×10¹¹ to 6.1×10¹⁴ |
| P-on-S substitute | fixed by the rival phases | 0.78 | S interstitial, 9.0×10¹⁶ | 0.68 | 4.6×10⁸ | under 1 | under 1 | holes, 5.5×10⁶ to 9.3×10⁹ |
| H interstitial | fixed by the rival phases | 0.97 | F interstitial, 4.9×10¹⁷ | 0.97 | 5.9×10³ | under 1 | under 1 | electrons, under 1 |

### Limits

Each dopant was tried on one site, from one start for each charge, or from two spin states for a second carrier on an anion or in a d shell, and all of hydrogen's charges started from its neutral structure, and −1 was also started in the void furthest from the anions, where it may have bonded to a cation. One that would rather sit elsewhere, or pair with a native defect, could compensate itself, and that wasn't tested. The error bars leave out the cell's size and the functional.
